# Simulated properties of KEr3Te3Br18Cl4, polymorph F3

The nominal charges in KEr3Te3Br18Cl4 are K +1, Er +3, Te +4, Br -1 and Cl -1. A structure search gave the polymorphs and their orderings their names. “The learned potential” is the interatomic potential of that search. Our DFT code, like VASP, is a plane-wave DFT code. r²SCAN+EpsX is a hybrid whose share of exact exchange is set by the crystal's calculated ε∞. These logs supplement a report on the compound, whose other calculations supply the inputs that aren't derived here.

F3-1, one ordering of polymorph F3, as relaxed in r²SCAN+rVV10 with no U, in fractional coordinates:
P1; a 8.598, b 9.937, c 11.730, α 85.3, β 88.0, γ 84.1
K 0.664 0.849 0.205
Er 0.310 0.500 0.755
Er 0.572 0.717 0.567
Er 0.076 0.685 0.463
Te 0.382 0.169 0.039
Te 0.017 0.502 0.076
Te 0.866 0.082 0.528
Br 0.346 0.487 0.006
Br 0.360 0.921 0.014
Br 0.049 0.209 0.083
Br 0.723 0.503 0.123
Br 0.559 0.655 0.804
Br 0.998 0.764 0.052
Br 0.683 0.141 0.011
Br 0.987 0.500 0.849
Br 0.348 0.222 0.793
Br 0.800 0.192 0.712
Br 0.872 0.786 0.644
Br 0.540 0.995 0.524
Br 0.790 0.280 0.389
Br 0.154 0.109 0.538
Br 0.982 0.922 0.329
Br 0.413 0.134 0.256
Br 0.129 0.485 0.297
Br 0.379 0.728 0.368
Cl 0.256 0.749 0.641
Cl 0.782 0.634 0.413
Cl 0.509 0.461 0.585
Cl 0.112 0.459 0.591
K has 8 Br/Cl at 3.23–3.62 Å; Er has 7 Br/Cl at 2.60–2.97 Å; Te has 3 to 6 Br at 2.50–2.91 Å.
By those neighbours, no two K share an anion; the Er polyhedra share edges and faces with one another and form chains; the Te polyhedra share corners with one another and form isolated groups. All the bonds between cations and anions together form isolated groups and a three-dimensional network.

F3-361, an ordering of polymorph F3, as relaxed in r²SCAN+rVV10 with no U, in fractional coordinates:
P1; a 12.017, b 12.712, c 13.767, α 79.2, β 81.2, γ 86.9
K 0.775 0.388 0.703
K 0.779 0.888 0.211
Er 0.240 0.397 0.103
Er 0.450 0.936 0.354
Er 0.552 0.701 0.617
Er 0.245 0.899 0.594
Er 0.445 0.431 0.859
Er 0.550 0.204 0.123
Te 0.955 0.594 0.224
Te 0.915 0.251 0.244
Te 0.473 0.409 0.528
Te 0.959 0.092 0.717
Te 0.918 0.749 0.742
Te 0.472 0.910 0.037
Br 0.407 0.828 0.726
Br 0.403 0.545 0.015
Br 0.403 0.325 0.235
Br 0.000 0.434 0.086
Br 0.950 0.210 0.849
Br 0.893 0.408 0.374
Br 0.859 0.609 0.895
Br 0.209 0.424 0.898
Br 0.940 0.611 0.622
Br 0.009 0.751 0.077
Br 0.140 0.226 0.254
Br 0.188 0.538 0.237
Br 0.287 0.816 0.065
Br 0.370 0.550 0.679
Br 0.598 0.268 0.458
Br 0.437 0.028 0.877
Br 0.749 0.121 0.699
Br 0.711 0.822 0.691
Br 0.645 0.849 0.448
Br 0.004 0.930 0.580
Br 0.949 0.712 0.356
Br 0.901 0.906 0.870
Br 0.859 0.107 0.394
Br 0.213 0.928 0.389
Br 0.937 0.120 0.119
Br 0.009 0.251 0.572
Br 0.143 0.730 0.752
Br 0.195 0.045 0.723
Br 0.288 0.321 0.541
Br 0.507 0.286 0.733
Br 0.597 0.772 0.964
Br 0.454 0.536 0.368
Br 0.670 0.050 0.025
Br 0.745 0.625 0.206
Br 0.710 0.328 0.188
Br 0.642 0.346 0.947
Cl 0.384 0.759 0.500
Cl 0.609 0.078 0.285
Cl 0.401 0.035 0.508
Cl 0.380 0.257 0.009
Cl 0.602 0.574 0.783
Cl 0.519 0.805 0.234
Cl 0.662 0.552 0.533
Cl 0.386 0.055 0.186
K has 8 Br/Cl at 3.23–3.65 Å; Er has 7 Br/Cl at 2.58–2.94 Å; Te has 3 or 6 Br at 2.50–3.01 Å (uncounted ones from 2.92, among them Cl).
By those neighbours, no two K share an anion; the Er polyhedra share edges and faces with one another and form chains; the Te polyhedra share edges with one another and form isolated groups. All the bonds between cations and anions together form isolated groups and a three-dimensional network.

A calculation below may use another cell or other axes, or relax the structure again.

## Magnetism of KEr3Te3Br18Cl4, polymorph F3

These runs look for the magnetic ground state. They fix a Hubbard U, try several fillings of the open shells, and go on to compare spin orders where there are any to compare.

Starting structure, polymorph F3 (state F3-1), from a relaxation in r²SCAN+rVV10 that was later run again
atoms  volume (Å³ an atom)
29     34.246

Our DFT code, linear response in r²SCAN+U, polymorph F3, in a first state, with U in = Er 4.0 eV, cell repeated 1×1×1
Crystal: 29 atoms, lattice volume = 993.142 Å³
The response gave no U.

Mean energy of the shell's filled levels (eV), polymorph F3, and the U at which r²SCAN+U meets HSE06: U in + (HSE06 − at U in) / (at U in + 1 − at U in)
element  measured from                       HSE06  at U in  at U in + 1  U (eV)
Er       the mean of the filled Br p levels  -4.09  -4.17    -4.729       3.86

Our DFT code, linear response in r²SCAN+U, polymorph F3, in the lowest state of the search below, with U in = Er 3.86 eV, cell repeated 1×1×1
Crystal: 29 atoms, lattice volume = 993.142 Å³
Er (atom 26 and its equivalents): n₀ = 10.9936, χ₀ = -0.0167 eV⁻¹, χ = -0.0167 eV⁻¹, U = 0.193 eV
Er (atom 27 and its equivalents): n₀ = 10.9928, χ₀ = -0.0158 eV⁻¹, χ = -0.0158 eV⁻¹, U = 0.170 eV
Er (atom 28 and its equivalents): n₀ = 10.9927, χ₀ = -0.0162 eV⁻¹, χ = -0.0162 eV⁻¹, U = 0.187 eV

Mean energy of the shell's filled levels (eV), polymorph F3, and the U at which r²SCAN+U meets HSE06: U in + (HSE06 − at U in) / (at U in + 1 − at U in)
element  measured from                       HSE06   at U in  at U in + 1  U (eV)
Er       the mean of the filled Br p levels  -4.091  -4.072   -4.637       3.89

U by element, polymorph F3. The U used comes from the state before the last search, as the mean over that element's sites, and the last column is how far it moves when recalculated in that search's lowest state
element  U used (eV)  from              change (eV)
Er       3.86         matched to HSE06  0.03

Occupation-matrix control in r²SCAN+U, polymorph F3, Er with 11 electrons: 36 of 36 starts converged (its two orbital bases give 63 distinct high-spin fillings), and the lowest 10 are listed.

start                                                                         above lowest (eV an ion)  gap (eV)  moments (μB)
↑ x3 y3 z3 x(y2-z2) y(z2-x2) z(x2-y2) xyz, ↓ z3 x(y2-z2) y(z2-x2) xyz         0.0000                    2.42      Er |m| 3.00 to 3.00
↑ x3 y3 z3 x(y2-z2) y(z2-x2) z(x2-y2) xyz, ↓ y3 x(y2-z2) z(x2-y2) xyz         0.0000                    2.42      Er |m| 3.00 to 3.00
↑ z3 xz2 yz2 z(x2-y2) xyz x(x2-3y2) y(3x2-y2), ↓ z3 xz2 yz2 x(x2-3y2)         0.0000                    2.42      Er |m| 3.00 to 3.00
↑ z3 xz2 yz2 z(x2-y2) xyz x(x2-3y2) y(3x2-y2), ↓ z3 xz2 yz2 y(3x2-y2)         0.0000                    2.42      Er |m| 3.00 to 3.00
↑ x3 y3 z3 x(y2-z2) y(z2-x2) z(x2-y2) xyz, ↓ x3 y3 z3 z(x2-y2)                0.0000                    2.42      Er |m| 3.00 to 3.00
↑ x3 y3 z3 x(y2-z2) y(z2-x2) z(x2-y2) xyz, ↓ x3 y(z2-x2) z(x2-y2) xyz         0.0001                    2.42      Er |m| 3.00 to 3.00
↑ z3 xz2 yz2 z(x2-y2) xyz x(x2-3y2) y(3x2-y2), ↓ yz2 xyz x(x2-3y2) y(3x2-y2)  0.0192                    2.42      Er |m| 3.00 to 3.00
↑ z3 xz2 yz2 z(x2-y2) xyz x(x2-3y2) y(3x2-y2), ↓ yz2 z(x2-y2) xyz x(x2-3y2)   0.0221                    2.42      Er |m| 3.00 to 3.00
↑ z3 xz2 yz2 z(x2-y2) xyz x(x2-3y2) y(3x2-y2), ↓ z3 yz2 xyz x(x2-3y2)         0.0223                    2.42      Er |m| 3.00 to 3.00
↑ z3 xz2 yz2 z(x2-y2) xyz x(x2-3y2) y(3x2-y2), ↓ z3 xz2 xyz y(3x2-y2)         0.0253                    2.42      Er |m| 3.00 to 3.00

The routes to the ground state at that U, polymorph F3. Each is named for its start, which the run is free to leave. The fillings tried have the nominal charge's count of electrons, or one within an electron of it. Where none of them beat the state that the search began with, an element's lowest filling is that state's
route                          E (eV)         gap (eV)  moments (μB)
lowest of all                  -113467.89364  2.422     Er +3.00,+3.00,+3.00
each element's lowest filling  -113467.89364  2.421     Er +3.00,+3.00,+3.00
Our code's search              -113467.89364  2.422     Er +3.00,+3.00,+3.00
U-ramping                      not converged            none

Unlike fillings after relaxation of the cell and atoms in r²SCAN+U+D4, polymorph F3. The spin orders are calculated on filling 2
state      atoms  volume (Å³ an atom)  space group  E (eV)         gap (eV)  moments (μB)
filling 1  29     35.982               P1           -113470.24695  2.571     Er +3.00,+3.00,+3.00
filling 2  29     35.976               P1           -113470.24702  2.567     Er +3.00,+3.00,+3.00

The primitive cell to which the supercells and wavevectors below refer, and its spins, polymorph F3
a =   8.5757   0.0178   0.2104  (Å; length 8.578)
b =   0.9837  10.2408   0.2204  (Å; length 10.290)
c =   0.5504   1.1373  11.9175  (Å; length 11.984)
element  fractional position   moment (μB)
Er       0.3038 0.5051 0.7553  +3.00
Er       0.5750 0.7090 0.5575  +3.00
Er       0.0839 0.6754 0.4545  +3.00

Collinear spin orders in r²SCAN+U, polymorph F3: the lowest 14 of 22, each against parallel spins in its own supercell (rows of the matrix on the primitive cell)
supercell    spins   above parallel (meV a primitive cell)  gap (eV)
100/020/001  uddduu  -0.312                                 2.61
100/011/002  uddduu  -0.299                                 2.61
100/010/001  udd     -0.293                                 2.60
101/011/002  uddduu  -0.200                                 2.57
101/010/002  uddduu  -0.174                                 2.57
101/011/002  ududud  -0.173                                 2.57
101/010/002  ududud  -0.173                                 2.57
200/010/001  uddduu  -0.171                                 2.57
200/010/001  ududud  -0.151                                 2.57
100/020/001  ududud  -0.056                                 2.61
110/020/001  uudddu  -0.048                                 2.57
101/011/002  uudddu  -0.044                                 2.57
100/011/002  ududud  -0.041                                 2.61
101/010/002  uudddu  -0.038                                 2.57

The order that is called the lowest from here on, polymorph F3
udd in 100/010/001
It lies 0.019 meV a primitive cell above uddduu in 100/020/001, and is taken because a near-tie goes to the earlier supercell in a fixed list, and to parallel spins.

Orders of polymorph F3 that are left out of that ranking and of the fit
supercell    spins   above parallel (meV a primitive cell)  why
100/010/002  uddduu  -0.036                                 It lies far off the others' fit, as when an f shell's orbitals turn.

Heisenberg fit, E = −Σ J s·s′ over pairs of unit spins within 9.5 Å, polymorph F3: 22 orders, rms energy 0.153 meV, rms miss of an order that is left out 0.016 meV
pair   distance (Å)  pairs a cell  J (meV)         error (meV)
Er–Er  3.80–3.80     1             -0.105          0.003
Er–Er  4.29–4.29     1             -0.040          0.003
Er–Er  4.44–4.44     1             0.055           0.003
Er–Er  4.53–4.53     1             0.029           0.003
Er–Er  6.89–6.89     1             -0.003          0.002
Er–Er  7.63–7.63     1             not determined
Er–Er  8.58–8.58     3             not determined
Er–Er  8.80–8.80     1             not determined
Er–Er  8.85–8.85     1             not determined

Our DFT code, HSE06, polymorph F3, the lowest order, run in supercell 100/011/002
Crystal: 58 atoms, lattice volume = 2086.625 Å³
Magnetization: -6.0000 μB (274.0000 up, 280.0000 down)
Absolute magnetization: 18.2120 μB (∫|ρ↑−ρ↓|, with the PAW one-centre terms)
E sigma→0 (E₀):  -226477.640523 eV

Our DFT code, HSE06, polymorph F3, a rival (uddduu in 100/011/002), run in supercell 100/011/002
Crystal: 58 atoms, lattice volume = 2086.625 Å³
Magnetization: 0.0000 μB (277.0000 up, 277.0000 down)
Absolute magnetization: 18.2116 μB (∫|ρ↑−ρ↓|, with the PAW one-centre terms)
E sigma→0 (E₀):  -226477.640531 eV

That rival above the lowest order, polymorph F3. It is the closest among the orders that fit one supercell with the lowest, kept their moments before the hybrid and differ from it in the fitted pairs' alignments. The hybrid's difference is rounded to a hundredth of a meV
functional  meV a primitive cell
r²SCAN+U    -0.006
HSE06       -0.000
other orders that lie below that rival in r²SCAN+U and weren't run in HSE06: 1, the nearest within 0.019 meV of the lowest

Classical Monte Carlo on the fitted couplings, without anisotropy, polymorph F3. Those that aren't determined keep the damped fit's own values. The order parameter m is the root of the spins' share in their strongest wavevector, and the other columns are the largest cell's. χ is from the net moment's mean square with nothing subtracted, so in a cell with a net moment it grows with the cell
T (K)   m, 432 spins  m, 1152 spins  m, 3600 spins  C (k_B a spin)  χ (μB/T a spin)  net moment / saturation  wavevector
0.015   0.391         0.337          0.220          1.06            697              0.038                    0 0.1 0
0.0199  0.411         0.307          0.214          1.06            202              0.022                    0 0.5 0
0.0263  0.423         0.291          0.217          0.93            204              0.025                    0 0.5 0.1
0.035   0.406         0.294          0.208          0.92            188              0.029                    0 0.4 0
0.0464  0.409         0.281          0.202          1.10            225              0.036                    0 0.5 0.1
0.0616  0.365         0.283          0.189          0.92            61               0.021                    0 0.1 0.8
0.0817  0.366         0.265          0.174          1.29            65.1             0.026                    0 0 0.2

Peaks in that Monte Carlo, polymorph F3
spins  peak of m's variance (K)  maximum of smoothed C (K)  its height (k_B a spin)
432    0.06                      0.0375                     1.12
1152   0.04                      0.0326                     1.10
3600   0.04                      0.0817                     1.12
peak of m's variance for 8 sets of couplings drawn from the fit's errors, each cooled through half as many temperatures, 432 spins (K): 0.02, 0.03, 0.04, 0.05, 0.03, 0.02, 0.05, 0.04
their standard deviation (K): 0.01
m at the lowest temperature (0.015 K), from the smallest cell to the largest: 0.391, 0.337, 0.220
the largest cell's strongest wavevector at the 14 temperatures below the peak: 0 0.1 0.9 at 2; 0 0.5 0 at 2; 0 0.5 0.1 at 2; 0 0.1 0 at 1; others at 7
its highest m there: 0.226, too low to establish an order with one wavevector

The lowest order after its own relaxation in r²SCAN+U+D4, polymorph F3
state         atoms  volume (Å³ an atom)  space group  E (eV)         gap (eV)  moments (μB)
lowest order  29     35.976               P1           -113470.24731  2.567     Er +3.00,-3.00,-3.00



Our DFT code, the lowest of the runs with spin–orbit coupling, polymorph F3. Fully relativistic potentials give this energy a zero of its own.
r²SCAN+U gives a shell that isn't half full too little orbital moment, in an f shell by several times, so its orbital and total moments here are unreliable
Magnetization: |M| = 2.9510 μB,  M = (-2.0865, +0.0002, -2.0869) μB
E sigma→0 (E₀):  -113304.053360 eV
--- Hubbard shell moments (per corrected site; Tr N in electrons; μ in μ_B) ---
  shell 0 (Er): Tr N=10.9939  μ_S=(+2.0545, -0.0000, +2.0546)  μ_L=(+0.6889, -0.0005, +0.6901)  μ=(+2.7435, -0.0006, +2.7446)
  shell 1 (Er): Tr N=10.9935  μ_S=(-2.0555, +0.0000, -2.0555)  μ_L=(-0.6901, -0.0004, -0.6903)  μ=(-2.7457, -0.0004, -2.7458)
  shell 2 (Er): Tr N=10.9928  μ_S=(-2.0553, +0.0001, -2.0555)  μ_L=(-0.6888, +0.0017, -0.6932)  μ=(-2.7441, +0.0018, -2.7488)

Our DFT code, high-frequency dielectric tensor by linear response in HSE06, polymorph F3, and the hybrid's share of exact exchange
  3.547   -0.059   -0.085
 -0.059    3.450   -0.056
 -0.085   -0.055    3.640
3 / trace = 3 / 10.637 = 0.282
Our DFT code warned that the k-mesh looks too coarse for this response.

### Limits

An order is the lowest only among the collinear ones that were tried, and on the one state of the open shells that they started from. Any temperature is for classical spins with fitted couplings. For an open f shell that isn't half filled, those leave out the shell's large anisotropy, and the temperature is no prediction.

## Charges and bonding of KEr3Te3Br18Cl4 in polymorph F3

Values are weighted means over 2 orderings of this polymorph, ordering F3-1 (P1) (67%) and ordering F3-361 (P1) (32%), which together stand for 100% of its weight at 300 K. Each one's share includes the orderings that it stands for, which have no DFT of their own.

Bader's analysis divides space at the surfaces across which the electron density has no gradient, so that each nucleus has a basin. The basins were found in the density of all electrons, rebuilt from the projector-augmented waves, with the weights of Yu and Trinkle in critic2. The smooth valence density was then added up in them, since a grid can't resolve the cusps at the nuclei.

### Ordering F3-1 (P1)

The cell has 29 atoms, and these vectors in Å, which fix the axes x, y and z and all fractional coordinates: a₁ = (8.5979, 0.0179, 0.0459); a₂ = (0.9944, 9.8872, 0.0242); a₃ = (0.3550, 0.8929, 11.6909). The 4f electrons of Er are kept in the core, so their levels, moments and transitions are left out. The density is that of r²SCAN+rVV10 in VASP at 600 eV, on a 2×2×2 mesh of k-points, and is tabulated on a grid of 128×144×180 points.

```
       N       E                     dE             d eps       ncg     rms          rms(c)
DAV:   1    -0.480305048208E+03   -0.48031E+03   -0.50063E+00  3696   0.107E+01    0.425E+00
DAV:   2    -0.480267296547E+03    0.37752E-01   -0.40925E-01  4096   0.402E+00    0.557E+00
DAV:   3    -0.480280794296E+03   -0.13498E-01   -0.31670E-02  3792   0.906E-01    0.642E+00
DAV:   4    -0.480257237867E+03    0.23556E-01   -0.69510E-02  3760   0.134E+00    0.115E+00
DAV:   5    -0.480260975243E+03   -0.37374E-02   -0.47533E-02  3640   0.683E-01    0.951E-01
DAV:   6    -0.480259263652E+03    0.17116E-02   -0.29070E-03  4096   0.303E-01    0.704E-01
DAV:   7    -0.480258563551E+03    0.70010E-03   -0.35243E-03  3472   0.166E-01    0.303E-01
DAV:   8    -0.480258677065E+03   -0.11351E-03   -0.18260E-03  4200   0.146E-01    0.200E-01
DAV:   9    -0.480258479581E+03    0.19748E-03   -0.53501E-04  3584   0.103E-01    0.605E-02
DAV:  10    -0.480258494121E+03   -0.14539E-04   -0.47787E-04  3680   0.652E-02    0.294E-02
DAV:  11    -0.480258497236E+03   -0.31153E-05   -0.47960E-05  2464   0.383E-02
   1 F= -.48025850E+03 E0= -.48025850E+03  d E =-.119405E-12
```

This is critic2's table, with the atoms in order of atomic number. Volumes are in bohr³, each of 0.14818 Å³. The last column has the valence electrons in each basin, and the columns cp, ncp and mult, which label the sites, aren't used. Nor are Pop and Lap, the sums of the whole density and its Laplacian, which the cusps spoil.

```
* Integrated atomic properties
# Integrable properties 1 to 4
# Id   cp   ncp   Name  Z   mult     Volume            Pop             Lap          electrons
  1    1    1      Cl   17  --   2.10253160E+02  1.78431021E+01  6.56867347E-01  7.71925958E+00
  2    2    2      Cl   17  --   1.98810462E+02  1.76163136E+01  7.18481438E-01  7.72160698E+00
  3    3    3      Cl   17  --   2.24119591E+02  1.73723132E+01  2.68296990E-01  7.68183927E+00
  4    4    4      Cl   17  --   2.03742086E+02  1.73522764E+01 -1.86718875E-01  7.67591962E+00
  5    5    5      K    19  --   1.53879808E+02  1.90128175E+01 -3.34773007E-02  8.13147326E+00
  6    6    6      Br   35  --   2.48464072E+02  3.63092212E+01 -5.81829265E-01  7.52036300E+00
  7    7    7      Br   35  --   3.10398029E+02  3.39053097E+01  5.02013076E-01  7.33363934E+00
  8    8    8      Br   35  --   2.65978974E+02  3.56582015E+01  9.35744528E-01  7.41421301E+00
  9    9    9      Br   35  --   2.82882615E+02  3.38340943E+01  3.35630383E-01  7.36766513E+00
  10   10   10     Br   35  --   2.92066365E+02  3.42544227E+01  1.00338341E+00  7.65128031E+00
  11   11   11     Br   35  --   3.13268502E+02  3.47630626E+01  6.84558471E-01  7.39998249E+00
  12   12   12     Br   35  --   2.94997883E+02  3.40237900E+01  4.01713457E-01  7.38727925E+00
  13   13   13     Br   35  --   2.50685157E+02  3.48760454E+01  5.07221461E-01  7.43880646E+00
  14   14   14     Br   35  --   2.85356047E+02  3.42280081E+01  3.59831567E-02  7.54116809E+00
  15   15   15     Br   35  --   3.11220045E+02  3.42600907E+01  1.58154472E-01  7.31975034E+00
  16   16   16     Br   35  --   2.54626499E+02  3.45018038E+01  3.55853752E-01  7.61436160E+00
  17   17   17     Br   35  --   2.66360618E+02  3.48589293E+01 -1.67301099E+00  7.59127794E+00
  18   18   18     Br   35  --   2.69569147E+02  3.64710960E+01 -5.38593699E-01  7.29327895E+00
  19   19   19     Br   35  --   2.64683440E+02  3.40650493E+01  1.91168120E+00  7.31308068E+00
  20   20   20     Br   35  --   2.61543368E+02  3.43696126E+01 -1.41558700E-01  7.61802927E+00
  21   21   21     Br   35  --   2.81175111E+02  3.52620531E+01 -6.92594220E-01  7.35992686E+00
  22   22   22     Br   35  --   2.64444266E+02  3.40163945E+01 -5.57525005E-02  7.49805378E+00
  23   23   23     Br   35  --   2.72189377E+02  3.43517307E+01 -1.89857615E-01  7.68817063E+00
  24   24   24     Te   52  --   1.39193089E+02  4.97913642E+01  5.91611232E-01  4.58553244E+00
  25   25   25     Te   52  --   1.34696230E+02  4.89291247E+01 -2.82882199E+00  4.57355908E+00
  26   26   26     Te   52  --   1.41119080E+02  5.45030018E+01 -1.46638453E+00  4.58532433E+00
  27   27   27     Er   68  --   1.04017142E+02  6.63158261E+01  3.97267658E-01  6.99497837E+00
  28   28   28     Er   68  --   1.01687235E+02  6.54270754E+01 -9.45708098E-01  6.99944823E+00
  29   29   29     Er   68  --   1.01823191E+02  6.21534799E+01 -1.30154254E-01  6.98073347E+00
------------------------------------------------------------------------------------------------
  Sum                            6.70325059E+03  1.06032561E+03 -2.02622641E-11  2.08000002E+02
```

critic2 took 12.9 s, reading the grids included, with 16 threads (AMD EPYC).

The basins hold 208.000 of the cell's 208 valence electrons, and fill 993.32 of its 993.32 Å³. An atom's charge is the valence count that the calculation gives it, less the electrons N in its basin. Its radius is that of a sphere of the basin's volume.

| Site | Atoms | Fractional position | Valence | N | Charge (e) | Volume (Å³) | Radius (Å) |
| --- | --- | --- | --- | --- | --- | --- | --- |
| K | 1 | 0.664 0.849 0.205 | 9 | 8.132 | +0.868 | 22.80 | 1.76 |
| Er1 | 1 | 0.310 0.500 0.755 | 9 | 6.995 | +2.005 | 15.41 | 1.54 |
| Er2 | 1 | 0.572 0.717 0.567 | 9 | 6.999 | +2.001 | 15.07 | 1.53 |
| Er3 | 1 | 0.076 0.685 0.463 | 9 | 6.981 | +2.019 | 15.09 | 1.53 |
| Te1 | 1 | 0.382 0.169 0.039 | 6 | 4.585 | +1.415 | 20.63 | 1.70 |
| Te2 | 1 | 0.017 0.502 0.076 | 6 | 4.574 | +1.426 | 19.96 | 1.68 |
| Te3 | 1 | 0.866 0.082 0.528 | 6 | 4.585 | +1.415 | 20.91 | 1.71 |
| Br1 | 1 | 0.346 0.487 0.006 | 7 | 7.520 | -0.520 | 36.82 | 2.06 |
| Br2 | 1 | 0.360 0.921 0.014 | 7 | 7.334 | -0.334 | 46.00 | 2.22 |
| Br3 | 1 | 0.049 0.209 0.083 | 7 | 7.414 | -0.414 | 39.41 | 2.11 |
| Br4 | 1 | 0.723 0.503 0.123 | 7 | 7.368 | -0.368 | 41.92 | 2.15 |
| Br5 | 1 | 0.559 0.655 0.804 | 7 | 7.651 | -0.651 | 43.28 | 2.18 |
| Br6 | 1 | 0.998 0.764 0.052 | 7 | 7.400 | -0.400 | 46.42 | 2.23 |
| Br7 | 1 | 0.683 0.141 0.011 | 7 | 7.387 | -0.387 | 43.71 | 2.19 |
| Br8 | 1 | 0.987 0.500 0.849 | 7 | 7.439 | -0.439 | 37.15 | 2.07 |
| Br9 | 1 | 0.348 0.222 0.793 | 7 | 7.541 | -0.541 | 42.29 | 2.16 |
| Br10 | 1 | 0.800 0.192 0.712 | 7 | 7.320 | -0.320 | 46.12 | 2.22 |
| Br11 | 1 | 0.872 0.786 0.644 | 7 | 7.614 | -0.614 | 37.73 | 2.08 |
| Br12 | 1 | 0.540 0.995 0.523 | 7 | 7.591 | -0.591 | 39.47 | 2.11 |
| Br13 | 1 | 0.790 0.280 0.389 | 7 | 7.293 | -0.293 | 39.95 | 2.12 |
| Br14 | 1 | 0.154 0.109 0.538 | 7 | 7.313 | -0.313 | 39.22 | 2.11 |
| Br15 | 1 | 0.982 0.922 0.329 | 7 | 7.618 | -0.618 | 38.76 | 2.10 |
| Br16 | 1 | 0.413 0.134 0.256 | 7 | 7.360 | -0.360 | 41.67 | 2.15 |
| Br17 | 1 | 0.129 0.485 0.297 | 7 | 7.498 | -0.498 | 39.19 | 2.11 |
| Br18 | 1 | 0.379 0.728 0.368 | 7 | 7.688 | -0.688 | 40.33 | 2.13 |
| Cl1 | 1 | 0.256 0.749 0.641 | 7 | 7.719 | -0.719 | 31.16 | 1.95 |
| Cl2 | 1 | 0.782 0.634 0.413 | 7 | 7.722 | -0.722 | 29.46 | 1.92 |
| Cl3 | 1 | 0.509 0.461 0.585 | 7 | 7.682 | -0.682 | 33.21 | 1.99 |
| Cl4 | 1 | 0.112 0.459 0.591 | 7 | 7.676 | -0.676 | 30.19 | 1.93 |

For an error bar the charges were found again in r²SCAN with lighter settings: 500 eV, a 2×1×1 mesh, a grid of 108×120×144 points and no rVV10.

```
* Integrated atomic properties
# Integrable properties 1 to 4
# Id   cp   ncp   Name  Z   mult     Volume            Pop             Lap          electrons
  1    1    1      Cl   17  --   2.10453030E+02  1.76387764E+01 -8.64204951E-01  7.71984386E+00
  2    2    2      Cl   17  --   1.98891673E+02  1.70694694E+01 -8.50671792E-01  7.72128389E+00
  3    3    3      Cl   17  --   2.24148100E+02  1.75859867E+01  4.89424290E-01  7.68155337E+00
  4    4    4      Cl   17  --   2.03294271E+02  1.97450632E+01  1.98039673E-01  7.66397594E+00
  5    5    5      K    19  --   1.54093858E+02  1.73631046E+01  2.58712242E-02  8.12974135E+00
  6    6    6      Br   35  --   2.48668025E+02  3.39158745E+01  9.49409462E-01  7.51198683E+00
  7    7    7      Br   35  --   3.10614812E+02  3.39353460E+01 -1.24624626E-01  7.33026310E+00
  8    8    8      Br   35  --   2.66689684E+02  3.53705391E+01 -1.28525284E-02  7.40944781E+00
  9    9    9      Br   35  --   2.82844542E+02  3.41780974E+01  7.38995069E-01  7.36693151E+00
  10   10   10     Br   35  --   2.91506550E+02  3.40849475E+01  1.46324869E-01  7.65323484E+00
  11   11   11     Br   35  --   3.13786597E+02  3.38063632E+01 -1.33610006E+00  7.39747329E+00
  12   12   12     Br   35  --   2.94660319E+02  3.40673454E+01  1.10527929E-01  7.38659533E+00
  13   13   13     Br   35  --   2.50116336E+02  3.43203634E+01  1.60290712E+00  7.43096504E+00
  14   14   14     Br   35  --   2.84731608E+02  3.39239082E+01 -1.49539228E-01  7.53930832E+00
  15   15   15     Br   35  --   3.10745989E+02  3.37107423E+01 -1.01619532E-01  7.31673399E+00
  16   16   16     Br   35  --   2.54624521E+02  3.41799533E+01  1.20807662E+00  7.61529337E+00
  17   17   17     Br   35  --   2.66463512E+02  3.39352681E+01 -9.70354445E-02  7.59115594E+00
  18   18   18     Br   35  --   2.69327027E+02  3.38421126E+01  1.28623505E-01  7.28895357E+00
  19   19   19     Br   35  --   2.65088429E+02  3.37028355E+01 -7.28472757E-01  7.31029439E+00
  20   20   20     Br   35  --   2.60995926E+02  3.40966773E+01 -3.94726305E-02  7.61767115E+00
  21   21   21     Br   35  --   2.80858037E+02  3.41408363E+01 -5.18327718E-01  7.35639046E+00
  22   22   22     Br   35  --   2.63789166E+02  3.55525378E+01  8.48983412E-01  7.48933162E+00
  23   23   23     Br   35  --   2.72040607E+02  3.52627290E+01  3.71976433E-01  7.68850504E+00
  24   24   24     Te   52  --   1.39711877E+02  4.75698718E+01  4.61274864E-01  4.60303357E+00
  25   25   25     Te   52  --   1.35543114E+02  5.35622251E+01 -1.47295759E+00  4.60209953E+00
  26   26   26     Te   52  --   1.41538156E+02  4.95372860E+01  7.54262756E-02  4.59582936E+00
  27   27   27     Er   68  --   1.04098741E+02  6.15683920E+01 -3.69731368E-01  6.99645780E+00
  28   28   28     Er   68  --   1.01836641E+02  6.67193363E+01 -8.09042506E-01  7.00070786E+00
  29   29   29     Er   68  --   1.02089437E+02  6.42031027E+01  1.18791986E-01  6.98493737E+00
------------------------------------------------------------------------------------------------
  Sum                            6.70325059E+03  1.04858909E+03 -9.57264823E-12  2.07999999E+02
```

critic2 took 5.8 s, reading the grids included, with 16 threads (AMD EPYC).

Then they were found with those settings in the hybrid HSE06.

```
       N       E                     dE             d eps       ncg     rms          rms(c)
DAV:   1    -0.117395586004E+03   -0.11740E+03   -0.31508E+00   688   0.796E+00    0.189E+00
DAV:   2    -0.117439201222E+03   -0.43615E-01   -0.33152E-01   944   0.385E+00    0.183E+00
DAV:   3    -0.117435392581E+03    0.38086E-02   -0.21403E-02   960   0.814E-01    0.145E+00
DAV:   4    -0.117431766266E+03    0.36263E-02   -0.35278E-03   576   0.377E-01    0.113E+00
DAV:   5    -0.117430435281E+03    0.13310E-02   -0.56923E-03   536   0.335E-01    0.838E-01
DAV:   6    -0.117429879694E+03    0.55559E-03   -0.11773E-03   320   0.324E-01    0.636E-01
DAV:   7    -0.117429654467E+03    0.22523E-03   -0.17227E-03   352   0.329E-01    0.487E-01
DAV:   8    -0.117429557360E+03    0.97107E-04   -0.77664E-04   288   0.341E-01    0.367E-01
DAV:   9    -0.117429553128E+03    0.42326E-05   -0.98638E-04   304   0.323E-01    0.288E-01
DAV:  10    -0.117429577267E+03   -0.24140E-04   -0.72271E-04   288   0.334E-01    0.215E-01
DAV:  11    -0.117429618282E+03   -0.41015E-04   -0.67639E-04   288   0.309E-01    0.168E-01
DAV:  12    -0.117429666471E+03   -0.48189E-04   -0.60668E-04   288   0.312E-01    0.124E-01
DAV:  13    -0.117429713747E+03   -0.47276E-04   -0.53681E-04   288   0.283E-01    0.989E-02
DAV:  14    -0.117429757164E+03   -0.43416E-04   -0.46196E-04   288   0.278E-01
   1 F= -.11742976E+03 E0= -.11742976E+03  d E =-.909578E-22
```

```
* Integrated atomic properties
# Integrable properties 1 to 4
# Id   cp   ncp   Name  Z   mult     Volume            Pop             Lap          electrons
  1    1    1      Cl   17  --   2.10447166E+02  1.76426256E+01 -8.56088737E-01  7.72296269E+00
  2    2    2      Cl   17  --   1.98670129E+02  1.70739811E+01 -8.74599281E-01  7.72487494E+00
  3    3    3      Cl   17  --   2.24149419E+02  1.75909677E+01  5.13235997E-01  7.68593537E+00
  4    4    4      Cl   17  --   2.03245854E+02  1.97521298E+01  2.00328939E-01  7.67065114E+00
  5    5    5      K    19  --   1.54309931E+02  1.73637686E+01  3.07513772E-02  8.12992226E+00
  6    6    6      Br   35  --   2.49494726E+02  3.39359737E+01  1.03824591E+00  7.53228803E+00
  7    7    7      Br   35  --   3.10350014E+02  3.39317042E+01 -6.99929665E-02  7.32776835E+00
  8    8    8      Br   35  --   2.67615776E+02  3.53932915E+01  8.55547781E-02  7.43270705E+00
  9    9    9      Br   35  --   2.82948610E+02  3.41819115E+01  5.05662592E-01  7.37128927E+00
  10   10   10     Br   35  --   2.91698622E+02  3.40898105E+01  1.43587839E-01  7.65776164E+00
  11   11   11     Br   35  --   3.13984358E+02  3.38080878E+01 -1.35808944E+00  7.39990944E+00
  12   12   12     Br   35  --   2.94680326E+02  3.40709186E+01  6.01942100E-02  7.39131289E+00
  13   13   13     Br   35  --   2.50106212E+02  3.43241718E+01  1.47093180E+00  7.43517558E+00
  14   14   14     Br   35  --   2.85343239E+02  3.39374780E+01 -1.62296911E-01  7.55325981E+00
  15   15   15     Br   35  --   3.10926248E+02  3.37117494E+01 -1.06678538E-01  7.31836731E+00
  16   16   16     Br   35  --   2.55014647E+02  3.41900481E+01  1.19797630E+00  7.62458381E+00
  17   17   17     Br   35  --   2.66978395E+02  3.39510296E+01 -1.06234887E-01  7.60614614E+00
  18   18   18     Br   35  --   2.69214732E+02  3.38410898E+01  1.32184399E-01  7.28803353E+00
  19   19   19     Br   35  --   2.64876890E+02  3.37027075E+01 -7.16030714E-01  7.31011768E+00
  20   20   20     Br   35  --   2.61357429E+02  3.41081201E+01 -3.17724975E-02  7.62845829E+00
  21   21   21     Br   35  --   2.80936334E+02  3.41431402E+01 -4.68852428E-01  7.35924725E+00
  22   22   22     Br   35  --   2.64194219E+02  3.55633778E+01  7.40410301E-01  7.50008480E+00
  23   23   23     Br   35  --   2.72014077E+02  3.52664741E+01  3.61997108E-01  7.69079533E+00
  24   24   24     Te   52  --   1.38379163E+02  4.75304424E+01  3.87944774E-01  4.56452758E+00
  25   25   25     Te   52  --   1.34277490E+02  5.35195689E+01 -1.16920747E+00  4.56031696E+00
  26   26   26     Te   52  --   1.40282086E+02  4.95021174E+01  6.79041083E-02  4.56142930E+00
  27   27   27     Er   68  --   1.03947791E+02  6.15581541E+01 -3.61568071E-01  6.98601962E+00
  28   28   28     Er   68  --   1.01756863E+02  6.67100882E+01 -8.18753274E-01  6.99104195E+00
  29   29   29     Er   68  --   1.02049839E+02  6.41935292E+01  1.63254785E-01  6.97501146E+00
------------------------------------------------------------------------------------------------
  Sum                            6.70325059E+03  1.04858846E+03 -8.45720716E-12  2.07999999E+02
```

The error bar is the root of the sum of the squares of the two changes in each element's mean. It covers the settings and the choice between these two functionals, and not the choice of how to divide space.

| Element | First run (e) | Lighter settings (e) | HSE06 (e) | ± |
| --- | --- | --- | --- | --- |
| K | +0.868 | +0.870 | +0.870 | 0.002 |
| Er | +2.008 | +2.006 | +2.016 | 0.010 |
| Te | +1.419 | +1.400 | +1.438 | 0.043 |
| Br | -0.464 | -0.461 | -0.468 | 0.008 |
| Cl | -0.700 | -0.697 | -0.701 | 0.005 |

Hirshfeld's rule divides space otherwise. It shares the density at each point among the atoms in proportion to their free, neutral densities, and usually gives smaller charges. Here it was applied to the smooth valence density of the first run.

```
* Integrated atomic properties
# Integrable properties 1 to 4
# Id   cp   ncp   Name  Z   mult     Volume            Pop             Lap          electrons
  1    1    1      Cl   17  --   1.66523615E+02  1.72900817E+01 -1.15860678E+00  7.15972992E+00
  2    2    2      Cl   17  --   1.57504997E+02  1.71018746E+01 -1.07938945E+00  7.20049091E+00
  3    3    3      Cl   17  --   1.82272942E+02  1.68956119E+01 -9.43720275E-01  7.19662070E+00
  4    4    4      Cl   17  --   1.67016887E+02  1.68781538E+01 -9.55163117E-01  7.19342675E+00
  5    5    5      K    19  --   3.07351982E+02  1.97271516E+01  1.73163981E+00  8.82454008E+00
  6    6    6      Br   35  --   2.13388422E+02  3.59228500E+01 -7.64558835E-01  7.13211286E+00
  7    7    7      Br   35  --   2.74437665E+02  3.36174414E+01 -5.26226191E-01  7.04079188E+00
  8    8    8      Br   35  --   2.40872571E+02  3.53873383E+01 -5.38593591E-01  7.13900620E+00
  9    9    9      Br   35  --   2.50717442E+02  3.35467762E+01 -5.30435810E-01  7.07563196E+00
  10   10   10     Br   35  --   2.39391986E+02  3.38076569E+01 -7.77518626E-01  7.20609766E+00
  11   11   11     Br   35  --   2.72125307E+02  3.44641774E+01 -5.70438767E-01  7.09744037E+00
  12   12   12     Br   35  --   2.60111041E+02  3.37425495E+01 -5.19758292E-01  7.10185840E+00
  13   13   13     Br   35  --   2.22903898E+02  3.45289000E+01 -6.31093646E-01  7.08863702E+00
  14   14   14     Br   35  --   2.49462691E+02  3.38609343E+01 -6.54369552E-01  7.17191133E+00
  15   15   15     Br   35  --   2.83885087E+02  3.40220147E+01 -3.90355754E-01  7.07473254E+00
  16   16   16     Br   35  --   2.17881115E+02  3.40458668E+01 -8.52524769E-01  7.15963016E+00
  17   17   17     Br   35  --   2.22727602E+02  3.44575958E+01 -7.49444823E-01  7.18907955E+00
  18   18   18     Br   35  --   2.50570093E+02  3.62334237E+01 -3.89053296E-01  7.04841618E+00
  19   19   19     Br   35  --   2.44946862E+02  3.38217049E+01 -4.06195329E-01  7.06291879E+00
  20   20   20     Br   35  --   2.20100875E+02  3.39468386E+01 -7.96166008E-01  7.19644831E+00
  21   21   21     Br   35  --   2.54660590E+02  3.49878889E+01 -4.93508941E-01  7.08133582E+00
  22   22   22     Br   35  --   2.31934207E+02  3.36650195E+01 -6.55782171E-01  7.14446177E+00
  23   23   23     Br   35  --   2.21191816E+02  3.38630291E+01 -9.09189648E-01  7.20333760E+00
  24   24   24     Te   52  --   2.10857212E+02  5.07317800E+01  1.62079049E+00  5.55269255E+00
  25   25   25     Te   52  --   2.00498536E+02  4.98781327E+01  1.66448803E+00  5.54825634E+00
  26   26   26     Te   52  --   2.13308422E+02  5.54378857E+01  1.60018879E+00  5.54764781E+00
  27   27   27     Er   68  --   2.51290084E+02  6.78381534E+01  2.89593289E+00  8.52316525E+00
  28   28   28     Er   68  --   2.45882745E+02  6.69445081E+01  2.85540878E+00  8.52544765E+00
  29   29   29     Er   68  --   2.29433894E+02  6.36802708E+01  2.92364490E+00  8.51413545E+00
------------------------------------------------------------------------------------------------
  Sum                            6.70325059E+03  1.06032561E+03 -2.89850810E-10  2.08000002E+02
```

critic2 took 21.0 s, reading the grids included, with 16 threads (AMD EPYC).

| Element | Valence | Mean N | Hirshfeld charge (e) | Bader charge (e) |
| --- | --- | --- | --- | --- |
| K | 9 | 8.825 | +0.175 | +0.868 |
| Er | 9 | 8.521 | +0.479 | +2.008 |
| Te | 6 | 5.550 | +0.450 | +1.419 |
| Br | 7 | 7.123 | -0.123 | -0.464 |
| Cl | 7 | 7.188 | -0.188 | -0.700 |

The nominal charges are oxidation states that were assumed with the composition, and not calculated, so they need not be this structure's. Against them the mean Bader charges are K +0.87 for +1 (87%), Er +2.01 for +3 (67%), Te +1.42 for +4 (35%), Br -0.46 for -1 (46%) and Cl -0.70 for -1 (70%).

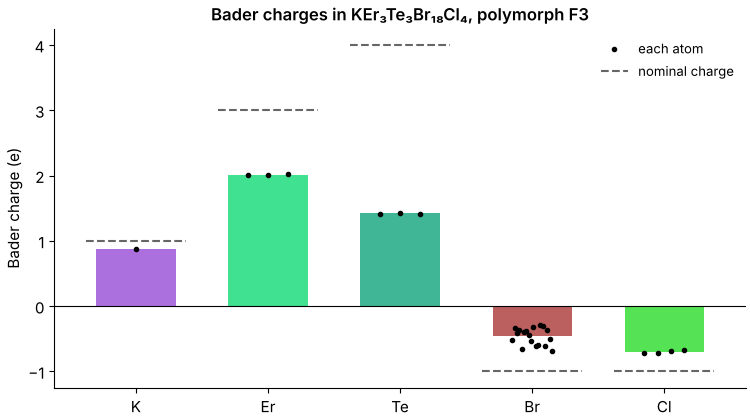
Ordering F3-1 (P1). The Bader charge of each atom (dots) and each element's mean (bars), with the assumed nominal charges (dashed).

Neighbours are pairs with no third atom in the sphere that they span, and within 1.2 times either atom's nearest distance, with each distance scaled by the two covalent radii. A contact with under a fifth of the density of the densest one between the same elements is left out, as is one whose line dips twice. Along each pair's straight line the density of all electrons was interpolated, and its least value found. That lies close to the bond critical point of an unbent bond. It is low where closed shells touch, and higher where electrons are shared. Its place divides the distance into two radii.

| Pair | Distance (Å) | In the cell | Least density (e/Å³) | First radius (Å) | Second radius (Å) |
| --- | --- | --- | --- | --- | --- |
| Te3–Br13 | 2.500 | 1 | 0.602 | 1.20 | 1.30 |
| Te3–Br10 | 2.518 | 1 | 0.583 | 1.21 | 1.31 |
| Te3–Br14 | 2.521 | 1 | 0.583 | 1.21 | 1.31 |
| Te1–Br2 | 2.533 | 1 | 0.572 | 1.22 | 1.32 |
| Te1–Br16 | 2.563 | 1 | 0.545 | 1.23 | 1.33 |
| Te2–Br4 | 2.569 | 1 | 0.535 | 1.23 | 1.34 |
| Te1–Br7 | 2.586 | 1 | 0.522 | 1.24 | 1.34 |
| Te2–Br6 | 2.591 | 1 | 0.516 | 1.24 | 1.35 |
| Te2–Br8 | 2.683 | 1 | 0.445 | 1.31 | 1.37 |
| Te2–Br17 | 2.780 | 1 | 0.366 | 1.36 | 1.42 |
| Te1–Br3 | 2.885 | 1 | 0.306 | 1.41 | 1.47 |
| Te2–Br3 | 2.886 | 1 | 0.307 | 1.41 | 1.47 |
| Te1–Br9 | 2.909 | 1 | 0.292 | 1.43 | 1.48 |
| Te2–Br1 | 2.909 | 1 | 0.292 | 1.43 | 1.48 |
| Er3–Cl4 | 2.597 | 1 | 0.373 | 1.27 | 1.32 |
| Er1–Cl3 | 2.605 | 1 | 0.371 | 1.25 | 1.35 |
| Er2–Cl2 | 2.628 | 1 | 0.344 | 1.26 | 1.37 |
| Er2–Cl3 | 2.643 | 1 | 0.338 | 1.27 | 1.37 |
| Er1–Cl4 | 2.688 | 1 | 0.302 | 1.29 | 1.40 |
| Er1–Cl1 | 2.725 | 1 | 0.280 | 1.31 | 1.42 |
| Er3–Cl2 | 2.725 | 1 | 0.279 | 1.31 | 1.42 |
| Er3–Cl1 | 2.788 | 1 | 0.241 | 1.34 | 1.45 |
| Er2–Cl1 | 2.818 | 1 | 0.224 | 1.35 | 1.47 |
| Er1–Br9 | 2.749 | 1 | 0.326 | 1.29 | 1.46 |
| Er2–Br12 | 2.759 | 1 | 0.318 | 1.30 | 1.46 |
| Er3–Br15 | 2.787 | 1 | 0.303 | 1.31 | 1.48 |
| Er2–Br5 | 2.801 | 1 | 0.294 | 1.32 | 1.48 |
| Er3–Br18 | 2.856 | 1 | 0.258 | 1.34 | 1.51 |
| Er1–Br5 | 2.862 | 1 | 0.263 | 1.35 | 1.52 |
| Er3–Br11 | 2.881 | 1 | 0.248 | 1.35 | 1.53 |
| Er3–Br17 | 2.893 | 1 | 0.233 | 1.36 | 1.53 |
| Er2–Br18 | 2.900 | 1 | 0.237 | 1.33 | 1.57 |
| Er2–Br11 | 2.921 | 1 | 0.225 | 1.34 | 1.58 |
| Er1–Br8 | 2.950 | 1 | 0.209 | 1.36 | 1.59 |
| Er1–Br1 | 2.966 | 1 | 0.204 | 1.36 | 1.60 |
| K–Cl2 | 3.233 | 1 | 0.065 | 1.52 | 1.71 |
| K–Br15 | 3.313 | 1 | 0.070 | 1.49 | 1.82 |
| K–Br18 | 3.315 | 1 | 0.065 | 1.52 | 1.79 |
| K–Br6 | 3.402 | 1 | 0.057 | 1.53 | 1.87 |
| K–Br16 | 3.462 | 1 | 0.051 | 1.56 | 1.90 |
| K–Br2 | 3.479 | 1 | 0.049 | 1.57 | 1.91 |
| K–Br7 | 3.551 | 1 | 0.043 | 1.60 | 1.95 |
| K–Br4 | 3.625 | 1 | 0.036 | 1.63 | 1.99 |
| K–Te1 | 4.186 | 1 | 0.027 | 1.76 | 2.43 |

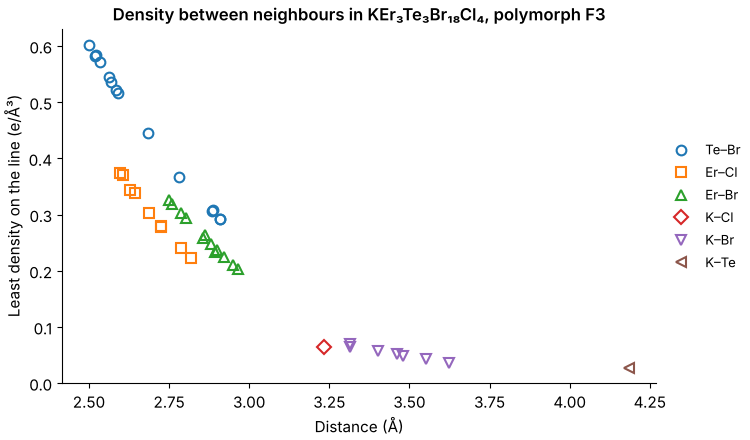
Ordering F3-1 (P1). The least electron density on the straight line between each pair of neighbours, against their distance.

This is the density in e/Å³ along the densest contact of each pair of elements, against the share of the way from the first atom to the second.

| Share | Te–Br, 2.50 Å | Er–Cl, 2.60 Å | Er–Br, 2.75 Å | K–Cl, 3.23 Å | K–Br, 3.31 Å | K–Te, 4.19 Å |
| --- | --- | --- | --- | --- | --- | --- |
| 0.15 | 28.7 | 31.2 | 24.2 | 3.96 | 3.85 | 2.56 |
| 0.20 | 12.4 | 9.49 | 7.75 | 2.37 | 2.22 | 0.987 |
| 0.25 | 4.46 | 4.41 | 3.57 | 1.14 | 1.03 | 0.332 |
| 0.30 | 1.83 | 2.18 | 1.69 | 0.496 | 0.438 | 0.112 |
| 0.35 | 1 | 1.08 | 0.812 | 0.213 | 0.187 | 0.0447 |
| 0.40 | 0.719 | 0.587 | 0.451 | 0.102 | 0.0935 | 0.0281 |
| 0.45 | 0.619 | 0.402 | 0.335 | 0.0665 | 0.0696 | 0.0284 |
| 0.50 | 0.605 | 0.377 | 0.341 | 0.0716 | 0.0832 | 0.0365 |
| 0.55 | 0.659 | 0.455 | 0.422 | 0.109 | 0.129 | 0.0518 |
| 0.60 | 0.785 | 0.622 | 0.574 | 0.189 | 0.219 | 0.0786 |
| 0.65 | 0.988 | 0.894 | 0.813 | 0.342 | 0.378 | 0.128 |
| 0.70 | 1.31 | 1.28 | 1.15 | 0.62 | 0.651 | 0.223 |
| 0.75 | 2.02 | 1.74 | 1.69 | 1.08 | 1.08 | 0.421 |
| 0.80 | 5.06 | 2.2 | 3.37 | 1.68 | 1.84 | 1.02 |
| 0.85 | 20.9 | 4.52 | 13.3 | 2.38 | 5.32 | 4.32 |

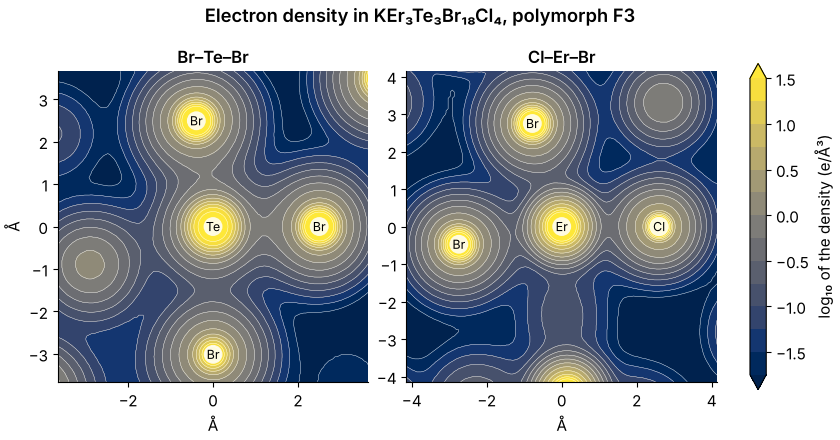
Ordering F3-1 (P1). The density of all electrons in planes through Br–Te–Br and Cl–Er–Br, with contours a quarter of a decade apart. Atoms within 0.35 Å of a plane are labelled.

The electron localisation function, ELF, is near 1 where electrons pair, 0.5 in a uniform gas, and near 0 between closed shells. It was found from the smooth valence orbitals on a grid of 54×60×70 points, so it is only qualitative near a nucleus, and means nothing inside the cores. These are its values along the same lines.

| Share | Te–Br | Er–Cl | Er–Br | K–Cl | K–Br | K–Te |
| --- | --- | --- | --- | --- | --- | --- |
| 0.25 | 0.79 | 0.31 | 0.32 | 0.86 | 0.85 | 0.69 |
| 0.30 | 0.79 | 0.36 | 0.35 | 0.76 | 0.71 | 0.25 |
| 0.35 | 0.78 | 0.31 | 0.29 | 0.42 | 0.32 | 0.03 |
| 0.40 | 0.75 | 0.23 | 0.22 | 0.08 | 0.05 | 0.01 |
| 0.45 | 0.73 | 0.22 | 0.24 | 0.02 | 0.03 | 0.01 |
| 0.50 | 0.72 | 0.34 | 0.44 | 0.05 | 0.13 | 0.03 |
| 0.55 | 0.73 | 0.60 | 0.70 | 0.32 | 0.50 | 0.05 |
| 0.60 | 0.75 | 0.79 | 0.83 | 0.68 | 0.78 | 0.10 |
| 0.65 | 0.76 | 0.86 | 0.87 | 0.82 | 0.86 | 0.19 |
| 0.70 | 0.75 | 0.88 | 0.88 | 0.87 | 0.89 | 0.36 |
| 0.75 | 0.71 | 0.85 | 0.86 | 0.89 | 0.90 | 0.54 |

| Pair | Mean ELF where the density is least |
| --- | --- |
| Te–Br | 0.60 |
| Er–Cl | 0.24 |
| Er–Br | 0.24 |
| K–Cl | 0.02 |
| K–Br | 0.02 |
| K–Te | 0.01 |

Its maxima above 0.6 that lie over 0.45 Å from every nucleus mark bonding pairs, lone pairs, or the closed outer shell of an anion or a cation. One this close to a heavy atom can lie inside its core. In a void with almost no density the function is unreliable. Those over 0.5 Å beyond the nearest atom's covalent radius aren't listed. This is the highest beside each site.

| Nearest site | ELF | Fractional position | Distance (Å) | Next nearest | Its distance (Å) |
| --- | --- | --- | --- | --- | --- |
| Te3 | 0.94 | 0.852 0.017 0.543 | 0.68 | Br11 | 2.48 |
| Te1 | 0.94 | 0.370 0.250 0.029 | 0.80 | Br1 | 2.33 |
| Br2 | 0.92 | 0.370 0.917 0.943 | 0.84 | Te1 | 2.84 |
| Te2 | 0.92 | 0.093 0.483 0.071 | 0.66 | Br1 | 2.29 |
| Br14 | 0.92 | 0.148 0.167 0.586 | 0.83 | Te3 | 2.77 |
| Br16 | 0.92 | 0.315 0.133 0.271 | 0.85 | Te1 | 2.77 |
| Br10 | 0.92 | 0.704 0.200 0.714 | 0.82 | Te3 | 2.82 |
| Br13 | 0.92 | 0.852 0.333 0.400 | 0.81 | Te3 | 2.80 |
| Br8 | 0.92 | 0.926 0.567 0.829 | 0.83 | Br11 | 2.96 |
| Br7 | 0.91 | 0.685 0.133 0.943 | 0.81 | Te1 | 2.80 |
| Br4 | 0.91 | 0.722 0.433 0.171 | 0.86 | Te2 | 2.86 |
| Br6 | 0.91 | 0.074 0.783 0.086 | 0.82 | Te2 | 2.90 |
| Br3 | 0.91 | 0.037 0.200 0.157 | 0.87 | Te2 | 3.06 |
| Br17 | 0.91 | 0.093 0.417 0.329 | 0.83 | Te2 | 3.09 |
| Br11 | 0.91 | 0.889 0.783 0.714 | 0.85 | Br8 | 3.16 |
| Br15 | 0.91 | 0.056 0.967 0.300 | 0.86 | Er3 | 3.25 |
| Br1 | 0.91 | 0.389 0.533 0.043 | 0.79 | Br4 | 3.03 |
| Br9 | 0.91 | 0.407 0.167 0.757 | 0.84 | Te1 | 3.30 |
| Cl1 | 0.91 | 0.241 0.817 0.671 | 0.79 | Er2 | 3.16 |
| Cl3 | 0.91 | 0.481 0.433 0.529 | 0.79 | Er2 | 3.07 |
| Br5 | 0.91 | 0.630 0.617 0.843 | 0.81 | Br8 | 3.17 |
| Br18 | 0.90 | 0.407 0.667 0.329 | 0.81 | Br17 | 3.20 |
| Cl2 | 0.90 | 0.778 0.567 0.386 | 0.77 | Br13 | 2.84 |
| Br12 | 0.90 | 0.481 0.050 0.486 | 0.82 | Br16 | 2.82 |
| Cl4 | 0.90 | 0.056 0.400 0.600 | 0.80 | Br14 | 3.07 |
| K | 0.88 | 0.648 0.867 0.257 | 0.66 | Cl2 | 2.99 |

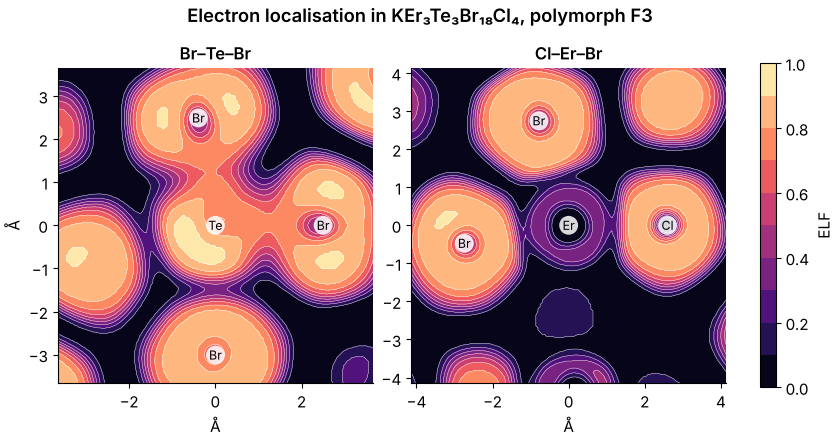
Ordering F3-1 (P1). The electron localisation function of the valence electrons in planes through Br–Te–Br and Cl–Er–Br. Atoms within 0.35 Å of a plane are labelled, and values inside their cores mean nothing. Any specks or ragged edges where the density is low are numerical noise.

VASP averages an electron's electrostatic energy in the smooth density over a small sphere round each nucleus. Between atoms of one element, a lower energy tends to bind the core electrons more tightly. It isn't a core level, which also feels exchange and correlation, and the true shape of the atom's own shells inside its sphere. So calculated core levels can split by more or less. These are VASP's values in eV, with the atoms in order of atomic number.

```
 average (electrostatic) potential at core
       1-152.9378       2-152.5235       3-152.3031       4-152.4343       5 -85.1549
       6 -69.6148       7 -69.8487       8 -69.2707       9 -69.6382      10 -68.7496
      11 -69.4869      12 -69.4341      13 -69.5709      14 -68.9815      15 -69.3237
      16 -69.1051      17 -68.7781      18 -69.4896      19 -69.2837      20 -68.8475
      21 -69.4425      22 -69.1390      23 -68.7390      24-100.9514      25-100.9914
      26-100.6663      27 -41.9526      28 -41.7132      29 -41.9507
```

| Site | Energy at the core (eV) | Below the element's mean (eV) | Madelung potential of the Bader charges (V) | Of the nominal charges (V) |
| --- | --- | --- | --- | --- |
| K | -85.155 | 0.00 | -5.64 | -8.12 |
| Er1 | -41.953 | +0.08 | -12.70 | -19.28 |
| Er2 | -41.713 | -0.16 | -12.99 | -19.82 |
| Er3 | -41.951 | +0.08 | -13.09 | -19.59 |
| Te1 | -100.951 | +0.08 | -9.49 | -25.42 |
| Te2 | -100.991 | +0.12 | -9.67 | -25.17 |
| Te3 | -100.666 | -0.20 | -9.80 | -26.32 |
| Br1 | -69.615 | +0.35 | +5.74 | +12.85 |
| Br2 | -69.849 | +0.59 | +2.71 | +8.35 |
| Br3 | -69.271 | +0.01 | +3.41 | +10.46 |
| Br4 | -69.638 | +0.37 | +2.58 | +8.04 |
| Br5 | -68.750 | -0.51 | +6.12 | +8.56 |
| Br6 | -69.487 | +0.22 | +3.28 | +8.56 |
| Br7 | -69.434 | +0.17 | +2.82 | +7.86 |
| Br8 | -69.571 | +0.31 | +4.61 | +10.77 |
| Br9 | -68.981 | -0.28 | +4.95 | +9.75 |
| Br10 | -69.324 | +0.06 | +1.98 | +7.80 |
| Br11 | -69.105 | -0.16 | +6.96 | +12.04 |
| Br12 | -68.778 | -0.49 | +5.12 | +8.90 |
| Br13 | -69.490 | +0.23 | +1.70 | +7.73 |
| Br14 | -69.284 | +0.02 | +1.73 | +7.44 |
| Br15 | -68.847 | -0.42 | +6.17 | +10.38 |
| Br16 | -69.442 | +0.18 | +2.69 | +8.27 |
| Br17 | -69.139 | -0.12 | +4.47 | +9.85 |
| Br18 | -68.739 | -0.52 | +6.70 | +8.79 |
| Cl1 | -152.938 | +0.39 | +9.11 | +12.78 |
| Cl2 | -152.524 | -0.03 | +8.15 | +10.94 |
| Cl3 | -152.303 | -0.25 | +7.27 | +9.89 |
| Cl4 | -152.434 | -0.12 | +7.11 | +9.62 |

The Madelung potentials are Ewald sums over point charges at the other nuclei. A higher one binds electrons more tightly, but it leaves out the atom's own charge and the shapes of its neighbours, so it need not follow small shifts. Their energy, E = ½ Σ qV, is -3.17 eV per atom with the Bader charges and -12.09 with the nominal ones.

### Ordering F3-361 (P1)

The cell has 58 atoms, and these vectors in Å, which fix the axes x, y and z and all fractional coordinates: a₁ = (12.0099, -0.0195, 0.4195); a₂ = (0.6956, 12.6927, 0.0795); a₃ = (1.6456, 2.3974, 13.4565). The 4f electrons of Er are kept in the core, so their levels, moments and transitions are left out. The density is that of r²SCAN+rVV10 in VASP at 600 eV, on a 2×2×2 mesh of k-points, and is tabulated on a grid of 180×192×200 points.

```
       N       E                     dE             d eps       ncg     rms          rms(c)
DAV:   1    -0.960387882446E+03   -0.96039E+03   -0.94860E+00  7160   0.112E+01    0.404E+00
DAV:   2    -0.960362889084E+03    0.24993E-01   -0.75653E-01  8256   0.471E+00    0.751E+00
DAV:   3    -0.960377977805E+03   -0.15089E-01   -0.82232E-02  8440   0.107E+00    0.790E+00
DAV:   4    -0.960364746178E+03    0.13232E-01   -0.15556E-02  8072   0.557E-01    0.612E+00
DAV:   5    -0.960362888225E+03    0.18580E-02   -0.82761E-02  7568   0.664E-01    0.279E+00
DAV:   6    -0.960363838616E+03   -0.95039E-03   -0.26121E-02  7832   0.528E-01    0.262E+00
DAV:   7    -0.960361761539E+03    0.20771E-02   -0.21338E-03  8432   0.163E-01    0.224E+00
DAV:   8    -0.960360239361E+03    0.15222E-02   -0.80916E-03  6624   0.177E-01    0.122E+00
DAV:   9    -0.960360663606E+03   -0.42425E-03   -0.73651E-03  8192   0.189E-01    0.595E-01
DAV:  10    -0.960360544845E+03    0.11876E-03   -0.10181E-03  7376   0.117E-01    0.492E-01
DAV:  11    -0.960360553597E+03   -0.87519E-05   -0.35114E-04  6920   0.538E-02    0.334E-01
DAV:  12    -0.960360564764E+03   -0.11167E-04   -0.27348E-04  6560   0.540E-02    0.160E-01
DAV:  13    -0.960360598218E+03   -0.33454E-04   -0.28876E-04  5904   0.436E-02    0.132E-01
DAV:  14    -0.960360594498E+03    0.37208E-05   -0.16291E-05  3192   0.337E-02
   1 F= -.96036059E+03 E0= -.96036059E+03  d E =-.283007E-19
```

This is critic2's table, with the atoms in order of atomic number. Volumes are in bohr³, each of 0.14818 Å³. The last column has the valence electrons in each basin, and the columns cp, ncp and mult, which label the sites, aren't used. Nor are Pop and Lap, the sums of the whole density and its Laplacian, which the cusps spoil.

```
* Integrated atomic properties
# Integrable properties 1 to 4
# Id   cp   ncp   Name  Z   mult     Volume            Pop             Lap          electrons
  1    1    1      Cl   17  --   2.04457489E+02  1.84047993E+01 -1.90369751E-01  7.71892309E+00
  2    2    2      Cl   17  --   1.92682886E+02  1.77594228E+01  1.47973276E-01  7.71413235E+00
  3    3    3      Cl   17  --   2.40919679E+02  1.73643211E+01  1.83113286E-01  7.68713253E+00
  4    4    4      Cl   17  --   2.04741628E+02  1.74690556E+01  4.26358964E-01  7.71808094E+00
  5    5    5      Cl   17  --   1.96534631E+02  1.75428979E+01  2.67838181E-02  7.71923544E+00
  6    6    6      Cl   17  --   2.23549436E+02  1.72474293E+01 -6.95621056E-01  7.66953869E+00
  7    7    7      Cl   17  --   2.27299452E+02  1.79065565E+01  1.26541345E+00  7.68857349E+00
  8    8    8      Cl   17  --   2.03156171E+02  1.72474311E+01  1.43317580E-01  7.67814336E+00
  9    9    9      K    19  --   1.60761561E+02  1.73270168E+01 -5.20877284E-01  8.12206289E+00
  10   10   10     K    19  --   1.58355738E+02  1.77318510E+01  2.11383935E-01  8.12667872E+00
  11   11   11     Br   35  --   2.59984820E+02  3.46911668E+01  9.65683647E-02  7.63772320E+00
  12   12   12     Br   35  --   2.82932371E+02  3.41666224E+01 -3.67906050E-01  7.64370622E+00
  13   13   13     Br   35  --   2.50528586E+02  3.42458307E+01  1.08065328E-01  7.63461849E+00
  14   14   14     Br   35  --   2.46526213E+02  3.48870977E+01  3.15856132E-01  7.51288325E+00
  15   15   15     Br   35  --   3.31219917E+02  3.82809634E+01  5.75447074E-01  7.35432970E+00
  16   16   16     Br   35  --   2.66151352E+02  3.56999125E+01 -5.99785982E-01  7.42212975E+00
  17   17   17     Br   35  --   2.91175761E+02  3.44443806E+01 -5.68690544E-01  7.31860198E+00
  18   18   18     Br   35  --   3.22713719E+02  3.40778432E+01  4.73398130E-01  7.64923802E+00
  19   19   19     Br   35  --   3.47355488E+02  3.38928187E+01 -2.01930173E-01  7.41167901E+00
  20   20   20     Br   35  --   3.01625073E+02  3.38450049E+01  8.36363856E-02  7.38853681E+00
  21   21   21     Br   35  --   2.76095457E+02  3.54364194E+01  8.13230811E-01  7.45392931E+00
  22   22   22     Br   35  --   3.00328882E+02  3.42846585E+01 -8.04356743E-01  7.53797966E+00
  23   23   23     Br   35  --   3.40230298E+02  3.43067448E+01  1.96608231E-01  7.30885249E+00
  24   24   24     Br   35  --   2.43694815E+02  3.42020414E+01  6.75401853E-03  7.60363827E+00
  25   25   25     Br   35  --   2.68105507E+02  3.37027100E+01 -9.16485902E-02  7.30420983E+00
  26   26   26     Br   35  --   2.92157390E+02  3.37019073E+01  1.05232800E-01  7.30091485E+00
  27   27   27     Br   35  --   2.85529041E+02  3.63200145E+01 -1.39182027E+00  7.38110921E+00
  28   28   28     Br   35  --   2.56043831E+02  3.88700184E+01  7.26055875E-01  7.48619278E+00
  29   29   29     Br   35  --   2.69315473E+02  3.47136052E+01  7.73944644E-01  7.67598913E+00
  30   30   30     Br   35  --   2.48560011E+02  3.41596232E+01  8.16327446E-01  7.51736637E+00
  31   31   31     Br   35  --   3.25603783E+02  3.47722809E+01 -1.10377118E+00  7.35361223E+00
  32   32   32     Br   35  --   2.67260700E+02  4.84209975E+01 -2.71428669E+00  7.41843223E+00
  33   33   33     Br   35  --   2.83676095E+02  3.37589817E+01 -6.54402560E-02  7.31864395E+00
  34   34   34     Br   35  --   3.23103182E+02  3.48400901E+01  1.55424803E+00  7.64621971E+00
  35   35   35     Br   35  --   3.45756765E+02  3.43162040E+01  6.57605517E-01  7.40260736E+00
  36   36   36     Br   35  --   2.94742178E+02  3.41824020E+01  2.34663742E-01  7.38580540E+00
  37   37   37     Br   35  --   2.76538881E+02  3.47170705E+01  1.12800077E+00  7.45900333E+00
  38   38   38     Br   35  --   3.03898057E+02  3.40870615E+01 -2.53744806E-01  7.53703329E+00
  39   39   39     Br   35  --   3.29590405E+02  3.62434296E+01 -2.86177630E-01  7.29389617E+00
  40   40   40     Br   35  --   2.68553298E+02  3.43254772E+01  4.21695142E-02  7.60229852E+00
  41   41   41     Br   35  --   2.69774874E+02  3.40337897E+01 -3.32332225E-02  7.29017140E+00
  42   42   42     Br   35  --   2.88654604E+02  3.39689638E+01 -5.93932599E-02  7.30457889E+00
  43   43   43     Br   35  --   2.60704322E+02  3.46413254E+01 -6.02278055E-02  7.61749611E+00
  44   44   44     Br   35  --   2.82955732E+02  4.27843946E+01 -4.14777568E+00  7.37933938E+00
  45   45   45     Br   35  --   2.54645673E+02  3.44253468E+01  7.10361577E-01  7.48543065E+00
  46   46   46     Br   35  --   2.69027306E+02  3.40928936E+01 -2.06106875E-01  7.67920149E+00
  47   47   47     Te   52  --   1.35666921E+02  5.85447104E+01  5.08725247E+00  4.57709860E+00
  48   48   48     Te   52  --   1.36215460E+02  4.87911939E+01 -3.18120534E-01  4.58188843E+00
  49   49   49     Te   52  --   1.41009231E+02  4.87250577E+01  5.32167364E-02  4.56567259E+00
  50   50   50     Te   52  --   1.36075234E+02  4.83172395E+01  5.60049995E-01  4.57900677E+00
  51   51   51     Te   52  --   1.36276307E+02  4.89352376E+01  5.29102744E-01  4.58021952E+00
  52   52   52     Te   52  --   1.40087257E+02  4.87997785E+01 -8.27470475E-02  4.54194465E+00
  53   53   53     Er   68  --   1.05272061E+02  6.38400132E+01 -9.35396182E-01  7.02307373E+00
  54   54   54     Er   68  --   9.80311842E+01  6.68212256E+01 -1.81813975E-01  6.97962238E+00
  55   55   55     Er   68  --   1.01259811E+02  6.14586641E+01  6.23871446E-02  6.99031653E+00
  56   56   56     Er   68  --   1.04910819E+02  6.45287383E+01 -2.36727014E+00  7.00484777E+00
  57   57   57     Er   68  --   1.00863968E+02  6.50341858E+01  2.98281453E-01  7.02135350E+00
  58   58   58     Er   68  --   1.01127575E+02  6.46614508E+01 -1.64297503E-01  6.99505430E+00
------------------------------------------------------------------------------------------------
  Sum                            1.37740144E+04  2.13599837E+03 -1.46077594E-13  4.15999999E+02
```

critic2 took 36.4 s, reading the grids included, with 16 threads (AMD EPYC).

The basins hold 416.000 of the cell's 416 valence electrons, and fill 2041.10 of its 2041.10 Å³. An atom's charge is the valence count that the calculation gives it, less the electrons N in its basin. Its radius is that of a sphere of the basin's volume.

| Site | Atoms | Fractional position | Valence | N | Charge (e) | Volume (Å³) | Radius (Å) |
| --- | --- | --- | --- | --- | --- | --- | --- |
| K1 | 1 | 0.775 0.388 0.703 | 9 | 8.122 | +0.878 | 23.82 | 1.78 |
| K2 | 1 | 0.779 0.888 0.211 | 9 | 8.127 | +0.873 | 23.47 | 1.78 |
| Er1 | 1 | 0.240 0.397 0.103 | 9 | 7.023 | +1.977 | 15.60 | 1.55 |
| Er2 | 1 | 0.450 0.936 0.354 | 9 | 6.980 | +2.020 | 14.53 | 1.51 |
| Er3 | 1 | 0.552 0.701 0.617 | 9 | 6.990 | +2.010 | 15.01 | 1.53 |
| Er4 | 1 | 0.245 0.899 0.594 | 9 | 7.005 | +1.995 | 15.55 | 1.55 |
| Er5 | 1 | 0.445 0.431 0.859 | 9 | 7.021 | +1.979 | 14.95 | 1.53 |
| Er6 | 1 | 0.550 0.204 0.123 | 9 | 6.995 | +2.005 | 14.99 | 1.53 |
| Te1 | 1 | 0.955 0.594 0.224 | 6 | 4.577 | +1.423 | 20.10 | 1.69 |
| Te2 | 1 | 0.915 0.251 0.244 | 6 | 4.582 | +1.418 | 20.18 | 1.69 |
| Te3 | 1 | 0.473 0.409 0.528 | 6 | 4.566 | +1.434 | 20.90 | 1.71 |
| Te4 | 1 | 0.959 0.092 0.717 | 6 | 4.579 | +1.421 | 20.16 | 1.69 |
| Te5 | 1 | 0.918 0.749 0.742 | 6 | 4.580 | +1.420 | 20.19 | 1.69 |
| Te6 | 1 | 0.472 0.910 0.037 | 6 | 4.542 | +1.458 | 20.76 | 1.70 |
| Br1 | 1 | 0.407 0.828 0.726 | 7 | 7.638 | -0.638 | 38.53 | 2.10 |
| Br2 | 1 | 0.403 0.545 0.015 | 7 | 7.644 | -0.644 | 41.93 | 2.16 |
| Br3 | 1 | 0.403 0.325 0.235 | 7 | 7.635 | -0.635 | 37.12 | 2.07 |
| Br4 | 1 | 0.000 0.434 0.086 | 7 | 7.513 | -0.513 | 36.53 | 2.06 |
| Br5 | 1 | 0.950 0.210 0.849 | 7 | 7.354 | -0.354 | 49.08 | 2.27 |
| Br6 | 1 | 0.893 0.408 0.374 | 7 | 7.422 | -0.422 | 39.44 | 2.11 |
| Br7 | 1 | 0.859 0.609 0.895 | 7 | 7.319 | -0.319 | 43.15 | 2.18 |
| Br8 | 1 | 0.209 0.424 0.898 | 7 | 7.649 | -0.649 | 47.82 | 2.25 |
| Br9 | 1 | 0.940 0.611 0.622 | 7 | 7.412 | -0.412 | 51.47 | 2.31 |
| Br10 | 1 | 0.009 0.751 0.077 | 7 | 7.388 | -0.388 | 44.70 | 2.20 |
| Br11 | 1 | 0.140 0.226 0.254 | 7 | 7.454 | -0.454 | 40.91 | 2.14 |
| Br12 | 1 | 0.188 0.538 0.237 | 7 | 7.538 | -0.538 | 44.50 | 2.20 |
| Br13 | 1 | 0.287 0.816 0.065 | 7 | 7.309 | -0.309 | 50.42 | 2.29 |
| Br14 | 1 | 0.370 0.550 0.679 | 7 | 7.604 | -0.604 | 36.11 | 2.05 |
| Br15 | 1 | 0.598 0.268 0.458 | 7 | 7.304 | -0.304 | 39.73 | 2.12 |
| Br16 | 1 | 0.437 0.028 0.877 | 7 | 7.301 | -0.301 | 43.29 | 2.18 |
| Br17 | 1 | 0.749 0.121 0.699 | 7 | 7.381 | -0.381 | 42.31 | 2.16 |
| Br18 | 1 | 0.711 0.822 0.691 | 7 | 7.486 | -0.486 | 37.94 | 2.08 |
| Br19 | 1 | 0.645 0.849 0.448 | 7 | 7.676 | -0.676 | 39.91 | 2.12 |
| Br20 | 1 | 0.004 0.930 0.580 | 7 | 7.517 | -0.517 | 36.83 | 2.06 |
| Br21 | 1 | 0.949 0.712 0.356 | 7 | 7.354 | -0.354 | 48.25 | 2.26 |
| Br22 | 1 | 0.901 0.906 0.870 | 7 | 7.418 | -0.418 | 39.60 | 2.11 |
| Br23 | 1 | 0.859 0.107 0.394 | 7 | 7.319 | -0.319 | 42.04 | 2.16 |
| Br24 | 1 | 0.213 0.928 0.389 | 7 | 7.646 | -0.646 | 47.88 | 2.25 |
| Br25 | 1 | 0.937 0.120 0.119 | 7 | 7.403 | -0.403 | 51.24 | 2.30 |
| Br26 | 1 | 0.009 0.251 0.572 | 7 | 7.386 | -0.386 | 43.68 | 2.18 |
| Br27 | 1 | 0.143 0.730 0.752 | 7 | 7.459 | -0.459 | 40.98 | 2.14 |
| Br28 | 1 | 0.195 0.045 0.723 | 7 | 7.537 | -0.537 | 45.03 | 2.21 |
| Br29 | 1 | 0.288 0.321 0.541 | 7 | 7.294 | -0.294 | 48.84 | 2.27 |
| Br30 | 1 | 0.507 0.286 0.733 | 7 | 7.602 | -0.602 | 39.80 | 2.12 |
| Br31 | 1 | 0.597 0.772 0.964 | 7 | 7.290 | -0.290 | 39.98 | 2.12 |
| Br32 | 1 | 0.454 0.536 0.368 | 7 | 7.305 | -0.305 | 42.77 | 2.17 |
| Br33 | 1 | 0.670 0.050 0.025 | 7 | 7.617 | -0.617 | 38.63 | 2.10 |
| Br34 | 1 | 0.745 0.625 0.206 | 7 | 7.379 | -0.379 | 41.93 | 2.16 |
| Br35 | 1 | 0.710 0.328 0.188 | 7 | 7.485 | -0.485 | 37.73 | 2.08 |
| Br36 | 1 | 0.642 0.346 0.947 | 7 | 7.679 | -0.679 | 39.87 | 2.12 |
| Cl1 | 1 | 0.384 0.759 0.500 | 7 | 7.719 | -0.719 | 30.30 | 1.93 |
| Cl2 | 1 | 0.609 0.078 0.285 | 7 | 7.714 | -0.714 | 28.55 | 1.90 |
| Cl3 | 1 | 0.401 0.035 0.508 | 7 | 7.687 | -0.687 | 35.70 | 2.04 |
| Cl4 | 1 | 0.380 0.257 0.009 | 7 | 7.718 | -0.718 | 30.34 | 1.93 |
| Cl5 | 1 | 0.602 0.574 0.783 | 7 | 7.719 | -0.719 | 29.12 | 1.91 |
| Cl6 | 1 | 0.519 0.805 0.234 | 7 | 7.670 | -0.670 | 33.13 | 1.99 |
| Cl7 | 1 | 0.662 0.552 0.533 | 7 | 7.689 | -0.689 | 33.68 | 2.00 |
| Cl8 | 1 | 0.386 0.055 0.186 | 7 | 7.678 | -0.678 | 30.10 | 1.93 |

For an error bar the charges were found again in r²SCAN with lighter settings: 500 eV, a 1×1×1 mesh, a grid of 144×150×162 points and no rVV10.

```
* Integrated atomic properties
# Integrable properties 1 to 4
# Id   cp   ncp   Name  Z   mult     Volume            Pop             Lap          electrons
  1    1    1      Cl   17  --   2.04291077E+02  1.85226952E+01  3.68712872E-02  7.71768640E+00
  2    2    2      Cl   17  --   1.92491461E+02  1.74714268E+01  1.45187430E-01  7.71313445E+00
  3    3    3      Cl   17  --   2.40666182E+02  1.74426988E+01 -2.66488062E-01  7.68540595E+00
  4    4    4      Cl   17  --   2.04582126E+02  1.68745751E+01  1.28586455E+00  7.71681231E+00
  5    5    5      Cl   17  --   1.96381189E+02  1.83516003E+01 -1.74221954E+00  7.71826186E+00
  6    6    6      Cl   17  --   2.23535486E+02  1.77038549E+01 -1.80707410E-01  7.66978544E+00
  7    7    7      Cl   17  --   2.27321355E+02  1.70006577E+01  1.59459118E-02  7.68833500E+00
  8    8    8      Cl   17  --   2.02830996E+02  1.75803140E+01 -1.29740207E+00  7.67664858E+00
  9    9    9      K    19  --   1.60839079E+02  1.76361639E+01 -4.57613766E-01  8.12047734E+00
  10   10   10     K    19  --   1.58411972E+02  1.83783426E+01  8.44253547E-01  8.12514044E+00
  11   11   11     Br   35  --   2.59508900E+02  3.41397719E+01  2.95982320E-01  7.62318419E+00
  12   12   12     Br   35  --   2.82554643E+02  3.42099854E+01 -2.68760437E-01  7.64257386E+00
  13   13   13     Br   35  --   2.50160670E+02  3.87020080E+01 -1.49481280E+00  7.62149696E+00
  14   14   14     Br   35  --   2.46424576E+02  8.01961319E+01  1.39319977E+01  7.51329542E+00
  15   15   15     Br   35  --   3.31165513E+02  3.36910242E+01  3.38427397E-01  7.35036290E+00
  16   16   16     Br   35  --   2.66038641E+02  3.38256187E+01  1.19316622E+00  7.42397246E+00
  17   17   17     Br   35  --   2.91229103E+02  3.41134561E+01 -2.12556963E-01  7.31785292E+00
  18   18   18     Br   35  --   3.22945868E+02  3.40718721E+01 -3.02571020E+00  7.64878677E+00
  19   19   19     Br   35  --   3.47717217E+02  3.38124427E+01 -4.30860316E-01  7.41216335E+00
  20   20   20     Br   35  --   3.01627614E+02  3.37323644E+01 -2.73229289E+00  7.38800308E+00
  21   21   21     Br   35  --   2.75885802E+02  3.66682140E+01  9.90407967E-01  7.44884370E+00
  22   22   22     Br   35  --   3.00264924E+02  3.47674175E+01  2.92371176E-01  7.53695992E+00
  23   23   23     Br   35  --   3.40134007E+02  3.36237664E+01  1.96086228E-01  7.30557796E+00
  24   24   24     Br   35  --   2.43300063E+02  3.40817495E+01 -5.46586905E-01  7.60218350E+00
  25   25   25     Br   35  --   2.67967858E+02  3.61302757E+01 -2.39739723E-03  7.30035851E+00
  26   26   26     Br   35  --   2.91853914E+02  3.56831931E+01  4.69028945E-02  7.29724698E+00
  27   27   27     Br   35  --   2.85398089E+02  3.64625207E+01 -1.57751185E+00  7.37784242E+00
  28   28   28     Br   35  --   2.56027620E+02  3.43090625E+01 -1.19834946E+00  7.48093667E+00
  29   29   29     Br   35  --   2.69278270E+02  3.41310068E+01  5.81992499E-01  7.67763314E+00
  30   30   30     Br   35  --   2.48474730E+02  3.38702972E+01  1.03502462E+00  7.51777244E+00
  31   31   31     Br   35  --   3.25502955E+02  3.36927048E+01  1.64806962E-01  7.34969979E+00
  32   32   32     Br   35  --   2.67156007E+02  3.46787584E+01 -4.88526644E-02  7.42014998E+00
  33   33   33     Br   35  --   2.83689324E+02  3.42515728E+01  8.02806331E-01  7.31790381E+00
  34   34   34     Br   35  --   3.23262819E+02  3.64256180E+01 -4.36253103E-01  7.64551454E+00
  35   35   35     Br   35  --   3.46134999E+02  4.39582255E+01  2.40362259E+00  7.40289060E+00
  36   36   36     Br   35  --   2.94716018E+02  3.37146326E+01  2.55341108E-01  7.38512486E+00
  37   37   37     Br   35  --   2.76334604E+02  3.38194874E+01  1.45799339E+00  7.45355437E+00
  38   38   38     Br   35  --   3.03792623E+02  3.60516011E+01 -4.57085612E-01  7.53615719E+00
  39   39   39     Br   35  --   3.29482371E+02  3.36493100E+01  8.09522140E-01  7.29023556E+00
  40   40   40     Br   35  --   2.68540976E+02  3.56079253E+01  5.89967981E-01  7.60325006E+00
  41   41   41     Br   35  --   2.69611162E+02  4.62235611E+01  1.88539780E+00  7.28601122E+00
  42   42   42     Br   35  --   2.88395551E+02  3.36251820E+01  1.93493184E-01  7.30061489E+00
  43   43   43     Br   35  --   2.60627597E+02  3.39756567E+01 -6.48711715E-01  7.61727246E+00
  44   44   44     Br   35  --   2.82810455E+02  3.39617074E+01  3.95133248E-02  7.37595073E+00
  45   45   45     Br   35  --   2.54650420E+02  3.38905215E+01  3.50253259E-02  7.48057724E+00
  46   46   46     Br   35  --   2.68941059E+02  3.40705859E+01  2.24883951E-01  7.68030455E+00
  47   47   47     Te   52  --   1.35823409E+02  4.83126251E+01 -4.68524077E+00  4.58473397E+00
  48   48   48     Te   52  --   1.36774305E+02  4.75035561E+01 -8.60905882E-01  4.60154113E+00
  49   49   49     Te   52  --   1.41368754E+02  4.84862305E+01  2.95722306E-01  4.57599446E+00
  50   50   50     Te   52  --   1.36212403E+02  5.19698064E+01  2.22838382E+00  4.58590545E+00
  51   51   51     Te   52  --   1.36890817E+02  4.88139342E+01 -8.23690180E-01  4.60161730E+00
  52   52   52     Te   52  --   1.40467556E+02  4.97430092E+01  4.80242917E-01  4.55218474E+00
  53   53   53     Er   68  --   1.05661954E+02  5.88243223E+01 -7.82721000E+00  7.02567821E+00
  54   54   54     Er   68  --   9.83512453E+01  5.97428145E+01 -3.43185690E-01  6.98275593E+00
  55   55   55     Er   68  --   1.01556839E+02  6.32952164E+01 -8.80866895E-02  6.99451563E+00
  56   56   56     Er   68  --   1.05311789E+02  6.39201343E+01 -1.56605742E+00  7.00772844E+00
  57   57   57     Er   68  --   1.01197567E+02  6.85995108E+01  3.49947691E-01  7.02425961E+00
  58   58   58     Er   68  --   1.01439838E+02  6.33207025E+01 -2.27602811E-01  6.99914012E+00
------------------------------------------------------------------------------------------------
  Sum                            1.37740144E+04  2.16131342E+03  2.16533458E-11  4.16000002E+02
```

critic2 took 15.1 s, reading the grids included, with 16 threads (Intel(R) Xeon(R) Processor).

Then they were found with those settings in the hybrid HSE06.

```
       N       E                     dE             d eps       ncg     rms          rms(c)
DAV:   1    -0.234299000653E+03   -0.23430E+03   -0.63053E+00   704   0.796E+00    0.276E+00
DAV:   2    -0.234383854472E+03   -0.84854E-01   -0.64539E-01   944   0.373E+00    0.258E+00
DAV:   3    -0.234374707326E+03    0.91471E-02   -0.42225E-02   960   0.803E-01    0.202E+00
DAV:   4    -0.234367439024E+03    0.72683E-02   -0.12721E-02   768   0.393E-01    0.157E+00
DAV:   5    -0.234364649236E+03    0.27898E-02   -0.50792E-03   432   0.283E-01    0.121E+00
DAV:   6    -0.234363572379E+03    0.10769E-02   -0.50685E-03   416   0.341E-01    0.893E-01
DAV:   7    -0.234363137787E+03    0.43459E-03   -0.25964E-03   320   0.328E-01    0.693E-01
DAV:   8    -0.234363096288E+03    0.41499E-04   -0.32736E-03   352   0.308E-01    0.518E-01
DAV:   9    -0.234363135658E+03   -0.39370E-04   -0.18500E-03   320   0.280E-01    0.417E-01
DAV:  10    -0.234363154226E+03   -0.18568E-04   -0.90379E-04   288   0.250E-01    0.312E-01
DAV:  11    -0.234363193696E+03   -0.39470E-04   -0.82483E-04   288   0.248E-01    0.241E-01
DAV:  12    -0.234363245417E+03   -0.51720E-04   -0.74520E-04   288   0.231E-01    0.181E-01
DAV:  13    -0.234363299870E+03   -0.54453E-04   -0.66018E-04   288   0.229E-01    0.140E-01
DAV:  14    -0.234363351829E+03   -0.51959E-04   -0.57651E-04   288   0.209E-01
   1 F= -.23436335E+03 E0= -.23436335E+03  d E =-.181422E-15
```

```
* Integrated atomic properties
# Integrable properties 1 to 4
# Id   cp   ncp   Name  Z   mult     Volume            Pop             Lap          electrons
  1    1    1      Cl   17  --   2.04254847E+02  1.85264776E+01  3.84210573E-02  7.72085343E+00
  2    2    2      Cl   17  --   1.92250107E+02  1.74755821E+01  1.55842425E-01  7.71639316E+00
  3    3    3      Cl   17  --   2.40801793E+02  1.74476324E+01 -1.94413024E-01  7.69013932E+00
  4    4    4      Cl   17  --   2.04501884E+02  1.68782278E+01  1.27044134E+00  7.71982318E+00
  5    5    5      Cl   17  --   1.96124367E+02  1.83556641E+01 -1.81884730E+00  7.72153830E+00
  6    6    6      Cl   17  --   2.23757522E+02  1.77168068E+01 -1.42814474E-01  7.68214582E+00
  7    7    7      Cl   17  --   2.27486183E+02  1.70118164E+01  3.16492327E-02  7.69892256E+00
  8    8    8      Cl   17  --   2.02888471E+02  1.75900216E+01 -1.25881353E+00  7.68578765E+00
  9    9    9      K    19  --   1.61208628E+02  1.76369257E+01 -3.84385024E-01  8.12038216E+00
  10   10   10     K    19  --   1.58738020E+02  1.83792786E+01  7.98048874E-01  8.12504898E+00
  11   11   11     Br   35  --   2.59539119E+02  3.41460722E+01  4.35151140E-01  7.62901491E+00
  12   12   12     Br   35  --   2.82758042E+02  3.42140533E+01 -3.56012203E-01  7.64621547E+00
  13   13   13     Br   35  --   2.50184626E+02  3.87084357E+01 -1.54408436E+00  7.62744356E+00
  14   14   14     Br   35  --   2.47215647E+02  8.02175688E+01  1.36169588E+01  7.53486049E+00
  15   15   15     Br   35  --   3.30963724E+02  3.36910939E+01  4.29157005E-01  7.35103705E+00
  16   16   16     Br   35  --   2.67038297E+02  3.38507273E+01  9.99984231E-01  7.44891230E+00
  17   17   17     Br   35  --   2.91255556E+02  3.41157514E+01 -4.36533488E-01  7.32055424E+00
  18   18   18     Br   35  --   3.23245122E+02  3.40773929E+01 -2.42642995E+00  7.65398531E+00
  19   19   19     Br   35  --   3.48209051E+02  3.38164568E+01 -4.47902093E-01  7.41655678E+00
  20   20   20     Br   35  --   3.01427261E+02  3.37362674E+01 -2.87820639E+00  7.39240752E+00
  21   21   21     Br   35  --   2.75968647E+02  3.66733351E+01  1.03626824E+00  7.45417718E+00
  22   22   22     Br   35  --   3.01021975E+02  3.47814734E+01  1.20683122E-01  7.55118825E+00
  23   23   23     Br   35  --   3.40372444E+02  3.36259142E+01  1.95296024E-01  7.30808533E+00
  24   24   24     Br   35  --   2.43545922E+02  3.40926878E+01 -5.69170906E-01  7.61240367E+00
  25   25   25     Br   35  --   2.67859126E+02  3.61302079E+01 -1.12391692E-02  7.30052021E+00
  26   26   26     Br   35  --   2.91653583E+02  3.56835603E+01  1.59296925E-02  7.29770676E+00
  27   27   27     Br   35  --   2.85565716E+02  3.64654257E+01 -1.57881155E+00  7.38105980E+00
  28   28   28     Br   35  --   2.56298200E+02  3.43188210E+01 -1.21027486E+00  7.49069110E+00
  29   29   29     Br   35  --   2.69207546E+02  3.41349305E+01  5.48598520E-01  7.68026704E+00
  30   30   30     Br   35  --   2.49295873E+02  3.38921286E+01  1.29874665E+00  7.53960823E+00
  31   31   31     Br   35  --   3.25273774E+02  3.36926497E+01  1.98726285E-01  7.35004166E+00
  32   32   32     Br   35  --   2.68128738E+02  3.47037124E+01 -4.87230631E-02  7.44494512E+00
  33   33   33     Br   35  --   2.83709087E+02  3.42544714E+01  7.66888109E-01  7.32104947E+00
  34   34   34     Br   35  --   3.23508796E+02  3.64309630E+01 -3.17834250E-01  7.65035088E+00
  35   35   35     Br   35  --   3.46611149E+02  4.39616376E+01  2.53162903E+00  7.40661130E+00
  36   36   36     Br   35  --   2.94532102E+02  3.37183470E+01  2.26989385E-01  7.38954731E+00
  37   37   37     Br   35  --   2.76415569E+02  3.38244186E+01  1.48171251E+00  7.45877715E+00
  38   38   38     Br   35  --   3.04508059E+02  3.60655335E+01 -7.34191294E-01  7.55033599E+00
  39   39   39     Br   35  --   3.29499914E+02  3.36487174E+01  8.31791066E-01  7.29054973E+00
  40   40   40     Br   35  --   2.68996571E+02  3.56219425E+01  5.59455765E-01  7.61666890E+00
  41   41   41     Br   35  --   2.69446189E+02  4.62223918E+01  1.95049764E+00  7.28497939E+00
  42   42   42     Br   35  --   2.88316137E+02  3.36261458E+01  1.69654044E-01  7.30186262E+00
  43   43   43     Br   35  --   2.60989945E+02  3.39877878E+01 -5.98767722E-01  7.62858024E+00
  44   44   44     Br   35  --   2.82959013E+02  3.39645888E+01  7.47027509E-02  7.37924171E+00
  45   45   45     Br   35  --   2.54923220E+02  3.39002683E+01  6.55765555E-02  7.49032099E+00
  46   46   46     Br   35  --   2.68836731E+02  3.40746148E+01  2.23925605E-01  7.68329279E+00
  47   47   47     Te   52  --   1.34488194E+02  4.82686531E+01 -4.43543549E+00  4.54190906E+00
  48   48   48     Te   52  --   1.35385970E+02  4.74570984E+01 -9.18709906E-01  4.55617370E+00
  49   49   49     Te   52  --   1.40098307E+02  4.84506212E+01  3.26133605E-01  4.54157566E+00
  50   50   50     Te   52  --   1.34869335E+02  5.19256107E+01  2.10354375E+00  4.54314814E+00
  51   51   51     Te   52  --   1.35519115E+02  4.87680853E+01 -8.65683081E-01  4.55702962E+00
  52   52   52     Te   52  --   1.39223861E+02  4.97085430E+01  4.56064805E-01  4.51904558E+00
  53   53   53     Er   68  --   1.05502811E+02  5.88143306E+01 -7.84571685E+00  7.01583091E+00
  54   54   54     Er   68  --   9.83291394E+01  5.97333237E+01 -3.45704854E-01  6.97284966E+00
  55   55   55     Er   68  --   1.01550646E+02  6.32860328E+01 -1.08263358E-01  6.98510873E+00
  56   56   56     Er   68  --   1.05140325E+02  6.39098623E+01 -1.62707471E+00  6.99751937E+00
  57   57   57     Er   68  --   1.01176268E+02  6.85904966E+01  3.40425130E-01  7.01515932E+00
  58   58   58     Er   68  --   1.01438095E+02  6.33115792E+01 -1.94849487E-01  6.98976700E+00
------------------------------------------------------------------------------------------------
  Sum                            1.37740144E+04  2.16131316E+03 -4.32643643E-11  4.16000002E+02
```

The error bar is the root of the sum of the squares of the two changes in each element's mean. It covers the settings and the choice between these two functionals, and not the choice of how to divide space.

| Element | First run (e) | Lighter settings (e) | HSE06 (e) | ± |
| --- | --- | --- | --- | --- |
| K | +0.876 | +0.877 | +0.877 | 0.002 |
| Er | +1.998 | +1.994 | +2.004 | 0.010 |
| Te | +1.429 | +1.416 | +1.457 | 0.042 |
| Br | -0.464 | -0.462 | -0.469 | 0.007 |
| Cl | -0.699 | -0.698 | -0.704 | 0.006 |

Hirshfeld's rule divides space otherwise. It shares the density at each point among the atoms in proportion to their free, neutral densities, and usually gives smaller charges. Here it was applied to the smooth valence density of the first run.

```
* Integrated atomic properties
# Integrable properties 1 to 4
# Id   cp   ncp   Name  Z   mult     Volume            Pop             Lap          electrons
  1    1    1      Cl   17  --   1.61200254E+02  1.78482488E+01 -1.17718746E+00  7.15522918E+00
  2    2    2      Cl   17  --   1.54706788E+02  1.72503417E+01 -1.06468765E+00  7.19792302E+00
  3    3    3      Cl   17  --   1.91967070E+02  1.68802192E+01 -9.52462242E-01  7.19462059E+00
  4    4    4      Cl   17  --   1.62134272E+02  1.69140114E+01 -1.15347449E+00  7.15590950E+00
  5    5    5      Cl   17  --   1.57357453E+02  1.70318196E+01 -1.06926473E+00  7.20113058E+00
  6    6    6      Cl   17  --   1.77895986E+02  1.67942424E+01 -9.74635745E-01  7.20963273E+00
  7    7    7      Cl   17  --   1.80552045E+02  1.74548183E+01 -9.76066866E-01  7.23106534E+00
  8    8    8      Cl   17  --   1.65006621E+02  1.67534663E+01 -1.05714626E+00  7.17694321E+00
  9    9    9      K    19  --   3.27148247E+02  1.80319949E+01  1.73811702E+00  8.80749623E+00
  10   10   10     K    19  --   3.24026622E+02  1.84384248E+01  1.73619067E+00  8.81299196E+00
  11   11   11     Br   35  --   2.22197973E+02  3.42451528E+01 -7.82818444E-01  7.19276336E+00
  12   12   12     Br   35  --   2.37138184E+02  3.37035605E+01 -7.91544924E-01  7.18127303E+00
  13   13   13     Br   35  --   2.14560975E+02  3.38004046E+01 -7.80204727E-01  7.19015484E+00
  14   14   14     Br   35  --   2.15123609E+02  3.45017572E+01 -7.55316722E-01  7.12533547E+00
  15   15   15     Br   35  --   2.90802701E+02  3.79918198E+01 -5.31877486E-01  7.06031603E+00
  16   16   16     Br   35  --   2.36328677E+02  3.54189960E+01 -5.66771438E-01  7.13718499E+00
  17   17   17     Br   35  --   2.63592238E+02  3.41880723E+01 -4.50130307E-01  7.05586243E+00
  18   18   18     Br   35  --   2.67490976E+02  3.36374458E+01 -7.63432094E-01  7.21035169E+00
  19   19   19     Br   35  --   2.93194249E+02  3.35892088E+01 -5.80305105E-01  7.10445788E+00
  20   20   20     Br   35  --   2.66078908E+02  3.35644527E+01 -5.27219849E-01  7.10377895E+00
  21   21   21     Br   35  --   2.43384293E+02  3.50833411E+01 -6.50054820E-01  7.09808873E+00
  22   22   22     Br   35  --   2.64268626E+02  3.39207121E+01 -6.60397096E-01  7.17185796E+00
  23   23   23     Br   35  --   3.08930216E+02  3.40749119E+01 -3.80136627E-01  7.06994550E+00
  24   24   24     Br   35  --   2.09936078E+02  3.37461356E+01 -8.55259988E-01  7.14878763E+00
  25   25   25     Br   35  --   2.45838320E+02  3.34560141E+01 -4.12099813E-01  7.05062825E+00
  26   26   26     Br   35  --   2.70164421E+02  3.34557806E+01 -4.07245909E-01  7.04766508E+00
  27   27   27     Br   35  --   2.58373724E+02  3.60408243E+01 -5.06552045E-01  7.09773949E+00
  28   28   28     Br   35  --   2.25536215E+02  3.85232561E+01 -6.55987781E-01  7.13689151E+00
  29   29   29     Br   35  --   2.20952882E+02  3.42342053E+01 -8.88484325E-01  7.20042514E+00
  30   30   30     Br   35  --   2.15850146E+02  3.37746170E+01 -7.56740426E-01  7.13031911E+00
  31   31   31     Br   35  --   2.86094336E+02  3.44808273E+01 -5.32122335E-01  7.05741610E+00
  32   32   32     Br   35  --   2.38355234E+02  4.81421907E+01 -5.65429724E-01  7.13539007E+00
  33   33   33     Br   35  --   2.56569610E+02  3.34993244E+01 -4.56430829E-01  7.05263688E+00
  34   34   34     Br   35  --   2.67542466E+02  3.44043760E+01 -7.46306091E-01  7.21222778E+00
  35   35   35     Br   35  --   2.92258093E+02  3.40141662E+01 -5.78090419E-01  7.09664775E+00
  36   36   36     Br   35  --   2.60674371E+02  3.39036779E+01 -5.24413350E-01  7.10277991E+00
  37   37   37     Br   35  --   2.43719545E+02  3.43656364E+01 -6.56159389E-01  7.10489557E+00
  38   38   38     Br   35  --   2.66170567E+02  3.37229137E+01 -6.57437715E-01  7.17069003E+00
  39   39   39     Br   35  --   3.02254454E+02  3.60132271E+01 -3.72472698E-01  7.05634669E+00
  40   40   40     Br   35  --   2.25433310E+02  3.39048554E+01 -7.93343921E-01  7.18200664E+00
  41   41   41     Br   35  --   2.48583468E+02  3.37862790E+01 -4.11090332E-01  7.03545078E+00
  42   42   42     Br   35  --   2.67067475E+02  3.37247644E+01 -4.01583972E-01  7.05359708E+00
  43   43   43     Br   35  --   2.19326793E+02  3.42196599E+01 -7.95478937E-01  7.19696278E+00
  44   44   44     Br   35  --   2.56366768E+02  4.25061878E+01 -4.97349065E-01  7.09711212E+00
  45   45   45     Br   35  --   2.24579419E+02  3.40791037E+01 -6.50490284E-01  7.13671754E+00
  46   46   46     Br   35  --   2.21186049E+02  3.36120438E+01 -8.95557793E-01  7.20192375E+00
  47   47   47     Te   52  --   2.05364421E+02  5.94981823E+01  1.64997486E+00  5.55748595E+00
  48   48   48     Te   52  --   2.02458699E+02  4.97306457E+01  1.66006438E+00  5.54637837E+00
  49   49   49     Te   52  --   2.14567782E+02  4.96659994E+01  1.63999999E+00  5.53503589E+00
  50   50   50     Te   52  --   2.06261404E+02  4.92690496E+01  1.65094442E+00  5.55746837E+00
  51   51   51     Te   52  --   2.04021523E+02  4.98778902E+01  1.66984582E+00  5.54787035E+00
  52   52   52     Te   52  --   2.17095219E+02  4.97580108E+01  1.69467153E+00  5.52971647E+00
  53   53   53     Er   68  --   2.63229074E+02  6.53465442E+01  2.78352322E+00  8.52658963E+00
  54   54   54     Er   68  --   2.43311514E+02  6.83587626E+01  2.96880066E+00  8.53473434E+00
  55   55   55     Er   68  --   2.31904670E+02  6.29871152E+01  2.93094354E+00  8.52667804E+00
  56   56   56     Er   68  --   2.67319529E+02  6.60415351E+01  2.84542213E+00  8.51896569E+00
  57   57   57     Er   68  --   2.42793294E+02  6.65484322E+01  2.78995221E+00  8.54041415E+00
  58   58   58     Er   68  --   2.27766502E+02  6.61887128E+01  2.90281177E+00  8.52909057E+00
------------------------------------------------------------------------------------------------
  Sum                            1.37740144E+04  2.13599837E+03  2.33977282E-10  4.15999999E+02
```

critic2 took 44.6 s, reading the grids included, with 16 threads (AMD EPYC).

| Element | Valence | Mean N | Hirshfeld charge (e) | Bader charge (e) |
| --- | --- | --- | --- | --- |
| K | 9 | 8.810 | +0.190 | +0.876 |
| Er | 9 | 8.529 | +0.471 | +1.998 |
| Te | 6 | 5.546 | +0.454 | +1.429 |
| Br | 7 | 7.122 | -0.122 | -0.464 |
| Cl | 7 | 7.190 | -0.190 | -0.699 |

The nominal charges are oxidation states that were assumed with the composition, and not calculated, so they need not be this structure's. Against them the mean Bader charges are K +0.88 for +1 (88%), Er +2.00 for +3 (67%), Te +1.43 for +4 (36%), Br -0.46 for -1 (46%) and Cl -0.70 for -1 (70%).

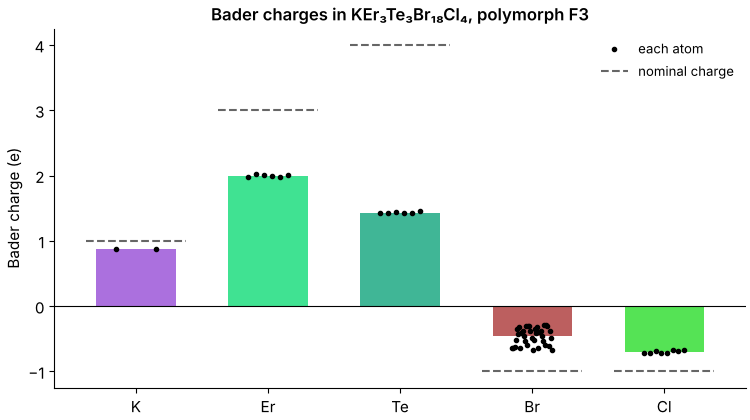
Ordering F3-361 (P1). The Bader charge of each atom (dots) and each element's mean (bars), with the assumed nominal charges (dashed).

Neighbours are pairs with no third atom in the sphere that they span, and within 1.2 times either atom's nearest distance, with each distance scaled by the two covalent radii. A contact with under a fifth of the density of the densest one between the same elements is left out, as is one whose line dips twice. Along each pair's straight line the density of all electrons was interpolated, and its least value found. That lies close to the bond critical point of an unbent bond. It is low where closed shells touch, and higher where electrons are shared. Its place divides the distance into two radii.

| Pair | Distance (Å) | In the cell | Least density (e/Å³) | First radius (Å) | Second radius (Å) |
| --- | --- | --- | --- | --- | --- |
| Te6–Br31 | 2.496 | 1 | 0.607 | 1.20 | 1.30 |
| Te3–Br29 | 2.504 | 1 | 0.602 | 1.20 | 1.30 |
| Te6–Br16 | 2.504 | 1 | 0.598 | 1.20 | 1.30 |
| Te3–Br15 | 2.509 | 1 | 0.592 | 1.20 | 1.30 |
| Te6–Br13 | 2.517 | 1 | 0.587 | 1.21 | 1.31 |
| Te3–Br32 | 2.518 | 1 | 0.583 | 1.21 | 1.31 |
| Te2–Br23 | 2.529 | 1 | 0.572 | 1.21 | 1.32 |
| Te5–Br7 | 2.530 | 1 | 0.572 | 1.21 | 1.32 |
| Te1–Br21 | 2.546 | 1 | 0.558 | 1.22 | 1.32 |
| Te4–Br5 | 2.548 | 1 | 0.556 | 1.22 | 1.32 |
| Te1–Br34 | 2.576 | 1 | 0.530 | 1.24 | 1.34 |
| Te4–Br17 | 2.576 | 1 | 0.531 | 1.24 | 1.34 |
| Te4–Br26 | 2.589 | 1 | 0.519 | 1.24 | 1.35 |
| Te2–Br25 | 2.590 | 1 | 0.516 | 1.24 | 1.35 |
| Te1–Br10 | 2.592 | 1 | 0.516 | 1.24 | 1.35 |
| Te5–Br9 | 2.600 | 1 | 0.507 | 1.25 | 1.35 |
| Te5–Br27 | 2.727 | 1 | 0.412 | 1.34 | 1.39 |
| Te2–Br11 | 2.732 | 1 | 0.408 | 1.34 | 1.39 |
| Te5–Br18 | 2.756 | 1 | 0.383 | 1.35 | 1.41 |
| Te2–Br35 | 2.767 | 1 | 0.376 | 1.36 | 1.41 |
| Te5–Br22 | 2.874 | 1 | 0.313 | 1.41 | 1.47 |
| Te1–Br12 | 2.875 | 1 | 0.312 | 1.41 | 1.47 |
| Te4–Br28 | 2.877 | 1 | 0.310 | 1.41 | 1.47 |
| Te1–Br6 | 2.882 | 1 | 0.308 | 1.41 | 1.47 |
| Te4–Br22 | 2.890 | 1 | 0.304 | 1.42 | 1.47 |
| Te2–Br6 | 2.896 | 1 | 0.301 | 1.42 | 1.48 |
| Te2–Br4 | 2.971 | 1 | 0.260 | 1.46 | 1.52 |
| Te5–Br20 | 2.989 | 1 | 0.252 | 1.46 | 1.52 |
| Te1–Br4 | 3.007 | 1 | 0.243 | 1.47 | 1.53 |
| Te4–Br20 | 3.011 | 1 | 0.242 | 1.48 | 1.54 |
| Er2–Cl6 | 2.582 | 1 | 0.382 | 1.24 | 1.34 |
| Er3–Cl7 | 2.596 | 1 | 0.374 | 1.27 | 1.32 |
| Er4–Cl3 | 2.611 | 1 | 0.365 | 1.25 | 1.36 |
| Er2–Cl3 | 2.631 | 1 | 0.345 | 1.26 | 1.37 |
| Er5–Cl5 | 2.641 | 1 | 0.335 | 1.27 | 1.37 |
| Er2–Cl2 | 2.645 | 1 | 0.332 | 1.27 | 1.38 |
| Er6–Cl2 | 2.664 | 1 | 0.321 | 1.28 | 1.39 |
| Er3–Cl5 | 2.680 | 1 | 0.307 | 1.29 | 1.39 |
| Er2–Cl8 | 2.710 | 1 | 0.286 | 1.30 | 1.41 |
| Er6–Cl8 | 2.728 | 1 | 0.277 | 1.31 | 1.42 |
| Er4–Cl1 | 2.739 | 1 | 0.269 | 1.31 | 1.42 |
| Er6–Cl4 | 2.740 | 1 | 0.268 | 1.32 | 1.42 |
| Er1–Cl4 | 2.748 | 1 | 0.262 | 1.32 | 1.43 |
| Er3–Cl1 | 2.758 | 1 | 0.257 | 1.32 | 1.43 |
| Er2–Cl1 | 2.782 | 1 | 0.241 | 1.34 | 1.45 |
| Er5–Cl4 | 2.792 | 1 | 0.236 | 1.34 | 1.45 |
| Er5–Br30 | 2.757 | 1 | 0.319 | 1.30 | 1.46 |
| Er1–Br2 | 2.762 | 1 | 0.322 | 1.30 | 1.46 |
| Er6–Br3 | 2.762 | 1 | 0.319 | 1.30 | 1.46 |
| Er3–Br1 | 2.776 | 1 | 0.309 | 1.30 | 1.47 |
| Er5–Br2 | 2.780 | 1 | 0.307 | 1.31 | 1.47 |
| Er4–Br28 | 2.781 | 1 | 0.305 | 1.31 | 1.47 |
| Er1–Br12 | 2.787 | 1 | 0.300 | 1.31 | 1.48 |
| Er6–Br33 | 2.788 | 1 | 0.302 | 1.31 | 1.48 |
| Er5–Br8 | 2.808 | 1 | 0.292 | 1.32 | 1.49 |
| Er2–Br24 | 2.812 | 1 | 0.289 | 1.32 | 1.49 |
| Er3–Br19 | 2.824 | 1 | 0.277 | 1.33 | 1.50 |
| Er6–Br36 | 2.850 | 1 | 0.263 | 1.34 | 1.51 |
| Er1–Br8 | 2.861 | 1 | 0.265 | 1.34 | 1.52 |
| Er4–Br24 | 2.862 | 1 | 0.264 | 1.32 | 1.55 |
| Er4–Br1 | 2.866 | 1 | 0.257 | 1.35 | 1.52 |
| Er1–Br3 | 2.874 | 1 | 0.253 | 1.35 | 1.52 |
| Er5–Br14 | 2.889 | 1 | 0.241 | 1.36 | 1.53 |
| Er5–Br36 | 2.889 | 1 | 0.244 | 1.36 | 1.53 |
| Er1–Br11 | 2.890 | 1 | 0.240 | 1.33 | 1.56 |
| Er6–Br35 | 2.902 | 1 | 0.229 | 1.36 | 1.54 |
| Er3–Br14 | 2.908 | 1 | 0.232 | 1.34 | 1.57 |
| Er3–Br18 | 2.916 | 1 | 0.221 | 1.37 | 1.55 |
| Er2–Br19 | 2.921 | 1 | 0.226 | 1.34 | 1.58 |
| Er4–Br27 | 2.925 | 1 | 0.222 | 1.35 | 1.58 |
| Er1–Br4 | 2.930 | 1 | 0.220 | 1.35 | 1.58 |
| Er4–Br20 | 2.939 | 1 | 0.216 | 1.35 | 1.59 |
| Er1–Er5 | 3.823 | 1 | 0.079 | 1.95 | 1.87 |
| K1–Cl7 | 3.233 | 1 | 0.066 | 1.52 | 1.71 |
| K2–Cl2 | 3.294 | 1 | 0.057 | 1.55 | 1.75 |
| K1–Cl5 | 3.300 | 1 | 0.057 | 1.55 | 1.75 |
| K2–Cl6 | 3.302 | 1 | 0.057 | 1.52 | 1.78 |
| K2–Br33 | 3.356 | 1 | 0.064 | 1.51 | 1.85 |
| K2–Br19 | 3.366 | 1 | 0.059 | 1.55 | 1.82 |
| K2–Br34 | 3.403 | 1 | 0.058 | 1.53 | 1.87 |
| K1–Br17 | 3.444 | 1 | 0.053 | 1.55 | 1.89 |
| K1–Br9 | 3.454 | 1 | 0.050 | 1.55 | 1.90 |
| K1–Br36 | 3.455 | 1 | 0.049 | 1.55 | 1.90 |
| K1–Br30 | 3.476 | 1 | 0.051 | 1.56 | 1.91 |
| K2–Br21 | 3.501 | 1 | 0.047 | 1.58 | 1.93 |
| K2–Br25 | 3.515 | 1 | 0.044 | 1.58 | 1.93 |
| K1–Br5 | 3.566 | 1 | 0.041 | 1.60 | 1.96 |
| K2–Br10 | 3.626 | 1 | 0.037 | 1.63 | 1.99 |
| K1–Br26 | 3.647 | 1 | 0.035 | 1.64 | 2.01 |
| K2–Te1 | 4.188 | 1 | 0.027 | 1.76 | 2.43 |
| K1–Te4 | 4.254 | 1 | 0.025 | 1.79 | 2.47 |

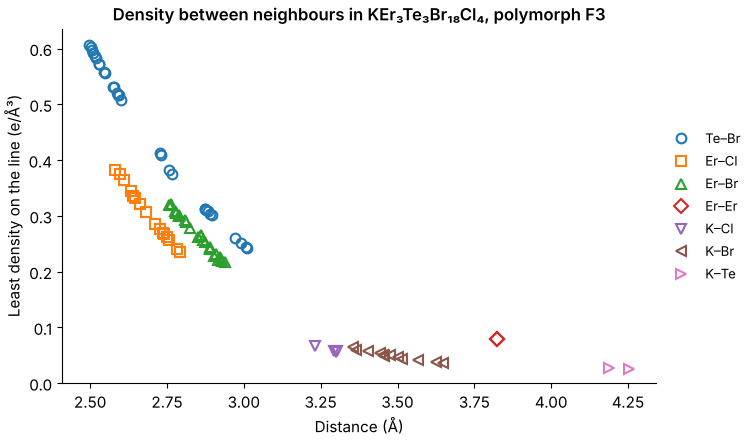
Ordering F3-361 (P1). The least electron density on the straight line between each pair of neighbours, against their distance.

This is the density in e/Å³ along the densest contact of each pair of elements, against the share of the way from the first atom to the second.

| Share | Te–Br, 2.50 Å | Er–Cl, 2.58 Å | Er–Br, 2.76 Å | Er–Er, 3.82 Å | K–Cl, 3.23 Å | K–Br, 3.36 Å | K–Te, 4.19 Å |
| --- | --- | --- | --- | --- | --- | --- | --- |
| 0.15 | 28.8 | 32 | 23.7 | 6.7 | 3.96 | 3.79 | 2.55 |
| 0.20 | 12.5 | 9.69 | 7.63 | 2.3 | 2.37 | 2.14 | 0.985 |
| 0.25 | 4.5 | 4.5 | 3.51 | 0.762 | 1.13 | 0.974 | 0.331 |
| 0.30 | 1.84 | 2.23 | 1.65 | 0.269 | 0.495 | 0.409 | 0.111 |
| 0.35 | 1.01 | 1.11 | 0.795 | 0.126 | 0.213 | 0.173 | 0.0447 |
| 0.40 | 0.723 | 0.603 | 0.443 | 0.0899 | 0.102 | 0.0859 | 0.0282 |
| 0.45 | 0.623 | 0.411 | 0.331 | 0.0808 | 0.0674 | 0.0641 | 0.0284 |
| 0.50 | 0.61 | 0.386 | 0.337 | 0.0793 | 0.0733 | 0.0774 | 0.0363 |
| 0.55 | 0.664 | 0.465 | 0.416 | 0.0804 | 0.111 | 0.121 | 0.0511 |
| 0.60 | 0.789 | 0.635 | 0.564 | 0.0892 | 0.192 | 0.206 | 0.0773 |
| 0.65 | 0.991 | 0.911 | 0.798 | 0.126 | 0.346 | 0.359 | 0.126 |
| 0.70 | 1.31 | 1.3 | 1.13 | 0.269 | 0.625 | 0.623 | 0.221 |
| 0.75 | 2.03 | 1.76 | 1.66 | 0.762 | 1.08 | 1.04 | 0.422 |
| 0.80 | 5.09 | 2.22 | 3.29 | 2.3 | 1.69 | 1.77 | 1.02 |
| 0.85 | 21.1 | 4.64 | 13.1 | 6.69 | 2.39 | 5 | 4.32 |

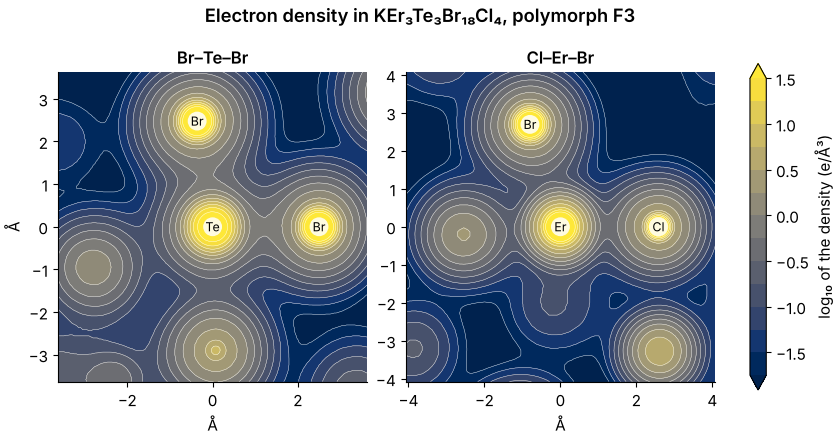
Ordering F3-361 (P1). The density of all electrons in planes through Br–Te–Br and Cl–Er–Br, with contours a quarter of a decade apart. Atoms within 0.35 Å of a plane are labelled.

The electron localisation function, ELF, is near 1 where electrons pair, 0.5 in a uniform gas, and near 0 between closed shells. It was found from the smooth valence orbitals on a grid of 72×80×84 points, so it is only qualitative near a nucleus, and means nothing inside the cores. These are its values along the same lines.

| Share | Te–Br | Er–Cl | Er–Br | Er–Er | K–Cl | K–Br | K–Te |
| --- | --- | --- | --- | --- | --- | --- | --- |
| 0.25 | 0.78 | 0.30 | 0.33 | 0.25 | 0.86 | 0.84 | 0.69 |
| 0.30 | 0.79 | 0.34 | 0.35 | 0.10 | 0.75 | 0.70 | 0.24 |
| 0.35 | 0.77 | 0.30 | 0.30 | 0.04 | 0.42 | 0.30 | 0.03 |
| 0.40 | 0.75 | 0.23 | 0.23 | 0.04 | 0.08 | 0.05 | 0.01 |
| 0.45 | 0.73 | 0.21 | 0.25 | 0.06 | 0.02 | 0.03 | 0.02 |
| 0.50 | 0.72 | 0.34 | 0.45 | 0.07 | 0.06 | 0.12 | 0.03 |
| 0.55 | 0.73 | 0.60 | 0.70 | 0.06 | 0.35 | 0.51 | 0.05 |
| 0.60 | 0.75 | 0.79 | 0.83 | 0.04 | 0.70 | 0.78 | 0.10 |
| 0.65 | 0.76 | 0.86 | 0.86 | 0.04 | 0.83 | 0.86 | 0.19 |
| 0.70 | 0.75 | 0.87 | 0.87 | 0.10 | 0.88 | 0.89 | 0.36 |
| 0.75 | 0.70 | 0.85 | 0.85 | 0.25 | 0.89 | 0.90 | 0.55 |

| Pair | Mean ELF where the density is least |
| --- | --- |
| Te–Br | 0.58 |
| Er–Cl | 0.23 |
| Er–Br | 0.25 |
| Er–Er | 0.07 |
| K–Cl | 0.02 |
| K–Br | 0.02 |
| K–Te | 0.01 |

Its maxima above 0.6 that lie over 0.45 Å from every nucleus mark bonding pairs, lone pairs, or the closed outer shell of an anion or a cation. One this close to a heavy atom can lie inside its core. In a void with almost no density the function is unreliable. Those over 0.5 Å beyond the nearest atom's covalent radius aren't listed. This is the highest beside each site.

| Nearest site | ELF | Fractional position | Distance (Å) | Next nearest | Its distance (Å) |
| --- | --- | --- | --- | --- | --- |
| Te6 | 0.95 | 0.458 0.950 0.071 | 0.76 | Cl8 | 2.29 |
| Te3 | 0.94 | 0.514 0.438 0.548 | 0.73 | Cl7 | 2.32 |
| Te4 | 0.93 | 0.972 0.050 0.690 | 0.70 | Br20 | 2.32 |
| Te1 | 0.93 | 0.958 0.550 0.202 | 0.68 | Br4 | 2.36 |
| Te5 | 0.93 | 0.931 0.788 0.702 | 0.66 | Br20 | 2.34 |
| Te2 | 0.92 | 0.931 0.300 0.214 | 0.69 | Br4 | 2.30 |
| Br29 | 0.92 | 0.292 0.275 0.595 | 0.87 | Te3 | 2.77 |
| Br16 | 0.92 | 0.375 0.012 0.869 | 0.81 | Te6 | 2.82 |
| Br31 | 0.92 | 0.556 0.750 0.929 | 0.83 | Te6 | 2.79 |
| Br13 | 0.92 | 0.292 0.775 0.119 | 0.84 | Te6 | 2.79 |
| Br5 | 0.92 | 0.903 0.175 0.893 | 0.84 | Te4 | 2.79 |
| Br32 | 0.92 | 0.403 0.512 0.345 | 0.82 | Te3 | 2.85 |
| Br21 | 0.92 | 0.917 0.675 0.405 | 0.80 | Te1 | 2.83 |
| Br17 | 0.92 | 0.722 0.075 0.750 | 0.85 | Te4 | 2.82 |
| Br15 | 0.92 | 0.583 0.212 0.500 | 0.83 | Te3 | 2.82 |
| Br7 | 0.92 | 0.875 0.638 0.940 | 0.84 | Te5 | 2.82 |
| Br23 | 0.92 | 0.861 0.050 0.369 | 0.85 | Te2 | 2.85 |
| Br34 | 0.92 | 0.708 0.600 0.262 | 0.85 | Te1 | 2.93 |
| Br11 | 0.92 | 0.153 0.162 0.250 | 0.82 | Te2 | 3.03 |
| Br27 | 0.91 | 0.153 0.738 0.810 | 0.84 | Te5 | 3.09 |
| Br26 | 0.91 | 0.000 0.225 0.524 | 0.81 | Te4 | 2.86 |
| Br35 | 0.91 | 0.736 0.375 0.143 | 0.81 | Te2 | 2.96 |
| Br25 | 0.91 | 0.889 0.150 0.083 | 0.84 | Te2 | 2.82 |
| Br18 | 0.91 | 0.736 0.875 0.655 | 0.80 | Te5 | 2.91 |
| Br22 | 0.91 | 0.833 0.912 0.881 | 0.80 | Te5 | 3.11 |
| Br10 | 0.91 | 0.972 0.738 0.036 | 0.82 | Te1 | 2.87 |
| Br9 | 0.91 | 0.917 0.650 0.571 | 0.85 | Te5 | 2.86 |
| Br14 | 0.91 | 0.306 0.562 0.667 | 0.82 | Br27 | 3.08 |
| Br6 | 0.91 | 0.819 0.412 0.381 | 0.88 | Te2 | 3.10 |
| Br4 | 0.91 | 0.972 0.438 0.036 | 0.81 | Br7 | 3.05 |
| Br33 | 0.91 | 0.694 0.062 0.964 | 0.83 | Te6 | 3.31 |
| Br2 | 0.91 | 0.458 0.550 0.048 | 0.87 | Er1 | 3.26 |
| Br20 | 0.91 | 0.986 0.938 0.524 | 0.83 | Br23 | 3.04 |
| Br8 | 0.91 | 0.167 0.475 0.881 | 0.82 | Br4 | 3.17 |
| Br12 | 0.91 | 0.181 0.512 0.298 | 0.84 | Te1 | 3.10 |
| Br24 | 0.91 | 0.181 0.988 0.369 | 0.85 | Br11 | 3.19 |
| Br28 | 0.91 | 0.194 0.025 0.786 | 0.85 | Te4 | 3.14 |
| Cl8 | 0.91 | 0.319 0.062 0.179 | 0.82 | Cl4 | 3.10 |
| Cl1 | 0.91 | 0.347 0.712 0.488 | 0.81 | Br14 | 3.06 |
| Br19 | 0.91 | 0.681 0.900 0.464 | 0.88 | Br18 | 3.16 |
| Br36 | 0.91 | 0.681 0.400 0.952 | 0.87 | Cl5 | 3.12 |
| Cl4 | 0.91 | 0.347 0.212 0.988 | 0.82 | Br16 | 3.08 |
| Br1 | 0.91 | 0.389 0.812 0.786 | 0.80 | Er3 | 3.29 |
| Br3 | 0.91 | 0.417 0.362 0.274 | 0.82 | Br32 | 2.84 |
| Cl3 | 0.91 | 0.444 0.050 0.536 | 0.75 | Er4 | 3.07 |
| Cl5 | 0.91 | 0.639 0.588 0.821 | 0.78 | Br7 | 3.01 |
| Cl2 | 0.91 | 0.639 0.100 0.321 | 0.75 | Br23 | 2.97 |
| Br30 | 0.90 | 0.486 0.225 0.738 | 0.82 | Br16 | 2.88 |
| Cl7 | 0.90 | 0.681 0.562 0.476 | 0.77 | Er3 | 3.05 |
| Cl6 | 0.90 | 0.500 0.750 0.238 | 0.73 | Br32 | 2.99 |
| K1 | 0.88 | 0.764 0.388 0.655 | 0.69 | Cl7 | 2.78 |
| K2 | 0.88 | 0.778 0.875 0.167 | 0.66 | Br33 | 3.05 |

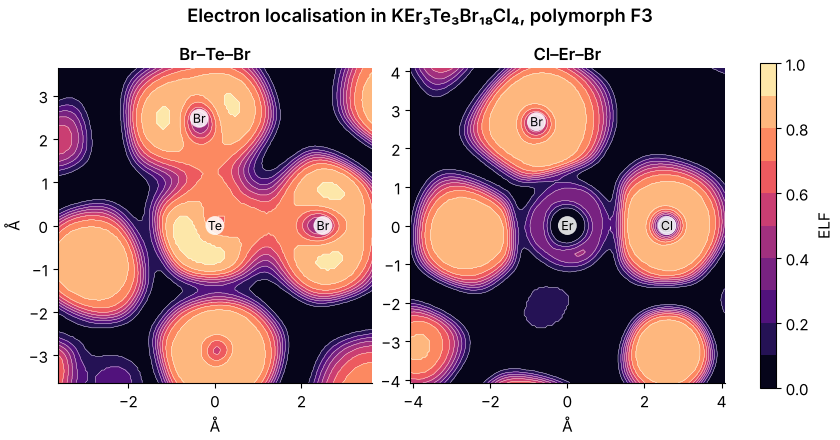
Ordering F3-361 (P1). The electron localisation function of the valence electrons in planes through Br–Te–Br and Cl–Er–Br. Atoms within 0.35 Å of a plane are labelled, and values inside their cores mean nothing. Any specks or ragged edges where the density is low are numerical noise.

VASP averages an electron's electrostatic energy in the smooth density over a small sphere round each nucleus. Between atoms of one element, a lower energy tends to bind the core electrons more tightly. It isn't a core level, which also feels exchange and correlation, and the true shape of the atom's own shells inside its sphere. So calculated core levels can split by more or less. These are VASP's values in eV, with the atoms in order of atomic number.

```
 average (electrostatic) potential at core
       1-153.1188       2-152.7165       3-152.5588       4-153.1608       5-152.6976
       6-152.5885       7-152.4594       8-152.8569       9 -85.4036      10 -85.3450
      11 -68.9007      12 -68.9882      13 -68.9303      14 -69.7954      15 -69.8494
      16 -69.4457      17 -69.8706      18 -68.8533      19 -69.6114      20 -69.5821
      21 -69.7112      22 -69.1801      23 -69.6286      24 -69.3305      25 -69.7224
      26 -69.6612      27 -69.5366      28 -69.3753      29 -68.8880      30 -69.7585
      31 -69.8486      32 -69.4638      33 -69.8891      34 -68.7951      35 -69.6734
      36 -69.6111      37 -69.6491      38 -69.1925      39 -69.7332      40 -69.1307
      41 -69.8521      42 -69.5637      43 -69.0420      44 -69.5151      45 -69.3952
      46 -68.9154      47-101.0674      48-101.1919      49-100.9782      50-101.0778
      51-101.1595      52-101.0024      53 -42.1727      54 -41.7781      55 -41.9691
      56 -42.1612      57 -41.8803      58 -42.0092
```

| Site | Energy at the core (eV) | Below the element's mean (eV) | Madelung potential of the Bader charges (V) | Of the nominal charges (V) |
| --- | --- | --- | --- | --- |
| K1 | -85.404 | +0.03 | -5.59 | -7.65 |
| K2 | -85.345 | -0.03 | -5.63 | -7.79 |
| Er1 | -42.173 | +0.18 | -12.06 | -18.51 |
| Er2 | -41.778 | -0.22 | -13.30 | -19.67 |
| Er3 | -41.969 | -0.03 | -13.15 | -19.67 |
| Er4 | -42.161 | +0.17 | -12.40 | -18.84 |
| Er5 | -41.880 | -0.11 | -12.50 | -19.26 |
| Er6 | -42.009 | +0.01 | -12.98 | -19.50 |
| Te1 | -101.067 | -0.01 | -9.59 | -25.34 |
| Te2 | -101.192 | +0.11 | -9.54 | -25.01 |
| Te3 | -100.978 | -0.10 | -9.79 | -26.13 |
| Te4 | -101.078 | 0.00 | -9.60 | -25.45 |
| Te5 | -101.159 | +0.08 | -9.65 | -25.17 |
| Te6 | -101.002 | -0.08 | -10.01 | -26.32 |
| Br1 | -68.901 | -0.54 | +6.06 | +8.22 |
| Br2 | -68.988 | -0.45 | +6.49 | +8.88 |
| Br3 | -68.930 | -0.51 | +6.15 | +8.55 |
| Br4 | -69.795 | +0.35 | +5.84 | +13.32 |
| Br5 | -69.849 | +0.41 | +2.67 | +8.09 |
| Br6 | -69.446 | 0.00 | +3.75 | +11.11 |
| Br7 | -69.871 | +0.43 | +2.07 | +7.87 |
| Br8 | -68.853 | -0.59 | +6.19 | +8.96 |
| Br9 | -69.611 | +0.17 | +3.35 | +8.79 |
| Br10 | -69.582 | +0.14 | +2.90 | +7.94 |
| Br11 | -69.711 | +0.27 | +4.89 | +11.18 |
| Br12 | -69.180 | -0.26 | +5.00 | +9.88 |
| Br13 | -69.629 | +0.19 | +1.98 | +7.64 |
| Br14 | -69.331 | -0.11 | +7.04 | +12.42 |
| Br15 | -69.722 | +0.28 | +1.96 | +7.93 |
| Br16 | -69.661 | +0.22 | +1.84 | +7.56 |
| Br17 | -69.537 | +0.10 | +2.78 | +8.15 |
| Br18 | -69.375 | -0.07 | +4.30 | +9.64 |
| Br19 | -68.888 | -0.55 | +6.44 | +8.61 |
| Br20 | -69.758 | +0.32 | +5.80 | +13.16 |
| Br21 | -69.849 | +0.41 | +2.73 | +8.36 |
| Br22 | -69.464 | +0.02 | +3.65 | +10.83 |
| Br23 | -69.889 | +0.45 | +2.11 | +8.03 |
| Br24 | -68.795 | -0.65 | +6.00 | +8.83 |
| Br25 | -69.673 | +0.23 | +3.32 | +8.76 |
| Br26 | -69.611 | +0.17 | +2.91 | +8.03 |
| Br27 | -69.649 | +0.21 | +4.86 | +11.00 |
| Br28 | -69.192 | -0.25 | +4.93 | +9.68 |
| Br29 | -69.733 | +0.29 | +1.90 | +7.71 |
| Br30 | -69.131 | -0.31 | +5.76 | +9.72 |
| Br31 | -69.852 | +0.41 | +1.85 | +7.64 |
| Br32 | -69.564 | +0.12 | +1.80 | +7.68 |
| Br33 | -69.042 | -0.40 | +6.18 | +10.51 |
| Br34 | -69.515 | +0.07 | +2.76 | +8.26 |
| Br35 | -69.395 | -0.05 | +4.41 | +9.82 |
| Br36 | -68.915 | -0.53 | +6.60 | +8.71 |
| Cl1 | -153.119 | +0.35 | +9.32 | +13.32 |
| Cl2 | -152.716 | -0.05 | +8.12 | +11.14 |
| Cl3 | -152.559 | -0.21 | +7.44 | +10.04 |
| Cl4 | -153.161 | +0.39 | +9.43 | +13.56 |
| Cl5 | -152.698 | -0.07 | +8.21 | +11.15 |
| Cl6 | -152.589 | -0.18 | +6.82 | +11.04 |
| Cl7 | -152.459 | -0.31 | +7.29 | +11.87 |
| Cl8 | -152.857 | +0.09 | +8.26 | +13.79 |

The Madelung potentials are Ewald sums over point charges at the other nuclei. A higher one binds electrons more tightly, but it leaves out the atom's own charge and the shapes of its neighbours, so it need not follow small shifts. Their energy, E = ½ Σ qV, is -3.17 eV per atom with the Bader charges and -12.09 with the nominal ones.

### Means over the orderings

The weights are scaled to add to one: 0.675 and 0.325. The spread is the weighted standard deviation.

| Element | Bader charge (e) | Spread between orderings (e) | Volume (Å³) |
| --- | --- | --- | --- |
| K | +0.871 | 0.003 | 23.08 |
| Er | +2.005 | 0.005 | 15.16 |
| Te | +1.422 | 0.005 | 20.46 |
| Br | -0.464 | 0.000 | 41.54 |
| Cl | -0.700 | 0.000 | 31.12 |

| Pair | Distance (Å) | Least density (e/Å³) | Orderings that have it |
| --- | --- | --- | --- |
| Te–Br | 2.682 | 0.457 | F3-1 (P1) and F3-361 (P1) |
| Er–Cl | 2.691 | 0.305 | F3-1 (P1) and F3-361 (P1) |
| Er–Br | 2.856 | 0.262 | F3-1 (P1) and F3-361 (P1) |
| K–Cl | 3.249 | 0.063 | F3-1 (P1) and F3-361 (P1) |
| K–Br | 3.461 | 0.052 | F3-1 (P1) and F3-361 (P1) |
| K–Te | 4.197 | 0.027 | F3-1 (P1) and F3-361 (P1) |
| Er–Er | 3.823 | 0.079 | F3-361 (P1) |

## Thermal expansion and heat capacity of polymorph F3

The phonons here are calculated in the learned interatomic potential that was used for the structure search.

A harmonic crystal doesn't expand. A real one does because its frequencies change with strain, so that straining it can lower the phonons' free energy at the cost of some elastic energy. Two routes are taken. The first expands to first order about the static structure, which gives every direction. The second finds the least of the free energy over several volumes, which also gives the bulk modulus against temperature, but it keeps the static shape of the cell at each volume. Neither includes the change of frequency that the phonons' own amplitudes bring.

Polymorph F3 is an ensemble of orderings, and the values are those of ordering F3-361 (P1, 58 atoms) alone. It stands for 32% of the weight at 300 K, which is its own and that of any other orderings that weren't calculated and are assigned to it. It is periodic, so disorder among the sites isn't included.

### Ordering F3-361

The ordering (P1, 58 atoms) was taken from DFT and relaxed again in the learned potential, since phonons need a structure at rest in the forces that are used. Its volume went from 35.191 to 35.049 Å³ per atom, a change of −0.4%, and the furthest that an atom moved within the cell was 0.290 Å. The conventional cell is then a = 11.892, b = 12.703 and c = 13.844 Å, with α = 78.8°, β = 82.5° and γ = 86.9°.

The force constants come from moving each of the 58 atoms of the primitive cell by ±0.02 Å along three axes, in a supercell of 232 atoms whose shortest repeat is 20.0 Å. On a mesh of 8×6×6 wave vectors, which avoids Γ, the frequencies reach 8.07 THz and average 3.41 THz. As interpolated, the lowest is imaginary, at 0.20i THz, and the 0.12% of the modes that are imaginary or under 0.1 THz are left out of every sum.

The softest interpolated modes were calculated again in supercells that hold their wave vectors, which are given in the conventional cell's reciprocal axes.

| q | Atoms in the supercell | Lowest mode as interpolated (THz) | Calculated directly (THz) |
| --- | --- | --- | --- |
| (−1/7, 1/7, 2/7) | 406 | 0.22i | 0.22 |
| (1/2, 0, 0) | 116 | 0.09i | 0.23 |
| (1/8, −1/8, −1/4) | 464 | 0.22i | 0.20 |

The mesh's modes are spread as follows, per atom of the crystal. Each mode is divided among the elements by their shares of its kinetic energy.

| Frequency (THz) | All | Cl | Br | K | Te | Er |
| --- | --- | --- | --- | --- | --- | --- |
| 0.00 to 0.27 | 0.0142 | 0.0006 | 0.0091 | 0.0002 | 0.0023 | 0.0020 |
| 0.27 to 0.54 | 0.0903 | 0.0026 | 0.0654 | 0.0014 | 0.0120 | 0.0089 |
| 0.54 to 0.81 | 0.1456 | 0.0044 | 0.1120 | 0.0016 | 0.0147 | 0.0130 |
| 0.81 to 1.08 | 0.1489 | 0.0046 | 0.1166 | 0.0030 | 0.0122 | 0.0126 |
| 1.08 to 1.35 | 0.1528 | 0.0050 | 0.1170 | 0.0046 | 0.0134 | 0.0127 |
| 1.35 to 1.61 | 0.1571 | 0.0049 | 0.1180 | 0.0044 | 0.0166 | 0.0131 |
| 1.61 to 1.88 | 0.1594 | 0.0070 | 0.1068 | 0.0106 | 0.0122 | 0.0226 |
| 1.88 to 2.15 | 0.1479 | 0.0054 | 0.1004 | 0.0121 | 0.0072 | 0.0227 |
| 2.15 to 2.42 | 0.1418 | 0.0075 | 0.0895 | 0.0097 | 0.0041 | 0.0309 |
| 2.42 to 2.69 | 0.2098 | 0.0086 | 0.1573 | 0.0107 | 0.0153 | 0.0178 |
| 2.69 to 2.96 | 0.1450 | 0.0150 | 0.0880 | 0.0177 | 0.0098 | 0.0145 |
| 2.96 to 3.23 | 0.1195 | 0.0091 | 0.0780 | 0.0086 | 0.0134 | 0.0103 |
| 3.23 to 3.50 | 0.1266 | 0.0131 | 0.0828 | 0.0061 | 0.0141 | 0.0104 |
| 3.50 to 3.77 | 0.1224 | 0.0167 | 0.0757 | 0.0057 | 0.0107 | 0.0134 |
| 3.77 to 4.04 | 0.0829 | 0.0104 | 0.0548 | 0.0024 | 0.0048 | 0.0104 |
| 4.04 to 4.31 | 0.0935 | 0.0160 | 0.0602 | 0.0018 | 0.0046 | 0.0109 |
| 4.31 to 4.57 | 0.1303 | 0.0224 | 0.0867 | 0.0011 | 0.0084 | 0.0118 |
| 4.57 to 4.84 | 0.0758 | 0.0110 | 0.0493 | 0.0006 | 0.0033 | 0.0117 |
| 4.84 to 5.11 | 0.0797 | 0.0148 | 0.0492 | 0.0001 | 0.0022 | 0.0133 |
| 5.11 to 5.38 | 0.0506 | 0.0038 | 0.0365 | 0.0001 | 0.0012 | 0.0090 |
| 5.38 to 5.65 | 0.0352 | 0.0155 | 0.0117 | 0.0000 | 0.0015 | 0.0064 |
| 5.65 to 5.92 | 0.0596 | 0.0279 | 0.0175 | 0.0000 | 0.0079 | 0.0063 |
| 5.92 to 6.19 | 0.0740 | 0.0246 | 0.0304 | 0.0002 | 0.0141 | 0.0046 |
| 6.19 to 6.46 | 0.0036 | 0.0016 | 0.0011 | 0.0000 | 0.0006 | 0.0004 |
| 6.46 to 6.73 | 0.0642 | 0.0357 | 0.0142 | 0.0001 | 0.0084 | 0.0059 |
| 6.73 to 7.00 | 0.0952 | 0.0190 | 0.0422 | 0.0002 | 0.0305 | 0.0034 |
| 7.00 to 7.27 | 0.0526 | 0.0251 | 0.0146 | 0.0001 | 0.0105 | 0.0023 |
| 7.27 to 7.54 | 0.0984 | 0.0306 | 0.0383 | 0.0001 | 0.0265 | 0.0030 |
| 7.54 to 7.80 | 0.0619 | 0.0209 | 0.0229 | 0.0000 | 0.0161 | 0.0020 |
| 7.80 to 8.07 | 0.0588 | 0.0298 | 0.0143 | 0.0000 | 0.0112 | 0.0034 |

#### Heat capacity and entropy

With x = hν/kT, a mode adds k·x²eˣ/(eˣ − 1)² to the heat capacity, k[x/(eˣ − 1) − ln(1 − e⁻ˣ)] to the entropy, and hν/2 + kT ln(1 − e⁻ˣ) to the free energy. These are averaged over the mesh, and given per atom. The mean square frequency is 16.15 THz², which corresponds to a Debye temperature of (h/k)·√(5⟨ν²⟩/3) = 249 K.

| T (K) | Free energy (meV) | Energy (meV) | Entropy (k) | Cv (k) | Cv (J/(g K)) |
| --- | --- | --- | --- | --- | --- |
| 0 | 21.14 | 21.14 | 0.0000 | 0.0000 | 0.0000 |
| 30 | 20.50 | 22.19 | 0.6544 | 0.9413 | 0.0906 |
| 40 | 19.80 | 23.15 | 0.9704 | 1.2627 | 0.1216 |
| 50 | 18.83 | 24.35 | 1.2822 | 1.5341 | 0.1477 |
| 75 | 15.27 | 28.23 | 2.0056 | 2.0281 | 0.1953 |
| 100 | 10.26 | 32.96 | 2.6343 | 2.3332 | 0.2247 |
| 125 | 3.98 | 38.21 | 3.1770 | 2.5235 | 0.2430 |
| 150 | −3.38 | 43.78 | 3.6487 | 2.6461 | 0.2548 |
| 200 | −20.85 | 55.52 | 4.4314 | 2.7852 | 0.2682 |
| 250 | −41.35 | 67.69 | 5.0613 | 2.8566 | 0.2751 |
| 300 | −64.32 | 80.09 | 5.5861 | 2.8974 | 0.2790 |
| 350 | −89.38 | 92.64 | 6.0348 | 2.9228 | 0.2815 |
| 400 | −116.24 | 105.27 | 6.4262 | 2.9396 | 0.2831 |
| 450 | −144.69 | 117.96 | 6.7732 | 2.9513 | 0.2842 |
| 500 | −174.56 | 130.69 | 7.0846 | 2.9597 | 0.2850 |
| 600 | −238.01 | 156.25 | 7.6253 | 2.9707 | 0.2861 |
| 700 | −305.74 | 181.88 | 8.0837 | 2.9775 | 0.2867 |
| 800 | −377.15 | 207.56 | 8.4816 | 2.9818 | 0.2872 |
| 900 | −451.79 | 233.27 | 8.8330 | 2.9849 | 0.2875 |
| 1000 | −529.28 | 259.00 | 9.1476 | 2.9870 | 0.2877 |

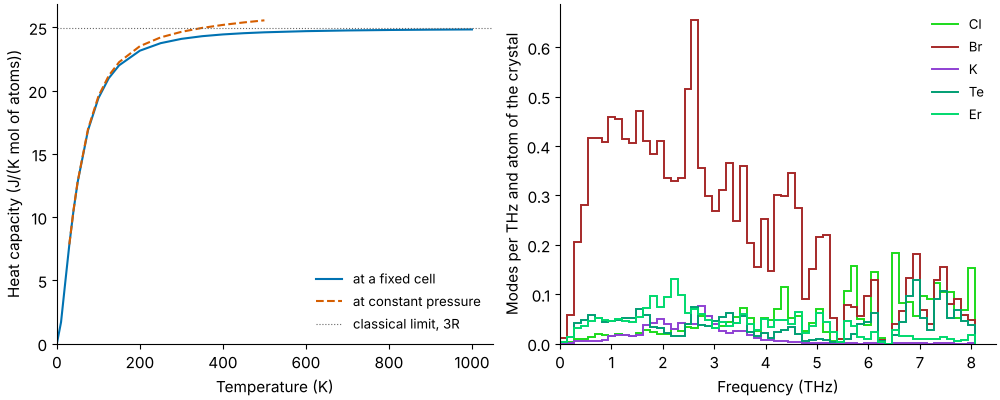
The lattice's heat capacity in ordering F3-361 (left), and the density of the phonons from which it comes, divided among the elements by their shares of each mode's kinetic energy (right). The curve at constant pressure ends before the strain from warming passes 1.7% in the mean or 3% in one direction.

#### Stiffness

The cell was strained by ±0.6% in each of the six Voigt directions, with shears as engineering strains, and its atoms were relaxed each time. x, y and z are the Cartesian axes in which the conventional cell's unit vectors are a = (1.000, 0.000, 0.025), b = (0.055, 0.998, 0.011), c = (0.107, 0.178, 0.978). Stresses are in GPa, and positive in tension.

| Strain | xx | yy | zz | yz | xz | xy | Energy (meV/atom) | Largest shift (Å) |
| --- | --- | --- | --- | --- | --- | --- | --- | --- |
| +xx | 0.115 | 0.042 | 0.034 | −0.006 | −0.015 | −0.013 | 0.076 | 0.050 |
| −xx | −0.123 | −0.043 | −0.037 | 0.006 | 0.016 | 0.013 | 0.080 | 0.047 |
| +yy | 0.041 | 0.101 | 0.051 | −0.028 | −0.002 | −0.014 | 0.068 | 0.030 |
| −yy | −0.044 | −0.105 | −0.056 | 0.028 | 0.002 | 0.013 | 0.071 | 0.030 |
| +zz | 0.034 | 0.052 | 0.115 | −0.031 | 0.006 | −0.007 | 0.076 | 0.041 |
| −zz | −0.037 | −0.056 | −0.118 | 0.032 | −0.006 | 0.007 | 0.079 | 0.042 |
| +yz | −0.006 | −0.029 | −0.032 | 0.038 | −0.009 | −0.004 | 0.027 | 0.031 |
| −yz | 0.005 | 0.028 | 0.030 | −0.038 | 0.009 | 0.003 | 0.027 | 0.030 |
| +xz | −0.016 | −0.002 | 0.006 | −0.009 | 0.021 | −0.001 | 0.015 | 0.027 |
| −xz | 0.015 | 0.001 | −0.006 | 0.009 | −0.021 | 0.000 | 0.015 | 0.027 |
| +xy | −0.014 | −0.015 | −0.007 | −0.004 | 0.000 | 0.035 | 0.025 | 0.023 |
| −xy | 0.012 | 0.013 | 0.007 | 0.004 | 0.001 | −0.035 | 0.025 | 0.023 |

Each column of the stiffness is the difference between two such stresses over 0.012. So C₁₁ = (0.115 − (−0.123))/0.012 = 19.8 GPa. Making the matrix symmetric and giving it the relaxed structure's symmetry changes no entry by more than 0.1 GPa.

| C (GPa) | xx | yy | zz | yz | xz | xy |
| --- | --- | --- | --- | --- | --- | --- |
| xx | 19.8 | 7.1 | 5.9 | −0.9 | −2.6 | −2.1 |
| yy | 7.1 | 17.2 | 8.9 | −4.7 | −0.3 | −2.3 |
| zz | 5.9 | 8.9 | 19.4 | −5.2 | 1.0 | −1.2 |
| yz | −0.9 | −4.7 | −5.2 | 6.3 | −1.5 | −0.6 |
| xz | −2.6 | −0.3 | 1.0 | −1.5 | 3.4 | −0.1 |
| xy | −2.1 | −2.3 | −1.2 | −0.6 | −0.1 | 5.8 |

Its least eigenvalue is 2.0 GPa, so it resists every strain. Its inverse is the compliance S, and one over the sum of S's upper left nine entries is the static bulk modulus under even pressure, 7.3 GPa.

#### Grüneisen parameters

The force constants were calculated again in each of the twelve strained cells. A mode with eigenvector e and angular frequency ω then has γᵢ = −⟨e|∂D/∂εᵢ|e⟩/(2ω²) = −∂ln ω/∂εᵢ, where D is the dynamical matrix, and its volume parameter is the mean of γ along x, y and z. The optical modes at Γ are these. Modes within 0.005 THz share their mean. No separate long-range electric term is added to the phonons, so the splitting of longitudinal from transverse optical modes is missing at Γ and rough near it.

| Mode | THz | Mostly | γ xx | γ yy | γ zz | γ volume |
| --- | --- | --- | --- | --- | --- | --- |
| 4 | 0.35 | Br 73% | 1.18 | −4.93 | 2.95 | −0.27 |
| 5 | 0.39 | Br 72% | 2.94 | −1.73 | 2.88 | 1.36 |
| 6 | 0.46 | Br 82% | 1.75 | 0.82 | 0.24 | 0.94 |
| 7 | 0.49 | Br 82% | −0.83 | −0.41 | 1.35 | 0.04 |
| 8 | 0.54 | Br 83% | 2.41 | −4.30 | 1.00 | −0.30 |
| 9 | 0.60 | Br 80% | 3.25 | 1.14 | 0.91 | 1.76 |
| 10 | 0.63 | Br 84% | 3.08 | 3.16 | 3.27 | 3.17 |
| 11 | 0.65 | Br 84% | 2.08 | 2.29 | 5.92 | 3.43 |
| 12 | 0.67 | Br 77% | 0.64 | 1.38 | 2.28 | 1.43 |
| 13 | 0.73 | Br 86% | 1.45 | 2.01 | 0.72 | 1.40 |
| 14 | 0.77 | Br 67% | 1.66 | 1.58 | 2.79 | 2.01 |
| 15 | 0.80 | Br 74% | 1.36 | 1.10 | 2.30 | 1.59 |
| 16 | 0.83 | Br 79% | 2.00 | 1.77 | 2.02 | 1.93 |
| 17 | 0.84 | Br 77% | 2.29 | 1.46 | 1.15 | 1.63 |
| 18 | 0.86 | Br 81% | 4.66 | 0.08 | −0.28 | 1.49 |
| 19 | 0.92 | Br 70% | 1.43 | 0.70 | 0.96 | 1.03 |
| 20 | 0.95 | Br 82% | 1.43 | 3.12 | 0.76 | 1.77 |
| 21 | 0.98 | Br 80% | 1.55 | 1.73 | 2.14 | 1.80 |
| 22 | 1.03 | Br 74% | 0.70 | 1.02 | 0.58 | 0.77 |
| 23 | 1.06 | Br 81% | 1.86 | 1.16 | 1.82 | 1.61 |
| 24 | 1.10 | Br 84% | 0.29 | 2.41 | 2.16 | 1.62 |
| 25 | 1.12 | Br 81% | 2.23 | 0.13 | 1.04 | 1.14 |
| 26 | 1.15 | Br 79% | 1.89 | 1.71 | 2.46 | 2.02 |
| 27 | 1.19 | Br 75% | 0.40 | 1.63 | 0.95 | 0.99 |
| 28 | 1.21 | Br 71% | 1.36 | 0.20 | 1.43 | 1.00 |
| 29 | 1.22 | Br 74% | 1.04 | 0.30 | 1.74 | 1.02 |
| 30 | 1.26 | Br 67% | 1.23 | 2.25 | 1.86 | 1.78 |
| 31 | 1.28 | Br 88% | 0.85 | 1.97 | 2.55 | 1.79 |
| 32 | 1.33 | Br 76% | 0.57 | 1.11 | 1.02 | 0.90 |
| 33 | 1.36 | Br 78% | 1.09 | 0.73 | 0.92 | 0.91 |
| 34 | 1.40 | Br 83% | 1.25 | 1.07 | 0.89 | 1.07 |
| 35 | 1.45 | Br 85% | 1.16 | 1.37 | 2.13 | 1.55 |
| 36 | 1.46 | Br 72% | 0.65 | 0.63 | 1.45 | 0.91 |
| 37 | 1.49 | Br 60% | 1.07 | 0.49 | 0.90 | 0.82 |
| 38 | 1.51 | Br 84% | 0.27 | 0.42 | 0.76 | 0.48 |
| 39 | 1.52 | Br 77% | 1.30 | 0.88 | 1.00 | 1.06 |
| 40 | 1.54 | Br 77% | 0.97 | 0.81 | 1.16 | 0.98 |
| 41 | 1.59 | Br 73% | 1.51 | 1.21 | 1.27 | 1.33 |
| 42 | 1.62 | Br 79% | 0.44 | 0.57 | 0.46 | 0.49 |
| 43 | 1.64 | Br 68% | 0.86 | 1.17 | 0.83 | 0.96 |
| 44 | 1.67 | Br 71% | 0.94 | 0.38 | 0.60 | 0.64 |
| 45 | 1.68 | Br 70% | 0.23 | 0.64 | 0.48 | 0.45 |
| 46 | 1.70 | Br 70% | 1.18 | 0.45 | 0.73 | 0.79 |
| 47 | 1.74 | Br 65% | 1.30 | 1.40 | 2.43 | 1.71 |
| 48 | 1.77 | Br 60% | 0.43 | 0.67 | 1.14 | 0.75 |
| 49 | 1.84 | Br 70% | 1.20 | 1.30 | 1.38 | 1.29 |
| 50 | 1.88 | Br 74% | 0.68 | 0.90 | 0.60 | 0.73 |
| 51 | 1.91 | Br 63% | 0.60 | 0.52 | 0.99 | 0.70 |
| 52 | 1.92 | Br 61% | 1.05 | 0.85 | 1.42 | 1.11 |
| 53 | 1.95 | Br 73% | 0.76 | 1.22 | 1.25 | 1.08 |
| 54 | 1.98 | Br 74% | 0.74 | 1.12 | 0.85 | 0.90 |
| 55 | 2.00 | Br 63% | 0.54 | 1.04 | 1.50 | 1.03 |
| 56 | 2.03 | Br 63% | 0.66 | 0.66 | 0.59 | 0.64 |
| 57 | 2.08 | Br 66% | 0.56 | 0.62 | 0.73 | 0.64 |
| 58 | 2.10 | Br 60% | 0.85 | 1.62 | 1.34 | 1.27 |
| 59 | 2.12 | Br 74% | 0.13 | 0.35 | 0.98 | 0.49 |
| 60 | 2.17 | Br 58% | 0.32 | 0.68 | 1.01 | 0.67 |
| 61 | 2.19 | Br 58% | 0.53 | 1.25 | 1.10 | 0.96 |
| 62 | 2.23 | Br 55% | 0.72 | 0.97 | 1.05 | 0.92 |
| 63 | 2.24 | Br 62% | 0.72 | 0.97 | 1.05 | 0.92 |
| 64 | 2.27 | Br 65% | 0.83 | 1.01 | 1.09 | 0.98 |
| 65 | 2.32 | Br 74% | 0.60 | 0.54 | 0.70 | 0.62 |
| 66 | 2.37 | Br 66% | 0.52 | 0.87 | 0.83 | 0.74 |
| 67 | 2.41 | Br 59% | 0.41 | 1.15 | 0.92 | 0.83 |
| 68 | 2.42 | Br 64% | 0.76 | 0.86 | 0.90 | 0.84 |
| 69 | 2.47 | Br 57% | 1.14 | 0.93 | 1.32 | 1.13 |
| 70 | 2.50 | Br 76% | 0.64 | 0.98 | 0.44 | 0.69 |
| 71 | 2.53 | Br 76% | 0.44 | 0.61 | 0.73 | 0.59 |
| 72 | 2.54 | Br 83% | 0.81 | 0.76 | 0.46 | 0.68 |
| 73 | 2.55 | Br 84% | 0.81 | 0.72 | 0.83 | 0.79 |
| 74 | 2.57 | Br 78% | 0.76 | 0.81 | 0.65 | 0.74 |
| 75 | 2.58 | Br 75% | 0.62 | 0.56 | 0.73 | 0.64 |
| 76 | 2.60 | Br 76% | 0.87 | 0.86 | 0.55 | 0.76 |
| 77 | 2.61 | Br 79% | 0.59 | 0.60 | 1.03 | 0.74 |
| 78 | 2.65 | Br 70% | 1.17 | 0.39 | 0.50 | 0.69 |
| 79 | 2.67 | Br 72% | 0.69 | 0.54 | 1.03 | 0.75 |
| 80 | 2.71 | Br 48% | 0.92 | 0.82 | 0.91 | 0.88 |
| 81 | 2.72 | Br 66% | 0.92 | 0.82 | 0.91 | 0.88 |
| 82 | 2.73 | Br 64% | 1.20 | 0.89 | 0.77 | 0.95 |
| 83 | 2.76 | Br 50% | 1.00 | 1.36 | 1.20 | 1.19 |
| 84 | 2.79 | Br 71% | 1.42 | 0.80 | 0.69 | 0.97 |
| 85 | 2.83 | Br 59% | 1.32 | 1.67 | 1.57 | 1.52 |
| 86 | 2.88 | Br 66% | 0.98 | 0.93 | 0.33 | 0.75 |
| 87 | 2.92 | Br 51% | 0.53 | 0.48 | 0.72 | 0.58 |
| 88 | 2.94 | Br 71% | 0.39 | 0.45 | 0.57 | 0.47 |
| 89 | 2.99 | Br 67% | 0.67 | 0.80 | 0.54 | 0.67 |
| 90 | 3.00 | Br 50% | 0.67 | 0.80 | 0.54 | 0.67 |
| 91 | 3.01 | Br 70% | 1.15 | 0.87 | 0.75 | 0.92 |
| 92 | 3.08 | Br 62% | 0.90 | 0.89 | 0.36 | 0.72 |
| 93 | 3.10 | Br 74% | 0.52 | 0.86 | 0.64 | 0.67 |
| 94 | 3.18 | Br 50% | 0.87 | 1.05 | 0.30 | 0.74 |
| 95 | 3.21 | Br 67% | 0.37 | 0.41 | 0.20 | 0.33 |
| 96 | 3.26 | Br 65% | 0.69 | 0.89 | 0.79 | 0.79 |
| 97 | 3.28 | Br 77% | 0.61 | 0.59 | 0.40 | 0.54 |
| 98 | 3.29 | Br 80% | 0.89 | 0.80 | 0.68 | 0.79 |
| 99 | 3.33 | Br 61% | 0.29 | 0.59 | 0.50 | 0.46 |
| 100 | 3.37 | Br 60% | 0.68 | 0.96 | 0.55 | 0.73 |
| 101 | 3.40 | Br 52% | 0.56 | 0.50 | 0.26 | 0.44 |
| 102 | 3.43 | Br 65% | 0.94 | 0.72 | 0.44 | 0.70 |
| 103 | 3.47 | Br 71% | 0.47 | 0.75 | 1.12 | 0.78 |
| 104 | 3.50 | Br 62% | 0.28 | 0.66 | 0.60 | 0.51 |
| 105 | 3.55 | Br 61% | 0.63 | 0.46 | 0.62 | 0.57 |
| 106 | 3.57 | Br 66% | 0.40 | 0.73 | 0.74 | 0.62 |
| 107 | 3.62 | Br 64% | 0.80 | 0.82 | 0.51 | 0.71 |
| 108 | 3.65 | Br 59% | 0.45 | 0.40 | 0.33 | 0.39 |
| 109 | 3.65 | Br 65% | 0.88 | 0.77 | 0.46 | 0.70 |
| 110 | 3.77 | Br 52% | 0.91 | 1.22 | 0.30 | 0.81 |
| 111 | 3.88 | Br 64% | 0.80 | 0.52 | 0.71 | 0.67 |
| 112 | 3.93 | Br 55% | 0.56 | 0.72 | 0.78 | 0.69 |
| 113 | 3.98 | Br 81% | 0.67 | 0.44 | 0.66 | 0.59 |
| 114 | 4.01 | Br 51% | 0.98 | 0.85 | 0.54 | 0.79 |
| 115 | 4.07 | Br 73% | 0.82 | 0.86 | 0.78 | 0.82 |
| 116 | 4.17 | Br 72% | 0.90 | 0.96 | 1.11 | 0.99 |
| 117 | 4.20 | Br 54% | 0.72 | 1.08 | 0.63 | 0.81 |
| 118 | 4.23 | Br 64% | 0.51 | 0.71 | 0.58 | 0.60 |
| 119 | 4.27 | Br 71% | 0.51 | 0.76 | 0.79 | 0.69 |
| 120 | 4.32 | Br 67% | 0.78 | 0.79 | 0.60 | 0.72 |
| 121 | 4.33 | Br 61% | 0.58 | 0.56 | 0.56 | 0.57 |
| 122 | 4.36 | Br 60% | 0.53 | 0.62 | 0.48 | 0.54 |
| 123 | 4.42 | Br 58% | 0.56 | 0.91 | 0.67 | 0.72 |
| 124 | 4.44 | Br 61% | 0.37 | 0.64 | 0.63 | 0.55 |
| 125 | 4.48 | Br 75% | 0.43 | 0.69 | 0.67 | 0.60 |
| 126 | 4.51 | Br 71% | 0.51 | 0.42 | 0.34 | 0.42 |
| 127 | 4.52 | Br 76% | 0.67 | 0.41 | 0.32 | 0.47 |
| 128 | 4.59 | Br 73% | 0.64 | 0.38 | 0.34 | 0.45 |
| 129 | 4.62 | Br 73% | 0.58 | 0.54 | 0.56 | 0.56 |
| 130 | 4.66 | Br 50% | 0.37 | 0.79 | 1.34 | 0.84 |
| 131 | 4.71 | Br 63% | 0.51 | 0.67 | 0.75 | 0.64 |
| 132 | 4.86 | Br 71% | 0.48 | 0.69 | 0.37 | 0.52 |
| 133 | 4.91 | Br 60% | 0.29 | 0.67 | 0.39 | 0.45 |
| 134 | 4.97 | Br 63% | 0.43 | 0.16 | 0.47 | 0.35 |
| 135 | 5.04 | Br 61% | 0.44 | 0.24 | 0.56 | 0.41 |
| 136 | 5.07 | Br 61% | 0.45 | 0.36 | 0.42 | 0.41 |
| 137 | 5.12 | Br 87% | 1.13 | 0.30 | 0.35 | 0.59 |
| 138 | 5.14 | Br 71% | 0.92 | 0.52 | 0.34 | 0.59 |
| 139 | 5.28 | Br 54% | 0.49 | 0.82 | 0.11 | 0.47 |
| 140 | 5.49 | Br 41% | 0.65 | 0.42 | 0.46 | 0.51 |
| 141 | 5.58 | Cl 59% | 0.16 | 0.66 | 0.98 | 0.60 |
| 142 | 5.63 | Cl 40% | 0.33 | 0.44 | −0.08 | 0.23 |
| 143 | 5.70 | Cl 71% | 0.63 | 0.70 | 0.27 | 0.53 |
| 144 | 5.75 | Br 41% | 1.52 | 0.35 | 0.08 | 0.65 |
| 145 | 5.90 | Cl 44% | 0.63 | 0.61 | −0.03 | 0.40 |
| 146 | 5.97 | Br 73% | −0.15 | 0.24 | 0.40 | 0.16 |
| 147 | 6.05 | Br 64% | 0.11 | 0.08 | 0.14 | 0.11 |
| 148 | 6.09 | Cl 71% | 0.21 | 0.65 | 0.73 | 0.53 |
| 149 | 6.17 | Cl 59% | 0.40 | 0.15 | 0.48 | 0.35 |
| 150 | 6.52 | Cl 65% | 0.15 | 0.53 | 0.79 | 0.49 |
| 151 | 6.57 | Cl 70% | 0.15 | 0.73 | 0.90 | 0.60 |
| 152 | 6.60 | Cl 58% | 0.30 | 0.47 | 0.33 | 0.37 |
| 153 | 6.65 | Br 47% | 0.06 | 0.16 | 0.02 | 0.08 |
| 154 | 6.76 | Cl 41% | 0.51 | 0.30 | 0.19 | 0.33 |
| 155 | 6.78 | Br 35% | 0.25 | 0.24 | 0.19 | 0.23 |
| 156 | 6.85 | Br 49% | 0.21 | 0.12 | 0.01 | 0.11 |
| 157 | 6.89 | Br 53% | 0.27 | 0.07 | 0.17 | 0.17 |
| 158 | 6.92 | Br 55% | 0.12 | 0.04 | 0.10 | 0.09 |
| 159 | 7.07 | Br 38% | 0.04 | 0.48 | 0.53 | 0.35 |
| 160 | 7.10 | Cl 71% | 0.50 | 0.63 | 0.31 | 0.48 |
| 161 | 7.16 | Cl 56% | 0.11 | 0.67 | 0.90 | 0.56 |
| 162 | 7.24 | Br 49% | 0.10 | 0.05 | 0.17 | 0.10 |
| 163 | 7.32 | Br 41% | 0.11 | 0.27 | 0.14 | 0.18 |
| 164 | 7.34 | Cl 59% | 0.15 | 0.47 | 0.70 | 0.44 |
| 165 | 7.42 | Cl 38% | 0.10 | 0.37 | 0.50 | 0.32 |
| 166 | 7.45 | Br 57% | 0.04 | 0.20 | 0.11 | 0.12 |
| 167 | 7.48 | Br 38% | 0.12 | 0.22 | 0.19 | 0.18 |
| 168 | 7.62 | Br 38% | 0.11 | 0.46 | 0.54 | 0.37 |
| 169 | 7.65 | Cl 44% | 0.06 | 0.50 | 0.73 | 0.43 |
| 170 | 7.71 | Cl 47% | 0.11 | 0.48 | 0.41 | 0.33 |
| 171 | 7.77 | Br 47% | 0.03 | 0.20 | 0.04 | 0.09 |
| 172 | 7.84 | Cl 41% | 0.03 | 0.33 | 0.48 | 0.28 |
| 173 | 7.98 | Cl 41% | 0.11 | 0.36 | 0.46 | 0.31 |
| 174 | 8.05 | Cl 77% | 0.24 | 0.73 | 0.72 | 0.56 |

Over the whole mesh, with the branches numbered by frequency at each wave vector:

| Branch | Range (THz) | Mean γ | Its standard deviation | Heat capacity at 300 K (k) | Mostly |
| --- | --- | --- | --- | --- | --- |
| 1 | 0.20i to 0.34 | −1.00 | 1.79 | 0.799 | Br 65% |
| 2 | 0.07 to 0.40 | 0.83 | 1.38 | 0.986 | Br 69% |
| 3 | 0.15 to 0.43 | 1.13 | 1.02 | 1.000 | Br 70% |
| 4 | 0.32 to 0.48 | 1.25 | 1.01 | 1.000 | Br 72% |
| 5 | 0.38 to 0.51 | 1.32 | 0.72 | 1.000 | Br 73% |
| 6 | 0.45 to 0.56 | 1.63 | 0.68 | 0.999 | Br 76% |
| 7 | 0.49 to 0.60 | 1.68 | 0.82 | 0.999 | Br 75% |
| 8 | 0.54 to 0.63 | 1.62 | 0.71 | 0.999 | Br 78% |
| 9 | 0.57 to 0.66 | 2.01 | 0.60 | 0.999 | Br 78% |
| 10 | 0.60 to 0.68 | 2.15 | 0.59 | 0.999 | Br 78% |
| 11 | 0.65 to 0.72 | 2.23 | 0.58 | 0.999 | Br 77% |
| 12 | 0.67 to 0.74 | 2.03 | 0.46 | 0.999 | Br 77% |
| 13 | 0.70 to 0.78 | 1.85 | 0.47 | 0.999 | Br 77% |
| 14 | 0.73 to 0.82 | 1.98 | 0.48 | 0.999 | Br 76% |
| 15 | 0.76 to 0.86 | 2.04 | 0.46 | 0.999 | Br 76% |
| 16 | 0.79 to 0.86 | 1.92 | 0.36 | 0.999 | Br 76% |
| 17 | 0.82 to 0.90 | 1.86 | 0.39 | 0.998 | Br 78% |
| 18 | 0.86 to 0.93 | 1.61 | 0.43 | 0.998 | Br 79% |
| 19 | 0.89 to 0.97 | 1.61 | 0.40 | 0.998 | Br 78% |
| 20 | 0.95 to 0.99 | 1.67 | 0.49 | 0.998 | Br 80% |
| 21 | 0.97 to 1.03 | 1.49 | 0.53 | 0.998 | Br 79% |
| 22 | 1.00 to 1.06 | 1.39 | 0.39 | 0.998 | Br 79% |
| 23 | 1.02 to 1.09 | 1.39 | 0.30 | 0.998 | Br 78% |
| 24 | 1.06 to 1.12 | 1.35 | 0.26 | 0.998 | Br 78% |
| 25 | 1.09 to 1.13 | 1.34 | 0.28 | 0.997 | Br 78% |
| 26 | 1.11 to 1.19 | 1.33 | 0.29 | 0.997 | Br 75% |
| 27 | 1.13 to 1.22 | 1.28 | 0.30 | 0.997 | Br 76% |
| 28 | 1.17 to 1.23 | 1.43 | 0.33 | 0.997 | Br 79% |
| 29 | 1.19 to 1.26 | 1.36 | 0.24 | 0.997 | Br 76% |
| 30 | 1.21 to 1.29 | 1.33 | 0.31 | 0.997 | Br 76% |
| 31 | 1.26 to 1.33 | 1.16 | 0.29 | 0.996 | Br 77% |
| 32 | 1.28 to 1.36 | 1.09 | 0.22 | 0.996 | Br 74% |
| 33 | 1.32 to 1.41 | 1.10 | 0.21 | 0.996 | Br 76% |
| 34 | 1.34 to 1.42 | 1.08 | 0.23 | 0.996 | Br 76% |
| 35 | 1.37 to 1.46 | 1.00 | 0.22 | 0.996 | Br 76% |
| 36 | 1.40 to 1.48 | 1.12 | 0.19 | 0.996 | Br 76% |
| 37 | 1.45 to 1.50 | 1.02 | 0.15 | 0.995 | Br 76% |
| 38 | 1.49 to 1.53 | 1.02 | 0.16 | 0.995 | Br 75% |
| 39 | 1.51 to 1.56 | 0.98 | 0.17 | 0.995 | Br 74% |
| 40 | 1.53 to 1.59 | 1.04 | 0.18 | 0.995 | Br 74% |
| 41 | 1.56 to 1.63 | 0.89 | 0.19 | 0.995 | Br 73% |
| 42 | 1.58 to 1.66 | 0.81 | 0.17 | 0.994 | Br 71% |
| 43 | 1.61 to 1.69 | 0.83 | 0.14 | 0.994 | Br 71% |
| 44 | 1.66 to 1.72 | 0.91 | 0.18 | 0.994 | Br 69% |
| 45 | 1.68 to 1.73 | 0.86 | 0.19 | 0.994 | Br 66% |
| 46 | 1.70 to 1.78 | 0.94 | 0.23 | 0.994 | Br 63% |
| 47 | 1.72 to 1.80 | 0.86 | 0.26 | 0.993 | Br 67% |
| 48 | 1.76 to 1.82 | 0.91 | 0.23 | 0.993 | Br 64% |
| 49 | 1.78 to 1.85 | 0.88 | 0.15 | 0.993 | Br 68% |
| 50 | 1.82 to 1.89 | 0.92 | 0.16 | 0.993 | Br 67% |
| 51 | 1.85 to 1.91 | 0.93 | 0.15 | 0.992 | Br 68% |
| 52 | 1.88 to 1.94 | 0.98 | 0.13 | 0.992 | Br 68% |
| 53 | 1.91 to 1.96 | 0.91 | 0.19 | 0.992 | Br 70% |
| 54 | 1.94 to 1.99 | 1.03 | 0.15 | 0.992 | Br 71% |
| 55 | 1.96 to 2.02 | 0.94 | 0.13 | 0.992 | Br 70% |
| 56 | 2.01 to 2.06 | 0.93 | 0.19 | 0.991 | Br 71% |
| 57 | 2.05 to 2.09 | 0.80 | 0.17 | 0.991 | Br 67% |
| 58 | 2.07 to 2.12 | 0.82 | 0.18 | 0.991 | Br 63% |
| 59 | 2.11 to 2.16 | 0.81 | 0.12 | 0.990 | Br 62% |
| 60 | 2.14 to 2.18 | 0.76 | 0.12 | 0.990 | Br 60% |
| 61 | 2.18 to 2.23 | 0.91 | 0.12 | 0.990 | Br 60% |
| 62 | 2.21 to 2.26 | 0.91 | 0.16 | 0.989 | Br 62% |
| 63 | 2.24 to 2.30 | 0.92 | 0.13 | 0.989 | Br 63% |
| 64 | 2.27 to 2.32 | 0.94 | 0.10 | 0.989 | Br 65% |
| 65 | 2.30 to 2.35 | 0.84 | 0.12 | 0.989 | Br 65% |
| 66 | 2.34 to 2.39 | 0.77 | 0.08 | 0.988 | Br 66% |
| 67 | 2.37 to 2.42 | 0.79 | 0.10 | 0.988 | Br 63% |
| 68 | 2.40 to 2.46 | 0.83 | 0.12 | 0.988 | Br 65% |
| 69 | 2.44 to 2.48 | 0.81 | 0.17 | 0.987 | Br 69% |
| 70 | 2.48 to 2.50 | 0.67 | 0.09 | 0.987 | Br 79% |
| 71 | 2.50 to 2.53 | 0.63 | 0.10 | 0.987 | Br 77% |
| 72 | 2.51 to 2.55 | 0.63 | 0.07 | 0.986 | Br 78% |
| 73 | 2.53 to 2.57 | 0.63 | 0.10 | 0.986 | Br 78% |
| 74 | 2.55 to 2.58 | 0.63 | 0.07 | 0.986 | Br 77% |
| 75 | 2.57 to 2.60 | 0.63 | 0.10 | 0.986 | Br 77% |
| 76 | 2.60 to 2.62 | 0.66 | 0.08 | 0.986 | Br 78% |
| 77 | 2.61 to 2.64 | 0.71 | 0.10 | 0.985 | Br 76% |
| 78 | 2.63 to 2.65 | 0.72 | 0.10 | 0.985 | Br 74% |
| 79 | 2.64 to 2.67 | 0.76 | 0.10 | 0.985 | Br 73% |
| 80 | 2.67 to 2.71 | 0.81 | 0.18 | 0.985 | Br 64% |
| 81 | 2.71 to 2.74 | 1.01 | 0.22 | 0.984 | Br 58% |
| 82 | 2.73 to 2.78 | 1.08 | 0.27 | 0.984 | Br 59% |
| 83 | 2.76 to 2.81 | 1.15 | 0.17 | 0.984 | Br 61% |
| 84 | 2.79 to 2.84 | 0.99 | 0.26 | 0.983 | Br 63% |
| 85 | 2.81 to 2.88 | 0.76 | 0.29 | 0.983 | Br 61% |
| 86 | 2.86 to 2.91 | 0.62 | 0.19 | 0.982 | Br 60% |
| 87 | 2.90 to 2.94 | 0.63 | 0.10 | 0.982 | Br 60% |
| 88 | 2.94 to 2.97 | 0.77 | 0.13 | 0.982 | Br 62% |
| 89 | 2.96 to 3.02 | 0.80 | 0.10 | 0.981 | Br 66% |
| 90 | 2.99 to 3.08 | 0.79 | 0.14 | 0.981 | Br 62% |
| 91 | 3.01 to 3.10 | 0.84 | 0.06 | 0.980 | Br 65% |
| 92 | 3.08 to 3.12 | 0.71 | 0.05 | 0.980 | Br 71% |
| 93 | 3.10 to 3.16 | 0.67 | 0.12 | 0.979 | Br 72% |
| 94 | 3.16 to 3.20 | 0.68 | 0.09 | 0.979 | Br 57% |
| 95 | 3.20 to 3.24 | 0.57 | 0.07 | 0.978 | Br 67% |
| 96 | 3.23 to 3.27 | 0.70 | 0.07 | 0.978 | Br 73% |
| 97 | 3.26 to 3.29 | 0.67 | 0.08 | 0.977 | Br 71% |
| 98 | 3.29 to 3.33 | 0.68 | 0.09 | 0.977 | Br 70% |
| 99 | 3.32 to 3.37 | 0.61 | 0.13 | 0.976 | Br 61% |
| 100 | 3.37 to 3.41 | 0.59 | 0.13 | 0.976 | Br 60% |
| 101 | 3.38 to 3.46 | 0.69 | 0.11 | 0.975 | Br 60% |
| 102 | 3.43 to 3.50 | 0.76 | 0.12 | 0.975 | Br 62% |
| 103 | 3.47 to 3.54 | 0.67 | 0.12 | 0.974 | Br 62% |
| 104 | 3.50 to 3.56 | 0.57 | 0.11 | 0.974 | Br 60% |
| 105 | 3.54 to 3.60 | 0.58 | 0.13 | 0.973 | Br 62% |
| 106 | 3.57 to 3.64 | 0.55 | 0.08 | 0.973 | Br 66% |
| 107 | 3.59 to 3.67 | 0.56 | 0.11 | 0.972 | Br 65% |
| 108 | 3.64 to 3.70 | 0.64 | 0.12 | 0.972 | Br 61% |
| 109 | 3.66 to 3.77 | 0.59 | 0.10 | 0.971 | Br 58% |
| 110 | 3.74 to 3.83 | 0.68 | 0.07 | 0.970 | Br 65% |
| 111 | 3.83 to 3.91 | 0.61 | 0.12 | 0.969 | Br 66% |
| 112 | 3.89 to 3.97 | 0.78 | 0.13 | 0.968 | Br 65% |
| 113 | 3.93 to 4.00 | 0.66 | 0.11 | 0.967 | Br 70% |
| 114 | 3.99 to 4.05 | 0.69 | 0.09 | 0.966 | Br 65% |
| 115 | 4.02 to 4.11 | 0.91 | 0.07 | 0.966 | Br 56% |
| 116 | 4.10 to 4.18 | 0.79 | 0.07 | 0.964 | Br 62% |
| 117 | 4.17 to 4.21 | 0.79 | 0.08 | 0.963 | Br 67% |
| 118 | 4.22 to 4.27 | 0.66 | 0.11 | 0.962 | Br 66% |
| 119 | 4.24 to 4.28 | 0.65 | 0.06 | 0.962 | Br 70% |
| 120 | 4.27 to 4.33 | 0.68 | 0.05 | 0.961 | Br 64% |
| 121 | 4.31 to 4.36 | 0.61 | 0.07 | 0.961 | Br 58% |
| 122 | 4.35 to 4.40 | 0.58 | 0.05 | 0.960 | Br 65% |
| 123 | 4.38 to 4.42 | 0.62 | 0.05 | 0.960 | Br 58% |
| 124 | 4.41 to 4.50 | 0.55 | 0.06 | 0.959 | Br 66% |
| 125 | 4.48 to 4.53 | 0.52 | 0.06 | 0.958 | Br 74% |
| 126 | 4.50 to 4.55 | 0.50 | 0.04 | 0.957 | Br 75% |
| 127 | 4.53 to 4.58 | 0.51 | 0.04 | 0.957 | Br 73% |
| 128 | 4.57 to 4.62 | 0.50 | 0.05 | 0.956 | Br 72% |
| 129 | 4.60 to 4.64 | 0.57 | 0.05 | 0.956 | Br 69% |
| 130 | 4.64 to 4.70 | 0.68 | 0.07 | 0.955 | Br 58% |
| 131 | 4.68 to 4.74 | 0.65 | 0.04 | 0.954 | Br 63% |
| 132 | 4.80 to 4.90 | 0.52 | 0.03 | 0.951 | Br 65% |
| 133 | 4.85 to 4.93 | 0.44 | 0.06 | 0.950 | Br 64% |
| 134 | 4.97 to 5.01 | 0.44 | 0.07 | 0.949 | Br 59% |
| 135 | 5.01 to 5.07 | 0.46 | 0.08 | 0.948 | Br 62% |
| 136 | 5.05 to 5.11 | 0.52 | 0.07 | 0.947 | Br 57% |
| 137 | 5.10 to 5.17 | 0.58 | 0.02 | 0.945 | Br 73% |
| 138 | 5.13 to 5.23 | 0.59 | 0.03 | 0.944 | Br 78% |
| 139 | 5.23 to 5.29 | 0.50 | 0.05 | 0.943 | Br 65% |
| 140 | 5.49 to 5.57 | 0.63 | 0.05 | 0.937 | Cl 50% |
| 141 | 5.58 to 5.68 | 0.39 | 0.14 | 0.935 | Br 38% |
| 142 | 5.63 to 5.70 | 0.36 | 0.12 | 0.934 | Cl 55% |
| 143 | 5.70 to 5.76 | 0.50 | 0.05 | 0.933 | Cl 65% |
| 144 | 5.75 to 5.89 | 0.59 | 0.02 | 0.931 | Br 39% |
| 145 | 5.89 to 6.01 | 0.37 | 0.04 | 0.928 | Cl 38% |
| 146 | 5.98 to 6.09 | 0.27 | 0.11 | 0.926 | Br 51% |
| 147 | 6.04 to 6.14 | 0.27 | 0.09 | 0.925 | Br 50% |
| 148 | 6.08 to 6.17 | 0.32 | 0.13 | 0.924 | Cl 40% |
| 149 | 6.11 to 6.21 | 0.31 | 0.05 | 0.923 | Cl 49% |
| 150 | 6.51 to 6.55 | 0.54 | 0.02 | 0.914 | Cl 71% |
| 151 | 6.55 to 6.59 | 0.51 | 0.04 | 0.913 | Cl 66% |
| 152 | 6.59 to 6.63 | 0.36 | 0.05 | 0.912 | Cl 54% |
| 153 | 6.65 to 6.76 | 0.20 | 0.07 | 0.909 | Br 40% |
| 154 | 6.75 to 6.80 | 0.28 | 0.06 | 0.908 | Br 38% |
| 155 | 6.78 to 6.86 | 0.19 | 0.06 | 0.907 | Br 41% |
| 156 | 6.84 to 6.91 | 0.16 | 0.04 | 0.905 | Br 46% |
| 157 | 6.89 to 6.95 | 0.15 | 0.05 | 0.904 | Br 49% |
| 158 | 6.92 to 6.99 | 0.14 | 0.05 | 0.903 | Br 49% |
| 159 | 6.98 to 7.07 | 0.16 | 0.04 | 0.901 | Br 46% |
| 160 | 7.08 to 7.12 | 0.47 | 0.04 | 0.899 | Cl 65% |
| 161 | 7.15 to 7.25 | 0.60 | 0.05 | 0.896 | Cl 67% |
| 162 | 7.22 to 7.31 | 0.21 | 0.09 | 0.894 | Br 40% |
| 163 | 7.32 to 7.36 | 0.29 | 0.09 | 0.893 | Cl 46% |
| 164 | 7.33 to 7.41 | 0.24 | 0.08 | 0.892 | Br 43% |
| 165 | 7.39 to 7.47 | 0.30 | 0.09 | 0.890 | Br 37% |
| 166 | 7.43 to 7.49 | 0.26 | 0.11 | 0.889 | Br 40% |
| 167 | 7.47 to 7.53 | 0.20 | 0.07 | 0.888 | Br 46% |
| 168 | 7.55 to 7.62 | 0.40 | 0.08 | 0.886 | Cl 39% |
| 169 | 7.61 to 7.68 | 0.40 | 0.06 | 0.884 | Cl 45% |
| 170 | 7.71 to 7.79 | 0.21 | 0.08 | 0.881 | Br 41% |
| 171 | 7.77 to 7.83 | 0.13 | 0.05 | 0.880 | Br 44% |
| 172 | 7.83 to 7.88 | 0.29 | 0.03 | 0.878 | Cl 46% |
| 173 | 7.95 to 8.01 | 0.31 | 0.04 | 0.875 | Cl 41% |
| 174 | 8.04 to 8.07 | 0.58 | 0.04 | 0.872 | Cl 78% |

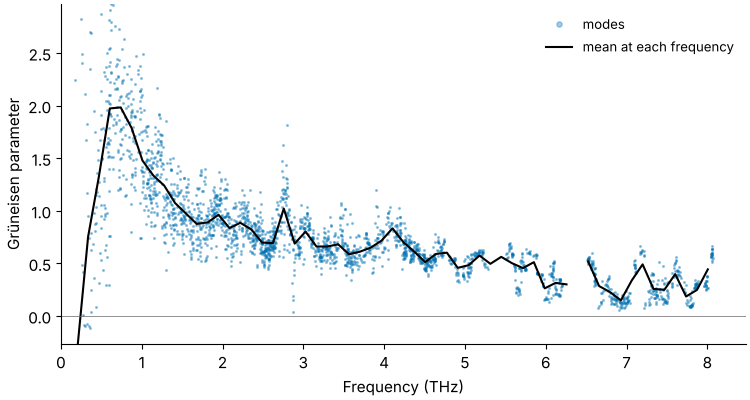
The volume Grüneisen parameters of 2,500 modes of ordering F3-361 picked at random from the mesh, of which 27 lie outside the plot. A positive one softens as the crystal swells. Modes with a negative one hold 0.6% of the heat capacity at 300 K.

#### Expansion to first order

Warming at a fixed cell builds up a thermal pressure, positive in compression, whose slope with temperature is Σ c·γᵢ/V over the modes, where c is a mode's heat capacity. Letting the cell yield turns that into α = S·Σ c·γ/V. At 300 K, Cv = 2.8974 k per atom and V = 35.049 Å³ per atom, so Cv/V = 1.1414 MPa/K.

| Direction | γ, weighted by heat capacity | Thermal pressure's slope (MPa/K) | α (10⁻⁶/K) |
| --- | --- | --- | --- |
| xx | 0.840 | 0.959 | 30.36 |
| yy | 0.694 | 0.792 | 23.45 |
| zz | 0.906 | 1.034 | 45.66 |
| yz | −0.102 | −0.117 | 43.33 |
| xz | −0.083 | −0.095 | 3.10 |
| xy | −0.108 | −0.123 | 13.12 |

The first three add up to a volume coefficient of 99.5×10⁻⁶/K, and the shears are engineering strains. The tensor's principal values are 9.1, 30.7, 59.7×10⁻⁶/K. Zero-point motion alone swells the static cell by 0.55% in volume. The heat capacity at constant pressure adds T·V·α·C·α, which is 0.0670 k per atom at 300 K.

| T (K) | γ = αBV/Cv | α along a (10⁻⁶/K) | along b | along c | α volume | Volume over the static one (%) | Cp (J/(K mol of atoms)) |
| --- | --- | --- | --- | --- | --- | --- | --- |
| 30 | 0.956 | 16.14 | 3.96 | 32.40 | 48.75 | 0.612 | 7.842 |
| 40 | 0.889 | 19.49 | 8.67 | 38.18 | 60.80 | 0.667 | 10.528 |
| 50 | 0.838 | 22.06 | 12.22 | 42.07 | 69.60 | 0.732 | 12.802 |
| 75 | 0.754 | 25.96 | 17.67 | 47.36 | 82.81 | 0.925 | 16.959 |
| 100 | 0.708 | 27.85 | 20.45 | 49.74 | 89.45 | 1.141 | 19.548 |
| 125 | 0.681 | 28.85 | 21.99 | 50.96 | 93.12 | 1.370 | 21.183 |
| 150 | 0.665 | 29.42 | 22.91 | 51.66 | 95.32 | 1.605 | 22.255 |
| 200 | 0.648 | 30.01 | 23.90 | 52.38 | 97.68 | 2.089 | 23.514 |
| 250 | 0.639 | 30.29 | 24.39 | 52.72 | 98.83 | 2.580 | 24.208 |
| 300 | 0.634 | 30.44 | 24.66 | 52.90 | 99.48 | 3.076 | 24.647 |
| 350 | 0.631 | 30.53 | 24.83 | 53.02 | 99.87 | 3.575 | 24.957 |
| 400 | 0.629 | 30.59 | 24.94 | 53.09 | 100.13 | 4.075 | 25.194 |
| 450 | 0.628 | 30.64 | 25.02 | 53.14 | 100.31 | 4.576 | 25.389 |
| 500 | 0.627 | 30.66 | 25.07 | 53.18 | 100.44 | 5.078 | 25.556 |

Under 30 K the mesh is too coarse for the few modes that count. By 600 K the strain from warming has passed 1.7% in the mean or 3% in one direction, and a theory of first order gives no value.

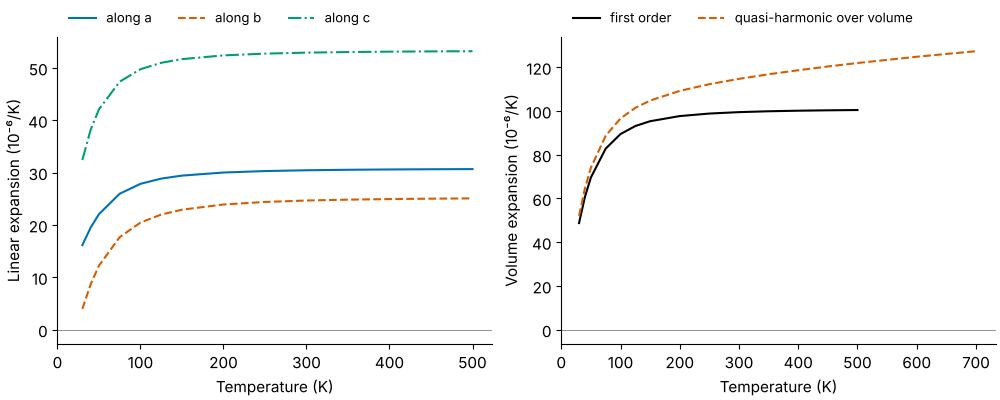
The coefficients of thermal expansion of ordering F3-361, along the conventional cell's axes to first order (left) and of its volume (right). The first-order curves end before the strain from warming passes 1.7% in the mean or 3% in one direction. The quasi-harmonic curve ends where its least free energy leaves the volumes in the fit, or at 1,000 K.

#### The quasi-harmonic approximation over volume

At each of these volumes the cell's shape and the atoms were relaxed in the static potential, and the phonons were calculated again. Energies are in meV per atom, the static one being measured from the static minimum.

| Change (%) | Volume (Å³/atom) | Static energy | Static pressure (GPa) | Lowest mode (THz) | Mean (THz) | Phonons' free energy at 0 K | 300 K | 600 K | 900 K | In the fit |
| --- | --- | --- | --- | --- | --- | --- | --- | --- | --- | --- |
| −3.5 | 33.822 | 0.94 | 0.237 | 0.22i | 3.454 | 21.42 | −62.74 | −234.83 | −446.99 | yes |
| −2.0 | 34.348 | 0.32 | 0.141 | 0.21i | 3.435 | 21.31 | −63.34 | −236.02 | −448.79 | yes |
| −1.0 | 34.698 | 0.08 | 0.073 | 0.21i | 3.422 | 21.23 | −63.82 | −237.00 | −450.26 | yes |
| 0.0 | 35.049 | 0.00 | 0.000 | 0.20i | 3.408 | 21.14 | −64.32 | −238.00 | −451.78 | yes |
| 1.0 | 35.399 | 0.08 | −0.072 | 0.20i | 3.395 | 21.06 | −64.81 | −238.98 | −453.25 | yes |
| 2.0 | 35.750 | 0.31 | −0.143 | 0.20i | 3.381 | 20.97 | −65.35 | −240.05 | −454.85 | yes |
| 3.5 | 36.275 | 0.95 | −0.244 | 0.20i | 3.360 | 20.84 | −66.12 | −241.58 | −457.15 | yes |
| 5.0 | 36.801 | 1.91 | −0.336 | 0.20i | 3.340 | 20.72 | −66.99 | −243.30 | −459.73 | yes |
| 7.0 | 37.502 | 3.62 | −0.443 | 0.21i | 3.317 | 20.58 | −67.90 | −245.07 | −462.34 | yes |
| 9.5 | 38.378 | 6.35 | −0.551 | 0.22i | 3.293 | 20.43 | −69.03 | −247.28 | −465.63 | yes |

Modes that are imaginary or under 0.1 THz are left out of the sums, and take their entropy with them. So the fit uses the longest run of volumes round the static one in which a real lowest mode keeps a third of its frequency, the share that is left out changes by under 0.05%, the cell relaxed, and the results lie on smooth curves.

The static energy is fitted by a third-order Birch–Murnaghan curve, which gives the calculated pressures within 0.03 GPa, and the phonons' free energy by a parabola, which misses it at 300 K by at most 0.133 meV per atom. Their sum F is least at the equilibrium volume. There B = V·∂²F/∂V², α = (∂s/∂V)/B with s the entropy, and Cp = Cv + T·V·B·α².

| T (K) | Volume (Å³/atom) | B (GPa) | α volume (10⁻⁶/K) | The same to first order | Cp (J/(K mol of atoms)) |
| --- | --- | --- | --- | --- | --- |
| 0 | 35.2036 | 7.2 | 0.0 | 0.0 | 0.000 |
| 50 | 35.2742 | 7.0 | 74.1 | 69.6 | 12.838 |
| 75 | 35.3471 | 7.0 | 88.7 | 82.8 | 16.989 |
| 100 | 35.4291 | 6.9 | 96.6 | 89.5 | 19.572 |
| 125 | 35.5168 | 6.8 | 101.4 | 93.1 | 21.201 |
| 150 | 35.6091 | 6.8 | 104.8 | 95.3 | 22.268 |
| 200 | 35.8004 | 6.7 | 109.2 | 97.7 | 23.523 |
| 250 | 35.9986 | 6.5 | 112.3 | 98.8 | 24.217 |
| 300 | 36.2037 | 6.4 | 114.7 | 99.5 | 24.661 |
| 350 | 36.4144 | 6.3 | 116.8 | 99.9 | 24.978 |
| 400 | 36.6286 | 6.2 | 118.6 | 100.1 | 25.226 |
| 450 | 36.8484 | 6.1 | 120.3 | 100.3 | 25.433 |
| 500 | 37.0728 | 6.0 | 121.9 | 100.4 | 25.614 |
| 600 | 37.5330 | 5.8 | 124.8 | none | 25.932 |
| 700 | 38.0091 | 5.6 | 127.3 | none | 26.215 |

By 800 K the least free energy has left the volumes in the fit, and no value is given.

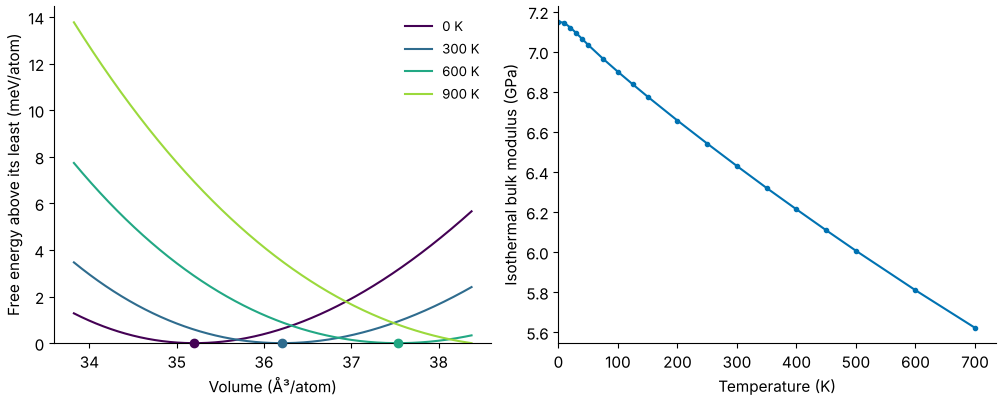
The fitted quasi-harmonic free energy of ordering F3-361 against volume, each curve measured from its own lowest value, with a dot on each minimum that lies inside the range (left). The bulk modulus is the curvature at the minimum (right).

#### Error bars

A repeat of ordering F3-361 in a supercell of 116 atoms had 0.75% of its interpolated modes imaginary beyond 0.3i THz, so it gives no value, and the results are sensitive to those settings.

The fit over volume was repeated without an outer volume.

| Fit | B (GPa) | α volume (10⁻⁶/K) |
| --- | --- | --- |
| All volumes | 6.43 | 114.69 |
| Without the smallest | 6.77 | 110.70 |
| Without the largest | 6.30 | 121.51 |

The potential was tested against r²SCAN+rVV10 in a cell of 58 atoms of ordering F3-361, at rest and with every atom moved at random by about 0.06 Å along each axis, one way and then the opposite way. The part of the forces that changes sign is harmonic, and the part that keeps its sign is anharmonic.

| Part | DFT's rms force (eV/Å) | The potential's over DFT's, by least squares | Rms miss |
| --- | --- | --- | --- |
| Harmonic | 0.4159 | 1.01 | 6% |
| Anharmonic | 0.0806 | 1.02 | 7% |

Scaling each set of constants to match DFT gives a further row. The expansion goes as the cubic constants over the square of the harmonic ones, γ as their plain ratio, B as the harmonic ones, and the entropy as −1.5R times their logarithm.

| Value | Source | Arithmetic | Change |
| --- | --- | --- | --- |
| Volume expansion, first order (10⁻⁶/K) | the two theories | 114.69 − 99.48 | 15.21 |
| Volume expansion, first order (10⁻⁶/K) | the potential against DFT | 99.48 × (1.01²/1.02 − 1) | 0.01 |
| Volume expansion, quasi-harmonic over volume (10⁻⁶/K) | the two theories | 99.48 − 114.69 | −15.21 |
| Volume expansion, quasi-harmonic over volume (10⁻⁶/K) | the fit's range | 121.51 − 114.69 | 6.82 |
| Volume expansion, quasi-harmonic over volume (10⁻⁶/K) | the potential against DFT | 114.69 × (1.01²/1.02 − 1) | 0.01 |
| Grüneisen parameter, αBV/Cv | the two theories | 15.21 × 0.0064, which is BV/Cv in 10⁶ K | 0.10 |
| Grüneisen parameter, αBV/Cv | the potential against DFT | 0.63 × (1.01/1.02 − 1) | −0.01 |
| Cp (J/(K mol of atoms)) | the expansion's bar | 2 × 15.21/99.48 × 0.56, which is Cp − Cv | 0.17 |
| Vibrational entropy (J/(K mol of atoms)) | the potential against DFT | 1.5R × ln 1.01 | 0.12 |
| Static bulk modulus (GPa) | the potential against DFT | 7.27 × (1/1.01 − 1) | −0.07 |
| Bulk modulus, quasi-harmonic over volume (GPa) | the fit's range | 6.77 − 6.43 | 0.34 |
| Bulk modulus, quasi-harmonic over volume (GPa) | the potential against DFT | 6.43 × (1/1.01 − 1) | −0.06 |

A value's bar is the root of the sum of the squares of its changes, and at least one in the last place that is printed.

### The polymorph's values

| At 300 K | Value | Error bar | The bar covers |
| --- | --- | --- | --- |
| Volume expansion, first order (10⁻⁶/K) | 99.5 | ±15.2 | the two theories; the potential against DFT |
| Volume expansion, quasi-harmonic over volume (10⁻⁶/K) | 114.7 | ±16.7 | the two theories; the fit's range; the potential against DFT |
| Grüneisen parameter, αBV/Cv | 0.63 | ±0.10 | the two theories; the potential against DFT |
| Cp (J/(K mol of atoms)) | 24.65 | ±0.17 | the expansion's bar |
| Vibrational entropy (J/(K mol of atoms)) | 46.45 | ±0.12 | the potential against DFT |
| Static bulk modulus (GPa) | 7.3 | ±0.1 | the potential against DFT |
| Bulk modulus, quasi-harmonic over volume (GPa) | 6.4 | ±0.3 | the fit's range; the potential against DFT |
| Cp (J/(g K)) | 0.285 | ±0.002 | the expansion's bar |
| Debye temperature of the hot limit, from the mean square frequency (K) | 249 | not calculated | nothing |

The linear expansion of ordering F3-361 at 300 K, to first order and in 10⁻⁶/K, is:

| Run | Along a | Along b | Along c | Least principal value | Middle | Greatest |
| --- | --- | --- | --- | --- | --- | --- |
| Main | 30.4 | 24.7 | 52.9 | 9.1 | 30.7 | 59.7 |

As a test, six supercells were drawn from the harmonic phonons' own distribution of displacements, with zero-point motion. This is the rms force that the harmonic constants miss in them, as a share of the whole, at the first of 100, 300 and 600 K where it passes 40%. A large share need not shift an element's mean frequency much.

| T (K) | All atoms of ordering F3-361 | Cl | Br | K | Te | Er |
| --- | --- | --- | --- | --- | --- | --- |
| 300 | 39% | 36% | 41% | 59% | 38% | 37% |
| 600 | 52% | 48% | 57% | 65% | 49% | 37% |

Ordering F3-1's thermal expansion couldn't be calculated. To first order, warming to 300 K would strain it by 1.5% in the mean and 3.6% along one direction, and that theory is used only up to 1.7% and 3%. On the 10×8×8 mesh that gives the expansion, which can miss softer modes between its points, its lowest interpolated branch reaches 0.02i THz, and so soft a branch can make the strains from warming far too large. No bar covers anharmonicity beyond the quasi-harmonic level or the functional's error. The test against DFT enters only as overall ratios of the forces in a fixed cell, and strains nothing, so the potential's error can be far over these bars, most of all in the bulk modulus. A repeat of ordering F3-361 in a supercell of 116 atoms had 0.75% of its interpolated modes imaginary beyond 0.3i THz, so it gives no value, and the results are sensitive to those settings. With the force constants interpolated between the supercell's own wave vectors, ordering F3-361 has imaginary modes down to 0.22i THz, which are left out of any sum that meets them. At q = (1/8, −1/8, −1/4) in the conventional cell's reciprocal axes, interpolation gives 0.22i THz, and a supercell that holds that wave vector gives 0.20 THz. So that mode is an artefact of the interpolation. In ordering F3-361 52% of the rms force at 600 K isn't harmonic, so its values at that temperature and above are rough. For K in ordering F3-361 59% of the rms force isn't harmonic at 300 K, so that element's motion is rough from there. No separate long-range electric term is added to the phonons, so the splitting of longitudinal from transverse optical modes is missing at Γ and rough near it. Values above room temperature assume that the phase survives.

## Inelastic neutron scattering of polymorph F3

The phonons here are calculated in the learned interatomic potential that was used for the structure search.

A neutron that creates a phonon loses that phonon's energy, so the scattering at each momentum transfer Q maps the spectrum. For one mode of angular frequency ω and eigenvector e, the strength is |Σ b·exp(−Q·U·Q/2)·(Q·e)/√m|²·(n + 1)·ħ/(2ω). Σ runs over the primitive cell's N atoms, b is the natural element's coherent scattering length in pymatgen's table, U the atom's mean square displacement, m its mass and n the mode's occupation. The dynamical matrix is taken at Q with the atoms' positions in its phases, so e already holds the phase factor through which the atoms interfere. S(Q, E) is the sum of the strengths in an energy bin, averaged over the directions of Q, and divided by N and by the bin's width. Modes under 0.1 THz are left out.

Polymorph F3 is an ensemble of orderings. This covers ordering F3-1 (P1, 29 atoms) and ordering F3-361 (P1, 58 atoms), which stand for 67% and 32% of its weight at 300 K, each for itself and for any uncalculated orderings that are assigned to it.

### Ordering F3-1

The phonons are the learned potential's, from a supercell of 1160 atoms. In each of 40 shells of Q, 0.25 1/Å thick, 100 vectors were drawn at random. The table gives S(Q, E) in thousandths of fm² per meV and atom, averaged over ranges of Q in 1/Å. Empty rows are skipped. Below the optical modes the scattering comes from few of the vectors, and is the least sure. Warming fills the low modes, but its thermal factor also weakens every one-phonon line, so the warm spectrum can lie under the cold one at high energies.

| Energy (meV) | 20 K, Q 0 to 2 | 20 K, Q 2 to 4 | 20 K, Q 4 to 6 | 20 K, Q 6 to 8 | 20 K, Q 8 to 10 | 300 K, Q 2 to 10 |
| --- | --- | --- | --- | --- | --- | --- |
| 0.0 to 0.9 | 2.9 | 80.2 | 122.8 | 262.1 | 476.7 | 636.6 |
| 0.9 to 1.7 | 20.7 | 225.9 | 561.3 | 991.7 | 1307.8 | 1732.8 |
| 1.7 to 2.6 | 24.9 | 259.4 | 643.0 | 1112.6 | 1452.2 | 1464.7 |
| 2.6 to 3.5 | 20.4 | 196.0 | 466.8 | 801.5 | 1114.7 | 873.0 |
| 3.5 to 4.4 | 16.3 | 151.9 | 361.8 | 614.6 | 868.3 | 575.5 |
| 4.4 to 5.2 | 14.5 | 129.5 | 328.5 | 535.6 | 747.8 | 460.2 |
| 5.2 to 6.1 | 10.3 | 89.1 | 224.8 | 384.9 | 536.9 | 308.6 |
| 6.1 to 7.0 | 10.3 | 85.4 | 213.4 | 352.1 | 505.3 | 256.4 |
| 7.0 to 7.9 | 6.7 | 61.0 | 156.3 | 253.4 | 385.1 | 187.4 |
| 7.9 to 8.7 | 7.9 | 71.9 | 184.6 | 304.8 | 431.8 | 200.6 |
| 8.7 to 9.6 | 5.0 | 44.7 | 112.9 | 194.9 | 286.2 | 121.4 |
| 9.6 to 10.5 | 5.8 | 46.1 | 115.9 | 204.2 | 290.3 | 105.7 |
| 10.5 to 11.3 | 7.0 | 55.7 | 144.7 | 249.9 | 350.3 | 119.5 |
| 11.3 to 12.2 | 5.5 | 43.4 | 108.4 | 194.3 | 267.1 | 94.4 |
| 12.2 to 13.1 | 5.2 | 39.7 | 97.5 | 165.6 | 234.7 | 82.4 |
| 13.1 to 14.0 | 5.7 | 44.6 | 111.2 | 192.0 | 276.4 | 90.3 |
| 14.0 to 14.8 | 5.0 | 35.7 | 90.7 | 161.9 | 227.8 | 74.8 |
| 14.8 to 15.7 | 4.3 | 28.2 | 72.8 | 123.0 | 173.0 | 61.6 |
| 15.7 to 16.6 | 4.3 | 27.2 | 63.9 | 118.9 | 169.3 | 55.3 |
| 16.6 to 17.5 | 6.4 | 40.5 | 102.0 | 179.0 | 264.0 | 79.7 |
| 17.5 to 18.3 | 4.0 | 24.5 | 59.2 | 102.7 | 150.1 | 42.3 |
| 18.3 to 19.2 | 4.4 | 25.2 | 67.1 | 114.4 | 172.8 | 50.8 |
| 19.2 to 20.1 | 1.7 | 10.0 | 26.2 | 44.9 | 73.9 | 20.3 |
| 20.1 to 20.9 | 2.6 | 16.0 | 39.8 | 71.8 | 108.5 | 29.9 |
| 20.9 to 21.8 | 1.6 | 10.6 | 24.3 | 46.8 | 67.3 | 19.1 |
| 22.7 to 23.6 | 3.3 | 19.6 | 50.3 | 93.6 | 131.2 | 43.0 |
| 23.6 to 24.4 | 2.6 | 18.6 | 43.8 | 86.6 | 111.3 | 35.4 |
| 24.4 to 25.3 | 2.0 | 11.8 | 30.8 | 53.9 | 78.8 | 21.2 |
| 25.3 to 26.2 | 2.5 | 13.6 | 34.5 | 68.3 | 90.8 | 24.9 |
| 26.2 to 27.1 | 4.1 | 22.6 | 61.2 | 109.9 | 157.2 | 42.5 |
| 27.1 to 27.9 | 2.6 | 13.3 | 34.2 | 60.5 | 92.4 | 23.5 |
| 27.9 to 28.8 | 4.4 | 24.7 | 62.2 | 107.3 | 161.9 | 42.4 |
| 28.8 to 29.7 | 3.2 | 16.2 | 43.7 | 79.0 | 113.2 | 29.6 |
| 29.7 to 30.5 | 3.8 | 19.0 | 51.0 | 91.2 | 129.2 | 32.2 |
| 30.5 to 31.4 | 2.8 | 14.0 | 37.4 | 61.8 | 88.8 | 21.4 |
| 31.4 to 32.3 | 2.8 | 13.2 | 32.4 | 59.2 | 87.2 | 19.8 |
| 32.3 to 33.2 | 3.4 | 19.1 | 49.5 | 88.1 | 122.2 | 30.3 |
| 33.2 to 34.0 | 0.2 | 0.9 | 1.6 | 3.3 | 4.9 | 1.2 |

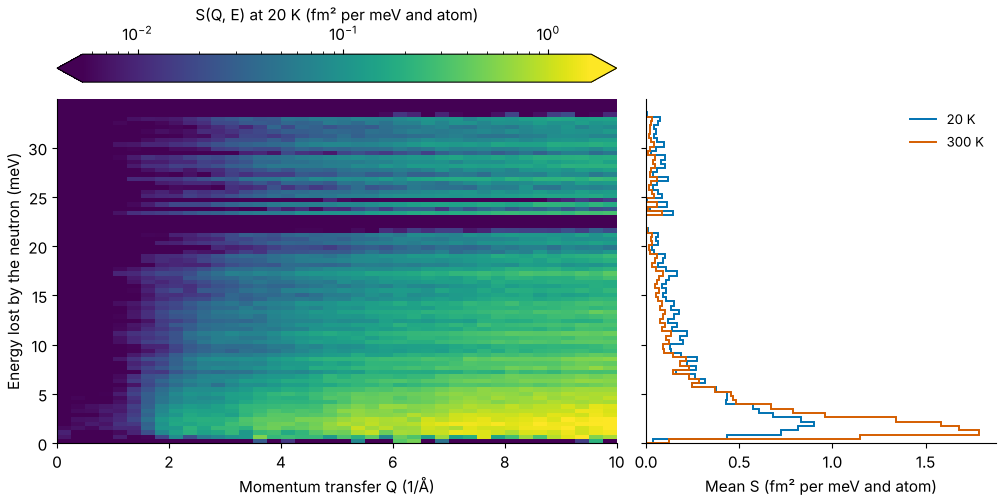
The coherent one-phonon scattering by a powder of ordering F3-1 at 20 K (left, on a logarithmic scale), and its mean over Q from 2 to 10 1/Å at two temperatures (right). The speckle comes from sampling 100 vectors in each shell of Q.

These are the peaks of the mean spectrum at 20 K. A peak is a bin, 0.44 meV wide, that stands over three combined standard errors above the dip between it and any higher one. The search starts after the first bin that lies wholly above 0.1 THz, and at most the ten highest are listed.

| Energy (meV) | THz | S (fm² per meV and atom) | Standard error of S over ten batches of directions |
| --- | --- | --- | --- |
| 2.0 | 0.47 | 0.9034 | ±0.0193 |
| 6.3 | 1.53 | 0.3145 | ±0.0049 |
| 7.6 | 1.85 | 0.2665 | ±0.0033 |
| 8.5 | 2.06 | 0.2755 | ±0.0050 |
| 10.3 | 2.48 | 0.1982 | ±0.0035 |
| 11.1 | 2.69 | 0.2194 | ±0.0027 |
| 12.0 | 2.90 | 0.1661 | ±0.0028 |
| 13.3 | 3.22 | 0.1775 | ±0.0014 |
| 14.2 | 3.43 | 0.1522 | ±0.0024 |
| 17.2 | 4.17 | 0.1687 | ±0.0030 |

### Ordering F3-361

The phonons are the learned potential's, from a supercell of 232 atoms. In each of 40 shells of Q, 0.25 1/Å thick, 100 vectors were drawn at random. The table gives S(Q, E) in thousandths of fm² per meV and atom, averaged over ranges of Q in 1/Å. Empty rows are skipped. Below the optical modes the scattering comes from few of the vectors, and is the least sure. Warming fills the low modes, but its thermal factor also weakens every one-phonon line, so the warm spectrum can lie under the cold one at high energies.

| Energy (meV) | 20 K, Q 0 to 2 | 20 K, Q 2 to 4 | 20 K, Q 4 to 6 | 20 K, Q 6 to 8 | 20 K, Q 8 to 10 | 300 K, Q 2 to 10 |
| --- | --- | --- | --- | --- | --- | --- |
| 0.0 to 0.9 | 9.0 | 109.1 | 208.5 | 365.9 | 756.9 | 842.0 |
| 0.9 to 1.7 | 27.0 | 308.6 | 683.3 | 1360.2 | 1573.0 | 1884.3 |
| 1.7 to 2.6 | 25.7 | 250.9 | 596.4 | 1007.5 | 1333.7 | 1144.2 |
| 2.6 to 3.5 | 22.4 | 208.8 | 485.6 | 815.3 | 1076.3 | 803.3 |
| 3.5 to 4.3 | 16.1 | 136.1 | 331.2 | 562.5 | 768.2 | 476.9 |
| 4.3 to 5.2 | 14.2 | 123.5 | 306.1 | 497.8 | 709.3 | 398.6 |
| 5.2 to 6.1 | 9.5 | 84.9 | 208.2 | 348.9 | 478.7 | 249.9 |
| 6.1 to 6.9 | 9.9 | 82.3 | 211.8 | 344.5 | 505.8 | 240.7 |
| 6.9 to 7.8 | 8.5 | 76.8 | 186.6 | 319.2 | 462.9 | 210.2 |
| 7.8 to 8.7 | 7.1 | 59.2 | 151.4 | 255.7 | 349.3 | 143.2 |
| 8.7 to 9.5 | 6.1 | 54.5 | 137.4 | 230.1 | 320.7 | 134.2 |
| 9.5 to 10.4 | 6.3 | 52.0 | 128.8 | 215.5 | 303.7 | 108.4 |
| 10.4 to 11.3 | 8.7 | 68.7 | 175.2 | 288.1 | 406.0 | 124.0 |
| 11.3 to 12.2 | 6.2 | 48.1 | 118.4 | 205.8 | 281.1 | 93.4 |
| 12.2 to 13.0 | 4.9 | 36.9 | 91.9 | 161.4 | 222.7 | 70.0 |
| 13.0 to 13.9 | 5.0 | 36.4 | 96.8 | 166.0 | 231.4 | 68.2 |
| 13.9 to 14.8 | 5.3 | 38.5 | 97.2 | 163.7 | 239.6 | 72.4 |
| 14.8 to 15.6 | 4.9 | 30.5 | 77.9 | 132.0 | 187.0 | 58.1 |
| 15.6 to 16.5 | 2.8 | 20.0 | 49.2 | 84.3 | 130.1 | 39.4 |
| 16.5 to 17.4 | 3.9 | 25.2 | 63.0 | 110.8 | 159.1 | 48.4 |
| 17.4 to 18.2 | 6.2 | 37.3 | 93.5 | 165.3 | 234.5 | 67.1 |
| 18.2 to 19.1 | 4.7 | 29.3 | 74.3 | 131.5 | 183.6 | 49.4 |
| 19.1 to 20.0 | 2.6 | 16.6 | 42.4 | 74.3 | 105.5 | 30.4 |
| 20.0 to 20.8 | 3.0 | 18.4 | 46.3 | 80.7 | 116.4 | 32.4 |
| 20.8 to 21.7 | 3.1 | 18.1 | 46.2 | 77.7 | 112.4 | 31.3 |
| 21.7 to 22.6 | 0.4 | 2.2 | 4.8 | 9.1 | 14.0 | 3.8 |
| 22.6 to 23.4 | 3.0 | 16.7 | 45.5 | 77.1 | 114.0 | 36.2 |
| 23.4 to 24.3 | 3.4 | 19.4 | 49.3 | 93.1 | 124.0 | 38.7 |
| 24.3 to 25.2 | 2.8 | 14.8 | 39.0 | 70.9 | 99.3 | 26.7 |
| 25.2 to 26.0 | 2.4 | 13.8 | 36.8 | 66.4 | 94.2 | 26.2 |
| 26.9 to 27.8 | 4.4 | 26.8 | 67.5 | 119.5 | 174.7 | 44.1 |
| 27.8 to 28.6 | 3.1 | 15.4 | 40.5 | 74.8 | 105.9 | 22.6 |
| 28.6 to 29.5 | 2.7 | 14.8 | 37.6 | 67.9 | 97.2 | 22.3 |
| 29.5 to 30.4 | 3.4 | 17.7 | 43.4 | 79.3 | 117.3 | 28.5 |
| 30.4 to 31.2 | 3.2 | 16.2 | 42.0 | 73.6 | 112.4 | 24.2 |
| 31.2 to 32.1 | 2.5 | 13.6 | 34.2 | 59.2 | 91.1 | 21.6 |
| 32.1 to 33.0 | 2.2 | 10.6 | 27.2 | 49.7 | 71.4 | 15.0 |
| 33.0 to 33.9 | 2.1 | 11.0 | 27.0 | 48.8 | 71.8 | 17.6 |

These are the peaks of the mean spectrum at 20 K. A peak is a bin, 0.43 meV wide, that stands over three combined standard errors above the dip between it and any higher one. The search starts after the first bin that lies wholly above 0.1 THz, and at most the ten highest are listed.

| Energy (meV) | THz | S (fm² per meV and atom) | Standard error of S over ten batches of directions |
| --- | --- | --- | --- |
| 1.5 | 0.37 | 1.0617 | ±0.0132 |
| 6.3 | 1.52 | 0.3239 | ±0.0042 |
| 7.2 | 1.73 | 0.2741 | ±0.0040 |
| 9.3 | 2.26 | 0.1994 | ±0.0044 |
| 10.6 | 2.57 | 0.2736 | ±0.0023 |
| 13.7 | 3.31 | 0.1510 | ±0.0011 |
| 14.5 | 3.52 | 0.1534 | ±0.0020 |
| 18.0 | 4.36 | 0.1537 | ±0.0019 |
| 23.7 | 5.72 | 0.1207 | ±0.0022 |
| 27.1 | 6.56 | 0.1657 | ±0.0016 |

### Limits

As a test, six supercells were drawn from the harmonic phonons' own distribution of displacements, with zero-point motion. This is the rms force that the harmonic constants miss in them, as a share of the whole, at the first of 100, 300 and 600 K where it passes 40%. A large share need not shift an element's mean frequency much.

| T (K) | All atoms of ordering F3-1 | Cl | K | Br | Te | Er |
| --- | --- | --- | --- | --- | --- | --- |
| 300 | 36% | 35% | 65% | 37% | 35% | 32% |
| 600 | 51% | 41% | 82% | 54% | 51% | 46% |

| T (K) | All atoms of ordering F3-361 | Cl | Br | K | Te | Er |
| --- | --- | --- | --- | --- | --- | --- |
| 300 | 39% | 36% | 41% | 59% | 38% | 37% |
| 600 | 52% | 48% | 57% | 65% | 49% | 37% |

The bars cover the sampling alone. Incoherent scattering, absorption, scattering by several phonons and the modes' widths are left out, as is which Q and E an instrument can reach. With the force constants interpolated between the supercell's own wave vectors, ordering F3-1 has imaginary modes down to 0.11i THz, which are left out of any sum that meets them. At q = (0, 1/6, 1/6) in the conventional cell's reciprocal axes, interpolation gives 0.11i THz, and a supercell that holds that wave vector gives 0.19 THz. So that mode is an artefact of the interpolation. With the force constants interpolated between the supercell's own wave vectors, ordering F3-361 has imaginary modes down to 0.22i THz, which are left out of any sum that meets them. At q = (1/8, −1/8, −1/4) in the conventional cell's reciprocal axes, interpolation gives 0.22i THz, and a supercell that holds that wave vector gives 0.20 THz. So that mode is an artefact of the interpolation. In ordering F3-1 51% of the rms force at 600 K isn't harmonic, so its values at that temperature and above are rough. For K in ordering F3-1 65% of the rms force isn't harmonic at 300 K, so that element's motion is rough from there. In ordering F3-361 52% of the rms force at 600 K isn't harmonic, so its values at that temperature and above are rough. For K in ordering F3-361 59% of the rms force isn't harmonic at 300 K, so that element's motion is rough from there. No separate long-range electric term is added to the phonons, so the splitting of longitudinal from transverse optical modes is missing at Γ and rough near it.

## Powder patterns and thermal motion of polymorph F3

DFT here is VASP in r²SCAN+rVV10.

The phonons here are calculated in the learned interatomic potential that was used for the structure search.

A powder pattern is how a laboratory would recognise the phase. The lines' places follow from the cell by Bragg's law, λ = 2d sin θ, and their strengths from the structure factor F = Σ f·exp(−2π² g·U·g)·exp(2πi g·r), summed over the atoms. Here g is the reciprocal vector of length 1/d, r an atom's place, U its tensor of mean square displacements, and f its scattering strength. For X-rays f starts at the atomic number and falls with sin θ/λ, and for neutrons it's a fixed length, which doesn't grow with the atomic number. Both come from standard tables for neutral, natural atoms. The wavelength is set to λ = 1.5406 Å (copper Kα₁) throughout.

Polymorph F3 is an ensemble of orderings. Patterns were simulated for ordering F3-1 (P1, 29 atoms) and ordering F3-361 (P1, 58 atoms), which stand for 67% and 32% of its weight at 300 K, each for itself and for any uncalculated orderings that are assigned to it. The drawn pattern is their sum with those weights. Each is a periodic ordering, so disorder within a crystal isn't included.

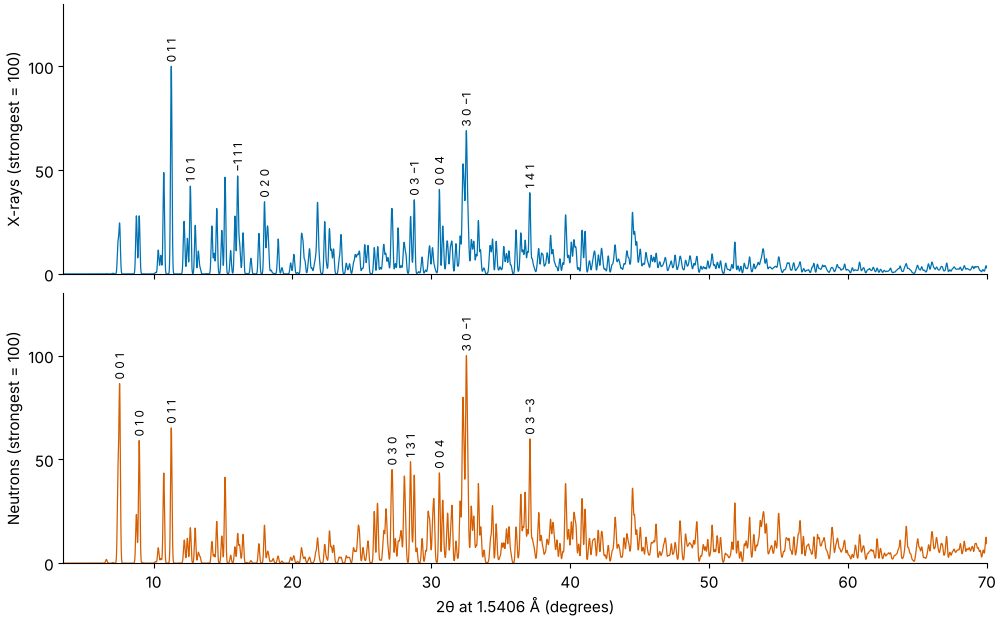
The calculated powder pattern of ordering F3-1 and ordering F3-361, added by their weights as separate crystallites, for X-rays (top) and neutrons (bottom). Lines are given a full width of 0.12°, and some strong peaks are labelled, in the conventional cell of ordering F3-1, by the reflection that adds the most at their top. Every ordering is drawn in its static cell, since not all have an expansion.

### Ordering F3-1

DFT's static cell, in P1, has a = 8.598, b = 9.937 and c = 11.730 Å, with α = 85.3°, β = 88.0° and γ = 84.1°. No thermal expansion could be calculated for it, so that cell is used, and a warm sample's lines would shift.

#### Thermal motion

An atom of mass m has U = Σ E·e·e*/(m·ω²), averaged over the mesh's wave vectors and summed over the branches, where E is a mode's energy with its zero-point part and e the atom's part of its eigenvector. These come from the learned potential's harmonic phonons, on a mesh of 10×8×8. A finite mesh misses a little of the longest waves' motion. At 300 K the distinct sites have the following, in Å², with B = 8π²U for the mean.

| Element and Wyckoff letter | x | y | z | Least U | Middle | Greatest | Mean U | B |
| --- | --- | --- | --- | --- | --- | --- | --- | --- |
| Cl a | 0.2560 | 0.7491 | 0.6405 | 0.0176 | 0.0230 | 0.0318 | 0.0241 | 1.90 |
| Cl a | 0.7819 | 0.6339 | 0.4129 | 0.0175 | 0.0286 | 0.0336 | 0.0266 | 2.10 |
| Cl a | 0.5089 | 0.4613 | 0.5848 | 0.0201 | 0.0249 | 0.0827 | 0.0426 | 3.36 |
| Cl a | 0.1120 | 0.4591 | 0.5914 | 0.0192 | 0.0227 | 0.0468 | 0.0295 | 2.33 |
| K a | 0.6636 | 0.8490 | 0.2047 | 0.0307 | 0.0402 | 0.1383 | 0.0697 | 5.51 |
| Br a | 0.3462 | 0.4866 | 0.0059 | 0.0200 | 0.0255 | 0.0668 | 0.0375 | 2.96 |
| Br a | 0.3598 | 0.9210 | 0.0142 | 0.0357 | 0.0581 | 0.1021 | 0.0653 | 5.16 |
| Br a | 0.0493 | 0.2093 | 0.0834 | 0.0253 | 0.0436 | 0.0830 | 0.0506 | 4.00 |
| Br a | 0.7230 | 0.5030 | 0.1232 | 0.0222 | 0.0455 | 0.0574 | 0.0417 | 3.29 |
| Br a | 0.5587 | 0.6547 | 0.8044 | 0.0214 | 0.0264 | 0.0964 | 0.0481 | 3.79 |
| Br a | 0.9980 | 0.7644 | 0.0519 | 0.0351 | 0.0495 | 0.1304 | 0.0717 | 5.66 |
| Br a | 0.6832 | 0.1410 | 0.0111 | 0.0241 | 0.0568 | 0.0850 | 0.0553 | 4.37 |
| Br a | 0.9873 | 0.5003 | 0.8490 | 0.0204 | 0.0260 | 0.0698 | 0.0387 | 3.06 |
| Br a | 0.3478 | 0.2218 | 0.7929 | 0.0230 | 0.0377 | 0.0573 | 0.0393 | 3.11 |
| Br a | 0.7998 | 0.1924 | 0.7119 | 0.0303 | 0.0640 | 0.1085 | 0.0676 | 5.34 |
| Br a | 0.8717 | 0.7863 | 0.6435 | 0.0172 | 0.0244 | 0.0351 | 0.0256 | 2.02 |
| Br a | 0.5398 | 0.9953 | 0.5235 | 0.0215 | 0.0269 | 0.0843 | 0.0443 | 3.49 |
| Br a | 0.7898 | 0.2798 | 0.3891 | 0.0242 | 0.0470 | 0.0857 | 0.0523 | 4.13 |
| Br a | 0.1537 | 0.1088 | 0.5385 | 0.0257 | 0.0389 | 0.0907 | 0.0518 | 4.09 |
| Br a | 0.9816 | 0.9216 | 0.3288 | 0.0197 | 0.0358 | 0.0508 | 0.0355 | 2.80 |
| Br a | 0.4126 | 0.1342 | 0.2560 | 0.0285 | 0.0598 | 0.1131 | 0.0672 | 5.30 |
| Br a | 0.1287 | 0.4847 | 0.2965 | 0.0203 | 0.0315 | 0.0636 | 0.0385 | 3.04 |
| Br a | 0.3793 | 0.7281 | 0.3682 | 0.0180 | 0.0305 | 0.0729 | 0.0405 | 3.20 |
| Te a | 0.3823 | 0.1692 | 0.0387 | 0.0241 | 0.0246 | 0.0466 | 0.0318 | 2.51 |
| Te a | 0.0171 | 0.5018 | 0.0758 | 0.0183 | 0.0259 | 0.0444 | 0.0295 | 2.33 |
| Te a | 0.8662 | 0.0820 | 0.5282 | 0.0215 | 0.0240 | 0.0384 | 0.0280 | 2.21 |
| Er a | 0.3100 | 0.4997 | 0.7547 | 0.0160 | 0.0226 | 0.0338 | 0.0241 | 1.90 |
| Er a | 0.5723 | 0.7170 | 0.5672 | 0.0143 | 0.0222 | 0.0343 | 0.0236 | 1.86 |
| Er a | 0.0762 | 0.6851 | 0.4631 | 0.0164 | 0.0185 | 0.0283 | 0.0211 | 1.66 |

| T (K) | Mean U of Cl | Mean U of K | Mean U of Br | Mean U of Te | Mean U of Er |
| --- | --- | --- | --- | --- | --- |
| 0 | 0.0037 | 0.0064 | 0.0036 | 0.0019 | 0.0016 |
| 100 | 0.0111 | 0.0241 | 0.0166 | 0.0102 | 0.0078 |
| 200 | 0.0208 | 0.0468 | 0.0324 | 0.0199 | 0.0153 |
| 300 | 0.0307 | 0.0697 | 0.0484 | 0.0298 | 0.0229 |
| 400 | 0.0407 | 0.0928 | 0.0644 | 0.0396 | 0.0305 |
| 600 | 0.0609 | 0.1390 | 0.0966 | 0.0593 | 0.0457 |
| 900 | 0.0912 | 0.2083 | 0.1448 | 0.0890 | 0.0686 |

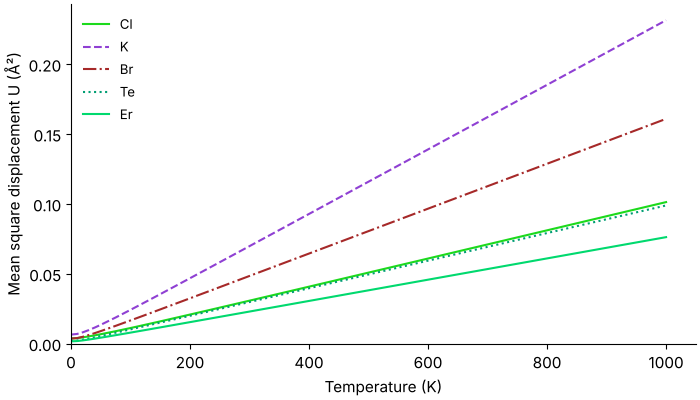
The harmonic mean square displacement along one direction in ordering F3-1, averaged over directions and over each element's atoms. What remains at 0 K is zero-point motion.

#### The strongest X-ray line, worked through

For 0 1 1, d = 7.8414 Å, so 2θ = 11.28° and sin θ/λ = 0.0638 per Å. Each element's sum is over its atoms in the calculated cell of 29, and holds their phases and thermal factors.

| Element | f (electrons) | Sum, real part | Imaginary part |
| --- | --- | --- | --- |
| Cl | 16.22 | 2.074 | 1.513 |
| K | 17.81 | 0.903 | 0.317 |
| Br | 33.88 | −2.487 | 0.236 |
| Te | 50.27 | −1.380 | −0.145 |
| Er | 66.00 | 0.354 | 2.751 |

Adding f times each sum gives |F| = 227.2 electrons. The line's strength is |F|² times the number of equivalent reflections, 2, times the Lorentz and polarisation factor (1 + cos²2θ)/(sin²θ·cos θ) = 204.3. Neutrons have the same form without the factor 1 + cos²2θ.

#### Lines

From 2θ = 3.1° to 70°, 602 distinct reflections reach 1% of the strongest for X-rays or for neutrons. These are the 150 strongest. Reflections that overlap are listed apart.

| h k l | d (Å) | 2θ (°) | Equivalents | X-ray F (electrons) | X-ray strength (strongest = 100) | Neutron F (fm) | Neutron strength (strongest = 100) |
| --- | --- | --- | --- | --- | --- | --- | --- |
| 0 0 1 | 11.6871 | 7.56 | 2 | 73.5 | 23.5 | 28.8 | 100.0 |
| 0 1 0 | 9.8550 | 8.97 | 2 | 95.4 | 28.0 | 28.7 | 70.9 |
| 1 0 0 | 8.5498 | 10.34 | 2 | 70.3 | 11.4 | 11.7 | 8.8 |
| 0 1 1 | 7.8414 | 11.28 | 2 | 227.2 | 100.0 | 37.9 | 78.2 |
| 0 1 −1 | 7.2601 | 12.18 | 2 | 105.2 | 18.3 | 10.2 | 4.9 |
| 1 0 1 | 6.9933 | 12.65 | 2 | 166.1 | 42.4 | 21.7 | 20.5 |
| 1 0 −1 | 6.8112 | 12.99 | 2 | 54.9 | 4.4 | 17.1 | 12.0 |
| 1 1 0 | 6.8024 | 13.00 | 2 | 115.1 | 19.2 | 14.4 | 8.6 |
| 1 −1 0 | 6.1614 | 14.36 | 2 | 91.2 | 9.9 | 11.9 | 4.8 |
| 1 1 1 | 6.0831 | 14.55 | 2 | 164.8 | 31.4 | 27.0 | 24.0 |
| 0 0 2 | 5.8435 | 15.15 | 2 | 209.3 | 46.6 | 40.4 | 49.7 |
| 1 1 −1 | 5.6942 | 15.55 | 2 | 105.6 | 11.2 | 12.6 | 4.6 |
| −1 1 1 | 5.5163 | 16.05 | 2 | 218.8 | 45.2 | 24.6 | 16.4 |
| 1 −1 1 | 5.3867 | 16.44 | 2 | 148.1 | 19.7 | 25.3 | 16.5 |
| 0 1 2 | 5.2077 | 17.01 | 2 | 93.5 | 7.3 | 7.6 | 1.4 |
| 0 2 0 | 4.9275 | 17.99 | 2 | 215.0 | 34.6 | 31.8 | 22.0 |
| 1 0 2 | 4.8878 | 18.13 | 2 | 113.2 | 9.4 | 5.1 | 0.6 |
| 0 1 −2 | 4.8627 | 18.23 | 2 | 137.5 | 13.8 | 12.8 | 3.5 |
| 0 2 1 | 4.6728 | 18.98 | 2 | 155.2 | 16.1 | 12.9 | 3.3 |
| 1 2 1 | 4.2956 | 20.66 | 2 | 153.9 | 13.3 | 18.1 | 5.4 |
| 2 0 0 | 4.2749 | 20.76 | 2 | 118.6 | 7.8 | 12.7 | 2.6 |
| 1 −1 2 | 4.1802 | 21.24 | 2 | 142.6 | 10.8 | 14.1 | 3.1 |
| 1 −2 0 | 4.0963 | 21.68 | 2 | 119.5 | 7.3 | 19.7 | 5.8 |
| 2 1 0 | 4.0728 | 21.80 | 2 | 255.4 | 32.8 | 30.3 | 13.7 |
| 2 0 −1 | 3.9794 | 22.32 | 2 | 159.2 | 12.1 | 22.5 | 7.2 |
| 0 2 2 | 3.9207 | 22.66 | 2 | 120.9 | 6.8 | 22.9 | 7.3 |
| 2 1 1 | 3.9180 | 22.68 | 2 | 127.8 | 7.6 | 21.9 | 6.6 |
| 0 0 3 | 3.8957 | 22.81 | 2 | 154.9 | 11.0 | 25.7 | 9.1 |
| 2 −1 0 | 3.7865 | 23.48 | 2 | 129.1 | 7.2 | 10.3 | 1.4 |
| 2 1 −1 | 3.7778 | 23.53 | 2 | 140.6 | 8.5 | 11.0 | 1.6 |
| 2 −1 1 | 3.5964 | 24.74 | 2 | 119.0 | 5.5 | 38.1 | 17.0 |
| 1 0 3 | 3.5826 | 24.83 | 2 | 154.7 | 9.2 | 33.3 | 12.9 |
| 0 1 −3 | 3.5300 | 25.21 | 2 | 178.9 | 11.9 | 10.9 | 1.3 |
| 1 1 3 | 3.4969 | 25.45 | 2 | 145.7 | 7.7 | 26.1 | 7.5 |
| −1 2 2 | 3.4386 | 25.89 | 2 | 151.5 | 8.1 | 45.7 | 22.4 |
| 2 1 2 | 3.4371 | 25.90 | 2 | 115.7 | 4.7 | 26.7 | 7.6 |
| 1 2 −2 | 3.4110 | 26.10 | 2 | 82.2 | 2.3 | 44.2 | 20.6 |
| 2 0 −2 | 3.4056 | 26.15 | 2 | 178.3 | 10.9 | 38.5 | 15.6 |
| 2 2 1 | 3.3343 | 26.71 | 2 | 89.0 | 2.6 | 38.1 | 14.7 |
| 0 3 0 | 3.2850 | 27.12 | 2 | 258.5 | 21.3 | 58.3 | 33.3 |
| 1 −2 2 | 3.2758 | 27.20 | 2 | 219.6 | 15.2 | 45.1 | 19.8 |
| 1 1 −3 | 3.2751 | 27.21 | 2 | 140.4 | 6.2 | 45.6 | 20.3 |
| 1 −1 3 | 3.2507 | 27.41 | 2 | 113.2 | 4.0 | 32.5 | 10.1 |
| 0 3 1 | 3.2287 | 27.61 | 2 | 266.6 | 21.8 | 34.0 | 11.0 |
| 2 2 −1 | 3.2012 | 27.85 | 2 | 62.8 | 1.2 | 31.2 | 9.1 |
| 0 2 3 | 3.1790 | 28.05 | 2 | 176.6 | 9.2 | 61.2 | 34.4 |
| 1 3 0 | 3.1742 | 28.09 | 2 | 108.5 | 3.5 | 38.6 | 13.7 |
| 2 −1 2 | 3.1698 | 28.13 | 2 | 17.3 | 0.1 | 27.8 | 7.1 |
| 1 3 1 | 3.1318 | 28.48 | 2 | 81.0 | 1.9 | 45.7 | 18.7 |
| 0 3 −1 | 3.1001 | 28.77 | 2 | 349.0 | 34.2 | 72.5 | 46.0 |
| 2 −2 0 | 3.0807 | 28.96 | 2 | 19.3 | 0.1 | 31.6 | 8.6 |
| 2 2 2 | 3.0415 | 29.34 | 2 | 158.9 | 6.8 | 38.7 | 12.7 |
| 0 3 2 | 2.9640 | 30.13 | 2 | 33.6 | 0.3 | 33.9 | 9.2 |
| 2 −2 1 | 2.9580 | 30.19 | 2 | 104.5 | 2.8 | 57.7 | 26.7 |
| 0 0 4 | 2.9218 | 30.57 | 2 | 319.7 | 25.2 | 58.3 | 26.6 |
| 2 0 3 | 2.9199 | 30.59 | 2 | 220.5 | 12.0 | 55.4 | 24.0 |
| 2 1 3 | 2.9014 | 30.79 | 2 | 107.0 | 2.8 | 29.9 | 6.9 |
| −1 2 3 | 2.8986 | 30.82 | 2 | 281.4 | 19.2 | 60.6 | 28.2 |
| 3 0 0 | 2.8499 | 31.36 | 2 | 186.9 | 8.1 | 33.1 | 8.2 |
| 2 0 −3 | 2.8405 | 31.47 | 2 | 200.0 | 9.3 | 49.8 | 18.4 |
| 1 −3 1 | 2.8367 | 31.51 | 2 | 168.0 | 6.5 | 47.5 | 16.7 |
| 3 1 0 | 2.8136 | 31.78 | 2 | 238.7 | 12.9 | 40.9 | 12.2 |
| 1 0 4 | 2.7885 | 32.07 | 2 | 208.3 | 9.6 | 56.1 | 22.5 |
| 3 0 1 | 2.7866 | 32.09 | 2 | 180.3 | 7.2 | 40.3 | 11.6 |
| 0 3 −2 | 2.7727 | 32.26 | 2 | 340.7 | 25.5 | 83.8 | 49.7 |
| 3 1 1 | 2.7669 | 32.33 | 2 | 338.4 | 25.0 | 74.9 | 39.5 |
| 1 1 4 | 2.7616 | 32.39 | 2 | 292.8 | 18.6 | 48.9 | 16.8 |
| 3 0 −1 | 2.7513 | 32.52 | 2 | 508.0 | 55.6 | 118.4 | 97.6 |
| 0 1 −4 | 2.7435 | 32.61 | 2 | 166.6 | 5.9 | 60.2 | 25.1 |
| 2 3 0 | 2.7400 | 32.66 | 2 | 183.2 | 7.2 | 22.2 | 3.4 |
| −2 1 3 | 2.7227 | 32.87 | 2 | 240.9 | 12.2 | 64.6 | 28.5 |
| 3 1 −1 | 2.7051 | 33.09 | 2 | 172.6 | 6.2 | 39.2 | 10.4 |
| 1 3 −2 | 2.6941 | 33.23 | 2 | 126.9 | 3.3 | 31.7 | 6.7 |
| 3 −1 0 | 2.6677 | 33.57 | 2 | 33.6 | 0.2 | 32.1 | 6.8 |
| 2 3 −1 | 2.6199 | 34.20 | 2 | 205.4 | 8.2 | 18.6 | 2.2 |
| 0 2 4 | 2.6039 | 34.41 | 2 | 205.4 | 8.0 | 53.9 | 18.2 |
| 3 1 2 | 2.5857 | 34.66 | 2 | 243.7 | 11.2 | 53.2 | 17.5 |
| 3 2 1 | 2.5560 | 35.08 | 2 | 92.4 | 1.6 | 42.9 | 11.1 |
| 1 2 4 | 2.5464 | 35.22 | 2 | 265.4 | 12.8 | 42.4 | 10.8 |
| 3 2 −1 | 2.4860 | 36.10 | 2 | 231.6 | 9.2 | 36.9 | 7.8 |
| 0 4 0 | 2.4638 | 36.44 | 2 | 298.7 | 15.0 | 73.1 | 30.1 |
| −2 3 1 | 2.4548 | 36.58 | 2 | 210.8 | 7.4 | 43.7 | 10.7 |
| −2 2 3 | 2.4510 | 36.63 | 2 | 160.2 | 4.3 | 41.3 | 9.6 |
| 2 0 4 | 2.4439 | 36.74 | 2 | 126.1 | 2.6 | 43.6 | 10.6 |
| 2 1 4 | 2.4428 | 36.76 | 2 | 250.4 | 10.4 | 64.6 | 23.2 |
| 1 4 0 | 2.4328 | 36.92 | 2 | 192.8 | 6.1 | 50.0 | 13.8 |
| 1 4 1 | 2.4231 | 37.07 | 2 | 330.5 | 17.7 | 62.7 | 21.5 |
| −3 1 2 | 2.4224 | 37.08 | 2 | 154.8 | 3.9 | 42.9 | 10.0 |
| 3 2 2 | 2.4207 | 37.11 | 2 | 196.0 | 6.2 | 56.4 | 17.4 |
| 0 3 −3 | 2.4200 | 37.12 | 2 | 273.7 | 12.1 | 67.9 | 25.1 |
| 2 0 −4 | 2.3817 | 37.74 | 2 | 221.2 | 7.6 | 60.6 | 19.5 |
| 3 0 3 | 2.3311 | 38.59 | 2 | 282.4 | 11.8 | 54.6 | 15.2 |
| 1 −2 4 | 2.3227 | 38.74 | 2 | 248.2 | 9.1 | 51.0 | 13.1 |
| −2 1 4 | 2.3193 | 38.80 | 2 | 149.0 | 3.3 | 47.2 | 11.2 |
| 2 2 4 | 2.3044 | 39.06 | 2 | 113.2 | 1.8 | 39.6 | 7.8 |
| −1 4 1 | 2.2921 | 39.27 | 2 | 183.6 | 4.8 | 40.5 | 8.1 |
| 0 3 4 | 2.2730 | 39.62 | 2 | 144.5 | 2.9 | 44.7 | 9.7 |
| 1 0 5 | 2.2707 | 39.66 | 2 | 287.0 | 11.5 | 56.7 | 15.6 |
| 3 0 −3 | 2.2704 | 39.67 | 2 | 274.3 | 10.5 | 57.5 | 16.0 |
| 3 3 0 | 2.2675 | 39.72 | 2 | 211.8 | 6.2 | 44.7 | 9.6 |
| 3 3 1 | 2.2582 | 39.89 | 2 | 193.9 | 5.2 | 54.1 | 14.0 |
| 1 3 4 | 2.2478 | 40.08 | 2 | 304.9 | 12.7 | 62.1 | 18.4 |
| 0 1 −5 | 2.2355 | 40.31 | 2 | 53.4 | 0.4 | 37.9 | 6.8 |
| 2 4 1 | 2.2286 | 40.44 | 2 | 195.6 | 5.1 | 42.7 | 8.5 |
| 3 2 3 | 2.2201 | 40.60 | 2 | 131.5 | 2.3 | 40.7 | 7.7 |
| 0 4 −2 | 2.2094 | 40.81 | 2 | 111.8 | 1.6 | 38.9 | 7.0 |
| −1 1 5 | 2.2066 | 40.86 | 2 | 300.0 | 11.8 | 56.6 | 14.7 |
| 3 −1 3 | 2.2060 | 40.87 | 2 | 188.9 | 4.7 | 50.0 | 11.5 |
| −3 1 3 | 2.1962 | 41.07 | 2 | 224.9 | 6.5 | 51.2 | 11.9 |
| −1 4 2 | 2.1956 | 41.08 | 2 | 249.6 | 8.0 | 45.8 | 9.5 |
| 3 −2 2 | 2.1828 | 41.33 | 2 | 153.1 | 3.0 | 40.5 | 7.4 |
| 3 3 2 | 2.1701 | 41.58 | 2 | 159.9 | 3.2 | 45.3 | 9.1 |
| 1 1 −5 | 2.1607 | 41.77 | 2 | 226.2 | 6.4 | 39.8 | 7.0 |
| 4 0 0 | 2.1375 | 42.25 | 2 | 232.2 | 6.5 | 44.9 | 8.7 |
| 4 1 0 | 2.1334 | 42.33 | 2 | 140.7 | 2.4 | 39.4 | 6.7 |
| 4 0 1 | 2.1130 | 42.76 | 2 | 225.2 | 6.0 | 41.4 | 7.3 |
| 3 3 −2 | 2.0618 | 43.88 | 2 | 163.9 | 3.0 | 49.9 | 10.1 |
| 3 −3 0 | 2.0538 | 44.06 | 2 | 226.6 | 5.7 | 46.2 | 8.6 |
| −2 4 1 | 2.0353 | 44.48 | 2 | 311.5 | 10.5 | 65.2 | 16.8 |
| −3 3 1 | 2.0328 | 44.54 | 2 | 267.9 | 7.7 | 56.0 | 12.4 |
| 2 4 −2 | 2.0291 | 44.62 | 2 | 278.2 | 8.3 | 56.2 | 12.4 |
| 1 −3 4 | 2.0219 | 44.79 | 2 | 355.4 | 13.4 | 66.0 | 17.0 |
| 3 −2 3 | 2.0100 | 45.07 | 2 | 257.1 | 6.9 | 58.4 | 13.2 |
| 0 5 0 | 1.9710 | 46.01 | 2 | 240.1 | 5.8 | 44.1 | 7.3 |
| −2 4 2 | 1.9648 | 46.17 | 2 | 131.7 | 1.7 | 42.6 | 6.7 |
| 3 4 0 | 1.9631 | 46.21 | 2 | 237.9 | 5.6 | 49.1 | 8.9 |
| 2 3 −4 | 1.9209 | 47.28 | 2 | 206.3 | 4.0 | 50.8 | 9.2 |
| 3 3 −3 | 1.8981 | 47.89 | 2 | 222.4 | 4.5 | 66.8 | 15.5 |
| 0 1 −6 | 1.8831 | 48.29 | 2 | 235.5 | 5.0 | 64.4 | 14.2 |
| 2 −3 4 | 1.8552 | 49.06 | 2 | 161.3 | 2.2 | 45.5 | 6.9 |
| 0 4 −4 | 1.8150 | 50.23 | 2 | 213.9 | 3.7 | 66.0 | 14.0 |
| −3 4 1 | 1.7683 | 51.65 | 2 | 187.4 | 2.7 | 53.3 | 8.7 |
| 1 4 5 | 1.7619 | 51.85 | 2 | 354.5 | 9.6 | 90.4 | 24.9 |
| 3 3 −4 | 1.7289 | 52.92 | 2 | 301.9 | 6.6 | 84.2 | 20.9 |
| −4 2 3 | 1.7065 | 53.67 | 2 | 115.1 | 0.9 | 52.7 | 8.0 |
| 3 5 0 | 1.7024 | 53.81 | 2 | 133.8 | 1.3 | 50.8 | 7.4 |
| 4 4 0 | 1.7006 | 53.87 | 2 | 259.3 | 4.7 | 56.2 | 9.1 |
| 3 4 −3 | 1.6986 | 53.94 | 2 | 223.2 | 3.5 | 58.5 | 9.8 |
| 4 −3 1 | 1.6925 | 54.15 | 2 | 256.5 | 4.5 | 65.1 | 12.0 |
| 4 4 2 | 1.6671 | 55.04 | 2 | 193.6 | 2.5 | 55.2 | 8.4 |
| 5 1 −2 | 1.6265 | 56.54 | 2 | 114.4 | 0.8 | 51.3 | 7.0 |
| 0 2 7 | 1.6202 | 56.78 | 2 | 108.4 | 0.7 | 64.1 | 10.8 |
| 3 −4 3 | 1.5943 | 57.78 | 2 | 173.9 | 1.8 | 54.2 | 7.5 |
| 2 6 1 | 1.5909 | 57.92 | 2 | 136.8 | 1.1 | 51.8 | 6.9 |
| 5 −2 0 | 1.5678 | 58.86 | 2 | 110.6 | 0.7 | 53.6 | 7.2 |
| −2 4 6 | 1.4493 | 64.21 | 2 | 178.6 | 1.5 | 66.1 | 9.6 |
| 6 1 −1 | 1.4134 | 66.05 | 2 | 275.5 | 3.4 | 66.4 | 9.3 |
| 2 0 8 | 1.3943 | 67.07 | 2 | 218.2 | 2.0 | 64.5 | 8.6 |
| 2 0 −8 | 1.3708 | 68.38 | 2 | 230.7 | 2.2 | 59.7 | 7.1 |
| −5 1 5 | 1.3432 | 69.98 | 2 | 199.7 | 1.6 | 60.6 | 7.1 |

### Ordering F3-361

DFT's static cell, in P1, has a = 12.017, b = 12.712 and c = 13.767 Å, with α = 79.2°, β = 81.2° and γ = 86.9°. The thermal strain comes from the learned potential's phonons in twelve strained cells. To first order it is the elastic compliance times Σ E·γ/V, where E is a mode's energy with its zero-point part, γ its Grüneisen tensor and V the volume. At 300 K that gives 0.93%, 0.78% and 1.61% along a, b and c. The cell then has a = 12.130, b = 12.810 and c = 13.989 Å, with α = 78.6°, β = 81.1° and γ = 86.7°, which is 3.1% larger in volume. The fractional coordinates are left as DFT's.

#### Thermal motion

An atom of mass m has U = Σ E·e·e*/(m·ω²), averaged over the mesh's wave vectors and summed over the branches, where E is a mode's energy with its zero-point part and e the atom's part of its eigenvector. These come from the learned potential's harmonic phonons, on a mesh of 8×6×6. A finite mesh misses a little of the longest waves' motion. At 300 K the distinct sites have the following, in Å², with B = 8π²U for the mean.

| Element and Wyckoff letter | x | y | z | Least U | Middle | Greatest | Mean U | B |
| --- | --- | --- | --- | --- | --- | --- | --- | --- |
| Cl a | 0.3839 | 0.7590 | 0.5000 | 0.0160 | 0.0265 | 0.0321 | 0.0249 | 1.96 |
| Cl a | 0.6087 | 0.0785 | 0.2854 | 0.0158 | 0.0306 | 0.0455 | 0.0306 | 2.42 |
| Cl a | 0.4009 | 0.0350 | 0.5077 | 0.0231 | 0.0291 | 0.0766 | 0.0430 | 3.39 |
| Br a | 0.4073 | 0.8275 | 0.7264 | 0.0191 | 0.0242 | 0.0511 | 0.0314 | 2.48 |
| Cl a | 0.3800 | 0.2567 | 0.0088 | 0.0168 | 0.0249 | 0.0302 | 0.0240 | 1.89 |
| Cl a | 0.6020 | 0.5739 | 0.7835 | 0.0155 | 0.0313 | 0.0492 | 0.0320 | 2.53 |
| Br a | 0.4026 | 0.5446 | 0.0150 | 0.0211 | 0.0301 | 0.1114 | 0.0542 | 4.28 |
| Br a | 0.4031 | 0.3249 | 0.2349 | 0.0204 | 0.0228 | 0.0559 | 0.0330 | 2.61 |
| K a | 0.7753 | 0.3884 | 0.7025 | 0.0325 | 0.0526 | 0.1196 | 0.0682 | 5.39 |
| K a | 0.7791 | 0.8881 | 0.2109 | 0.0310 | 0.0498 | 0.1061 | 0.0623 | 4.92 |
| Br a | 0.0004 | 0.4337 | 0.0862 | 0.0223 | 0.0262 | 0.0656 | 0.0380 | 3.00 |
| Br a | 0.9499 | 0.2096 | 0.8491 | 0.0424 | 0.0766 | 0.1297 | 0.0829 | 6.55 |
| Br a | 0.8932 | 0.4076 | 0.3742 | 0.0253 | 0.0557 | 0.0766 | 0.0525 | 4.15 |
| Br a | 0.8588 | 0.6086 | 0.8948 | 0.0263 | 0.0479 | 0.0900 | 0.0547 | 4.32 |
| Br a | 0.2092 | 0.4241 | 0.8977 | 0.0233 | 0.0254 | 0.1112 | 0.0533 | 4.21 |
| Br a | 0.9402 | 0.6111 | 0.6220 | 0.0468 | 0.0605 | 0.1494 | 0.0856 | 6.76 |
| Br a | 0.0085 | 0.7509 | 0.0775 | 0.0275 | 0.0561 | 0.0879 | 0.0571 | 4.51 |
| Br a | 0.1399 | 0.2257 | 0.2545 | 0.0208 | 0.0263 | 0.1044 | 0.0505 | 3.99 |
| Br a | 0.1882 | 0.5383 | 0.2365 | 0.0230 | 0.0380 | 0.0630 | 0.0413 | 3.26 |
| Br a | 0.2869 | 0.8163 | 0.0648 | 0.0335 | 0.0616 | 0.1918 | 0.0956 | 7.55 |
| Br a | 0.3701 | 0.5504 | 0.6792 | 0.0162 | 0.0251 | 0.0389 | 0.0267 | 2.11 |
| Cl a | 0.5191 | 0.8047 | 0.2344 | 0.0228 | 0.0336 | 0.0650 | 0.0405 | 3.19 |
| Br a | 0.5977 | 0.2681 | 0.4578 | 0.0285 | 0.0597 | 0.0943 | 0.0608 | 4.80 |
| Br a | 0.4366 | 0.0285 | 0.8773 | 0.0338 | 0.0413 | 0.1938 | 0.0896 | 7.08 |
| Cl a | 0.6620 | 0.5517 | 0.5334 | 0.0230 | 0.0359 | 0.0506 | 0.0365 | 2.88 |
| Br a | 0.7488 | 0.1207 | 0.6991 | 0.0249 | 0.0595 | 0.1589 | 0.0811 | 6.40 |
| Br a | 0.7109 | 0.8216 | 0.6906 | 0.0200 | 0.0344 | 0.0796 | 0.0447 | 3.53 |
| Br a | 0.6454 | 0.8489 | 0.4478 | 0.0172 | 0.0305 | 0.0762 | 0.0413 | 3.26 |
| Br a | 0.0036 | 0.9301 | 0.5804 | 0.0223 | 0.0255 | 0.0721 | 0.0400 | 3.16 |
| Br a | 0.9489 | 0.7116 | 0.3556 | 0.0386 | 0.0696 | 0.1404 | 0.0828 | 6.54 |
| Br a | 0.9006 | 0.9059 | 0.8695 | 0.0258 | 0.0509 | 0.0853 | 0.0540 | 4.26 |
| Br a | 0.8587 | 0.1068 | 0.3939 | 0.0254 | 0.0431 | 0.0847 | 0.0511 | 4.03 |
| Br a | 0.2133 | 0.9278 | 0.3889 | 0.0228 | 0.0256 | 0.0934 | 0.0472 | 3.73 |
| Br a | 0.9370 | 0.1198 | 0.1186 | 0.0460 | 0.0572 | 0.1333 | 0.0788 | 6.22 |
| Br a | 0.0090 | 0.2506 | 0.5717 | 0.0272 | 0.0569 | 0.0959 | 0.0600 | 4.74 |
| Br a | 0.1432 | 0.7296 | 0.7518 | 0.0204 | 0.0281 | 0.0982 | 0.0489 | 3.86 |
| Br a | 0.1950 | 0.0446 | 0.7231 | 0.0233 | 0.0378 | 0.0652 | 0.0421 | 3.33 |
| Br a | 0.2883 | 0.3214 | 0.5409 | 0.0302 | 0.0726 | 0.1219 | 0.0749 | 5.92 |
| Cl a | 0.3864 | 0.0549 | 0.1858 | 0.0158 | 0.0246 | 0.0435 | 0.0280 | 2.21 |
| Br a | 0.5070 | 0.2863 | 0.7325 | 0.0227 | 0.0348 | 0.0647 | 0.0407 | 3.21 |
| Br a | 0.5966 | 0.7723 | 0.9637 | 0.0351 | 0.0477 | 0.0980 | 0.0603 | 4.76 |
| Br a | 0.4542 | 0.5357 | 0.3676 | 0.0346 | 0.0377 | 0.1089 | 0.0604 | 4.77 |
| Br a | 0.6704 | 0.0504 | 0.0253 | 0.0238 | 0.0327 | 0.0579 | 0.0382 | 3.01 |
| Br a | 0.7452 | 0.6253 | 0.2055 | 0.0247 | 0.0553 | 0.1628 | 0.0810 | 6.39 |
| Br a | 0.7098 | 0.3285 | 0.1881 | 0.0198 | 0.0308 | 0.0751 | 0.0419 | 3.31 |
| Br a | 0.6418 | 0.3461 | 0.9468 | 0.0164 | 0.0308 | 0.0737 | 0.0403 | 3.18 |
| Te a | 0.9550 | 0.5937 | 0.2242 | 0.0198 | 0.0298 | 0.0562 | 0.0353 | 2.79 |
| Te a | 0.9148 | 0.2513 | 0.2436 | 0.0212 | 0.0262 | 0.0540 | 0.0338 | 2.67 |
| Te a | 0.4731 | 0.4087 | 0.5284 | 0.0245 | 0.0288 | 0.0438 | 0.0324 | 2.56 |
| Te a | 0.9590 | 0.0917 | 0.7171 | 0.0200 | 0.0300 | 0.0596 | 0.0366 | 2.89 |
| Te a | 0.9180 | 0.7491 | 0.7418 | 0.0212 | 0.0275 | 0.0585 | 0.0357 | 2.82 |
| Te a | 0.4717 | 0.9096 | 0.0369 | 0.0242 | 0.0390 | 0.0446 | 0.0359 | 2.84 |
| Er a | 0.2401 | 0.3968 | 0.1029 | 0.0173 | 0.0232 | 0.0365 | 0.0257 | 2.03 |
| Er a | 0.4497 | 0.9361 | 0.3542 | 0.0138 | 0.0220 | 0.0392 | 0.0250 | 1.98 |
| Er a | 0.5523 | 0.7011 | 0.6165 | 0.0144 | 0.0205 | 0.0335 | 0.0228 | 1.80 |
| Er a | 0.2451 | 0.8987 | 0.5942 | 0.0170 | 0.0231 | 0.0373 | 0.0258 | 2.04 |
| Er a | 0.4453 | 0.4312 | 0.8585 | 0.0145 | 0.0231 | 0.0374 | 0.0250 | 1.97 |
| Er a | 0.5496 | 0.2037 | 0.1227 | 0.0142 | 0.0205 | 0.0319 | 0.0222 | 1.75 |

| T (K) | Mean U of Cl | Mean U of Br | Mean U of K | Mean U of Te | Mean U of Er |
| --- | --- | --- | --- | --- | --- |
| 0 | 0.0038 | 0.0037 | 0.0064 | 0.0020 | 0.0016 |
| 100 | 0.0117 | 0.0191 | 0.0227 | 0.0119 | 0.0083 |
| 200 | 0.0219 | 0.0375 | 0.0438 | 0.0234 | 0.0163 |
| 300 | 0.0324 | 0.0560 | 0.0653 | 0.0349 | 0.0244 |
| 400 | 0.0430 | 0.0746 | 0.0868 | 0.0465 | 0.0325 |
| 600 | 0.0643 | 0.1118 | 0.1300 | 0.0697 | 0.0487 |
| 900 | 0.0963 | 0.1676 | 0.1949 | 0.1045 | 0.0730 |

#### The strongest X-ray line, worked through

For 1 1 1, d = 8.3533 Å, so 2θ = 10.58° and sin θ/λ = 0.0599 per Å. Each element's sum is over its atoms in the calculated cell of 58, and holds their phases and thermal factors.

| Element | f (electrons) | Sum, real part | Imaginary part |
| --- | --- | --- | --- |
| Cl | 16.31 | 0.010 | −4.372 |
| Br | 34.00 | −1.228 | 0.467 |
| K | 17.93 | 1.348 | −1.397 |
| Te | 50.47 | −3.117 | 0.134 |
| Er | 66.21 | 1.090 | −5.367 |

Adding f times each sum gives |F| = 441.1 electrons. The line's strength is |F|² times the number of equivalent reflections, 2, times the Lorentz and polarisation factor (1 + cos²2θ)/(sin²θ·cos θ) = 232.2. Neutrons have the same form without the factor 1 + cos²2θ.

#### Lines

From 2θ = 3.1° to 70°, 568 distinct reflections reach 1% of the strongest for X-rays or for neutrons. These are the 150 strongest. Reflections that overlap are listed apart.

| h k l | d (Å) | 2θ (°) | Equivalents | X-ray F (electrons) | X-ray strength (strongest = 100) | Neutron F (fm) | Neutron strength (strongest = 100) |
| --- | --- | --- | --- | --- | --- | --- | --- |
| 1 0 0 | 11.9801 | 7.37 | 2 | 165.1 | 29.0 | 58.3 | 94.6 |
| 0 1 1 | 10.2434 | 8.63 | 2 | 272.3 | 57.5 | 51.6 | 54.2 |
| 0 1 −1 | 8.4421 | 10.47 | 2 | 184.5 | 17.9 | 18.9 | 5.0 |
| 1 1 1 | 8.3533 | 10.58 | 2 | 441.1 | 100.0 | 85.8 | 100.0 |
| −1 1 1 | 7.3197 | 12.08 | 2 | 220.7 | 19.1 | 42.2 | 18.6 |
| 1 −1 1 | 7.1470 | 12.37 | 2 | 303.3 | 34.5 | 52.2 | 27.1 |
| 0 0 2 | 6.7828 | 13.04 | 2 | 257.9 | 22.4 | 36.2 | 11.7 |
| 1 1 −1 | 6.6786 | 13.25 | 2 | 128.9 | 5.4 | 28.3 | 7.0 |
| 1 0 2 | 6.3100 | 14.02 | 2 | 351.8 | 35.9 | 53.6 | 22.3 |
| 0 2 0 | 6.2761 | 14.10 | 2 | 207.6 | 12.4 | 15.3 | 1.8 |
| 2 0 0 | 5.9900 | 14.78 | 2 | 403.8 | 42.6 | 65.3 | 29.9 |
| 1 2 0 | 5.6246 | 15.74 | 2 | 495.4 | 56.3 | 53.8 | 17.9 |
| 1 0 −2 | 5.5649 | 15.91 | 2 | 179.2 | 7.2 | 18.7 | 2.1 |
| 1 −2 0 | 5.4965 | 16.11 | 2 | 350.7 | 26.9 | 55.9 | 18.4 |
| 0 2 2 | 5.1217 | 17.30 | 2 | 426.4 | 34.4 | 64.0 | 21.1 |
| 2 −1 1 | 5.0599 | 17.51 | 2 | 212.1 | 8.3 | 14.2 | 1.0 |
| 1 2 2 | 4.9534 | 17.89 | 2 | 275.8 | 13.4 | 35.8 | 6.2 |
| −2 1 1 | 4.8950 | 18.11 | 2 | 259.5 | 11.6 | 33.1 | 5.2 |
| 0 1 3 | 4.5407 | 19.53 | 2 | 198.8 | 5.8 | 22.5 | 2.1 |
| 1 1 3 | 4.4850 | 19.78 | 2 | 281.7 | 11.4 | 31.7 | 4.0 |
| 2 −2 0 | 4.2738 | 20.77 | 2 | 315.1 | 12.9 | 42.9 | 6.6 |
| 2 0 −2 | 4.1966 | 21.15 | 2 | 216.0 | 5.8 | 9.2 | 0.3 |
| 2 2 2 | 4.1766 | 21.26 | 2 | 248.5 | 7.6 | 22.2 | 1.7 |
| 0 1 −3 | 4.0160 | 22.12 | 2 | 452.2 | 23.3 | 43.8 | 6.1 |
| 3 0 0 | 3.9934 | 22.24 | 2 | 269.4 | 8.2 | 41.5 | 5.4 |
| 1 −1 3 | 3.9540 | 22.47 | 2 | 316.4 | 11.0 | 50.8 | 8.0 |
| 1 2 −2 | 3.8944 | 22.82 | 2 | 424.2 | 19.2 | 64.7 | 12.5 |
| 0 3 −1 | 3.7985 | 23.40 | 2 | 329.7 | 11.0 | 23.1 | 1.5 |
| 3 −1 1 | 3.7145 | 23.94 | 2 | 315.2 | 9.6 | 45.2 | 5.6 |
| 3 0 2 | 3.6840 | 24.14 | 2 | 293.5 | 8.2 | 65.3 | 11.5 |
| 1 1 −3 | 3.6766 | 24.19 | 2 | 166.4 | 2.6 | 50.6 | 6.9 |
| 1 −3 1 | 3.6370 | 24.46 | 2 | 310.7 | 8.9 | 60.2 | 9.5 |
| 2 3 1 | 3.5840 | 24.82 | 2 | 166.3 | 2.5 | 81.0 | 16.7 |
| 2 −1 3 | 3.5387 | 25.15 | 2 | 322.5 | 9.1 | 54.5 | 7.4 |
| 0 3 3 | 3.4145 | 26.08 | 2 | 372.7 | 11.2 | 66.0 | 10.1 |
| 3 2 0 | 3.4128 | 26.09 | 2 | 276.9 | 6.2 | 37.7 | 3.3 |
| 1 3 3 | 3.4052 | 26.15 | 2 | 484.6 | 18.8 | 66.4 | 10.2 |
| 1 0 4 | 3.3955 | 26.22 | 2 | 273.3 | 6.0 | 96.2 | 21.2 |
| 3 2 2 | 3.3743 | 26.39 | 2 | 300.6 | 7.1 | 76.8 | 13.4 |
| −2 1 3 | 3.3733 | 26.40 | 2 | 150.1 | 1.8 | 103.1 | 24.1 |
| −2 3 1 | 3.3427 | 26.65 | 2 | 281.0 | 6.1 | 65.0 | 9.4 |
| 2 2 −2 | 3.3393 | 26.67 | 2 | 335.3 | 8.6 | 58.4 | 7.6 |
| 1 2 4 | 3.2726 | 27.23 | 2 | 40.4 | 0.1 | 58.5 | 7.3 |
| 3 0 −2 | 3.2409 | 27.50 | 2 | 270.9 | 5.3 | 90.8 | 17.3 |
| 2 −3 1 | 3.2304 | 27.59 | 2 | 83.8 | 0.5 | 75.8 | 12.0 |
| 2 3 −1 | 3.1858 | 27.98 | 2 | 495.4 | 17.0 | 86.2 | 15.1 |
| −1 3 3 | 3.1744 | 28.09 | 2 | 879.4 | 53.3 | 190.7 | 73.2 |
| 2 1 −3 | 3.1640 | 28.18 | 2 | 70.2 | 0.3 | 53.2 | 5.7 |
| 2 0 4 | 3.1550 | 28.26 | 2 | 303.5 | 6.3 | 79.6 | 12.6 |
| 2 3 3 | 3.1521 | 28.29 | 2 | 99.9 | 0.7 | 66.6 | 8.8 |
| 0 4 0 | 3.1381 | 28.42 | 2 | 97.0 | 0.6 | 67.5 | 9.0 |
| 2 2 4 | 3.0663 | 29.10 | 2 | 186.5 | 2.2 | 79.3 | 11.8 |
| 3 −1 3 | 3.0194 | 29.56 | 2 | 277.6 | 4.8 | 65.5 | 7.8 |
| 3 3 1 | 3.0182 | 29.57 | 2 | 613.6 | 23.2 | 147.9 | 39.9 |
| 1 −4 0 | 3.0150 | 29.61 | 2 | 212.5 | 2.8 | 131.6 | 31.6 |
| 3 −2 2 | 3.0109 | 29.65 | 2 | 297.3 | 5.4 | 66.5 | 8.0 |
| 4 0 0 | 2.9950 | 29.81 | 2 | 548.9 | 18.3 | 104.6 | 19.7 |
| 4 1 1 | 2.9835 | 29.93 | 2 | 207.3 | 2.6 | 80.9 | 11.7 |
| −1 4 2 | 2.9194 | 30.60 | 2 | 322.0 | 6.0 | 76.9 | 10.1 |
| 4 0 2 | 2.9005 | 30.80 | 2 | 611.1 | 21.1 | 101.5 | 17.4 |
| 4 −1 1 | 2.8888 | 30.93 | 2 | 580.9 | 18.9 | 156.8 | 41.3 |
| 0 3 −3 | 2.8140 | 31.77 | 2 | 336.9 | 6.0 | 49.8 | 4.0 |
| −2 3 3 | 2.8100 | 31.82 | 2 | 646.8 | 22.1 | 160.2 | 40.8 |
| 3 2 −2 | 2.8021 | 31.91 | 2 | 372.0 | 7.3 | 82.9 | 10.9 |
| 3 0 4 | 2.7937 | 32.01 | 2 | 255.4 | 3.4 | 89.9 | 12.7 |
| 3 3 3 | 2.7844 | 32.12 | 2 | 99.8 | 0.5 | 68.1 | 7.2 |
| 1 −3 3 | 2.7844 | 32.12 | 2 | 288.9 | 4.3 | 69.0 | 7.4 |
| −4 1 1 | 2.7769 | 32.21 | 2 | 244.0 | 3.1 | 81.3 | 10.3 |
| 1 −2 4 | 2.7643 | 32.36 | 2 | 620.7 | 19.6 | 142.7 | 31.4 |
| 2 −4 0 | 2.7482 | 32.55 | 2 | 365.5 | 6.7 | 60.8 | 5.6 |
| 4 2 0 | 2.7329 | 32.74 | 2 | 462.0 | 10.6 | 106.3 | 17.1 |
| 3 3 −1 | 2.7314 | 32.76 | 2 | 463.8 | 10.7 | 120.9 | 22.0 |
| 4 1 3 | 2.7021 | 33.13 | 2 | 510.2 | 12.6 | 83.4 | 10.3 |
| 1 3 −3 | 2.6967 | 33.20 | 2 | 1034.5 | 51.5 | 242.5 | 86.5 |
| 3 1 −3 | 2.6751 | 33.47 | 2 | 251.4 | 3.0 | 67.1 | 6.5 |
| 1 2 −4 | 2.6377 | 33.96 | 2 | 366.3 | 6.1 | 82.2 | 9.5 |
| 2 −2 4 | 2.6230 | 34.16 | 2 | 555.3 | 13.9 | 135.8 | 25.7 |
| 1 −1 5 | 2.5665 | 34.93 | 2 | 161.8 | 1.1 | 68.4 | 6.3 |
| 0 4 4 | 2.5609 | 35.01 | 2 | 725.5 | 22.6 | 170.9 | 38.9 |
| 4 −1 3 | 2.5528 | 35.12 | 2 | 567.0 | 13.7 | 132.2 | 23.2 |
| 1 3 5 | 2.5311 | 35.44 | 2 | 554.2 | 12.8 | 101.7 | 13.5 |
| 4 −2 2 | 2.5299 | 35.45 | 2 | 214.1 | 1.9 | 77.9 | 7.9 |
| 0 3 5 | 2.5062 | 35.80 | 2 | 482.0 | 9.5 | 113.3 | 16.4 |
| 3 4 0 | 2.5017 | 35.87 | 2 | 355.9 | 5.1 | 93.5 | 11.2 |
| 2 −1 5 | 2.4684 | 36.37 | 2 | 340.7 | 4.6 | 97.4 | 11.8 |
| −3 3 3 | 2.4399 | 36.81 | 2 | 518.3 | 10.3 | 123.6 | 18.6 |
| 4 0 4 | 2.4273 | 37.00 | 2 | 294.0 | 3.3 | 80.6 | 7.8 |
| 4 3 3 | 2.4165 | 37.18 | 2 | 246.0 | 2.3 | 72.3 | 6.2 |
| 2 4 −2 | 2.4018 | 37.41 | 2 | 389.9 | 5.6 | 98.6 | 11.5 |
| 4 2 4 | 2.3965 | 37.50 | 2 | 570.1 | 12.0 | 95.5 | 10.7 |
| 3 −3 3 | 2.3823 | 37.73 | 2 | 606.7 | 13.4 | 119.9 | 16.7 |
| 5 0 2 | 2.3703 | 37.93 | 2 | 522.8 | 9.8 | 111.7 | 14.4 |
| −4 3 1 | 2.3640 | 38.03 | 2 | 515.8 | 9.5 | 102.0 | 11.9 |
| 5 −1 1 | 2.3498 | 38.27 | 2 | 500.0 | 8.8 | 88.7 | 8.9 |
| 4 3 −1 | 2.3345 | 38.53 | 2 | 290.6 | 2.9 | 90.3 | 9.1 |
| 2 5 3 | 2.3113 | 38.94 | 2 | 505.9 | 8.7 | 98.5 | 10.7 |
| 1 2 6 | 2.2974 | 39.18 | 2 | 440.8 | 6.5 | 87.2 | 8.3 |
| 1 0 6 | 2.2832 | 39.43 | 2 | 339.2 | 3.8 | 85.0 | 7.8 |
| 0 2 6 | 2.2704 | 39.67 | 2 | 396.1 | 5.1 | 83.9 | 7.5 |
| 0 0 6 | 2.2609 | 39.84 | 2 | 456.0 | 6.7 | 99.6 | 10.4 |
| 5 2 0 | 2.2596 | 39.86 | 2 | 681.3 | 14.9 | 137.9 | 20.0 |
| 3 −4 2 | 2.2490 | 40.06 | 2 | 299.0 | 2.8 | 82.8 | 7.2 |
| 3 3 −3 | 2.2262 | 40.49 | 2 | 340.9 | 3.6 | 76.1 | 5.9 |
| 2 0 6 | 2.2252 | 40.51 | 2 | 397.3 | 4.9 | 96.4 | 9.5 |
| 2 −5 1 | 2.2175 | 40.65 | 2 | 357.1 | 3.9 | 83.7 | 7.1 |
| 3 4 −2 | 2.1807 | 41.37 | 2 | 418.1 | 5.2 | 95.2 | 8.9 |
| 5 0 −2 | 2.1624 | 41.74 | 2 | 400.3 | 4.7 | 85.2 | 7.0 |
| 4 −4 0 | 2.1369 | 42.26 | 2 | 381.1 | 4.1 | 87.0 | 7.2 |
| 1 6 2 | 2.1112 | 42.80 | 2 | 629.8 | 10.9 | 137.2 | 17.5 |
| 0 4 −4 | 2.1105 | 42.81 | 2 | 393.5 | 4.3 | 86.7 | 7.0 |
| 1 −4 4 | 2.1045 | 42.94 | 2 | 522.5 | 7.4 | 102.8 | 9.7 |
| 0 6 0 | 2.0920 | 43.21 | 2 | 494.4 | 6.6 | 116.5 | 12.4 |
| 4 3 5 | 2.0836 | 43.39 | 2 | 638.2 | 10.8 | 125.1 | 14.2 |
| −4 4 2 | 2.0538 | 44.06 | 2 | 745.5 | 14.3 | 144.7 | 18.5 |
| 0 5 5 | 2.0487 | 44.17 | 2 | 441.0 | 5.0 | 87.6 | 6.7 |
| 3 −5 1 | 2.0486 | 44.17 | 2 | 432.8 | 4.8 | 101.5 | 9.0 |
| 5 2 −2 | 2.0223 | 44.78 | 2 | 343.2 | 2.9 | 99.5 | 8.5 |
| 2 0 −6 | 2.0202 | 44.83 | 2 | 361.7 | 3.2 | 101.8 | 8.9 |
| 0 1 7 | 1.9731 | 45.96 | 2 | 551.7 | 7.1 | 122.8 | 12.4 |
| 1 6 4 | 1.9650 | 46.16 | 2 | 388.4 | 3.5 | 90.2 | 6.6 |
| 3 −4 4 | 1.9240 | 47.20 | 2 | 392.3 | 3.4 | 96.3 | 7.3 |
| −4 5 1 | 1.8933 | 48.01 | 2 | 381.3 | 3.1 | 93.3 | 6.6 |
| −4 1 5 | 1.8905 | 48.09 | 2 | 495.5 | 5.2 | 118.0 | 10.6 |
| 5 3 5 | 1.8799 | 48.38 | 2 | 453.9 | 4.3 | 130.0 | 12.7 |
| 4 −5 1 | 1.8663 | 48.76 | 2 | 356.7 | 2.6 | 105.9 | 8.3 |
| 3 0 −6 | 1.8550 | 49.07 | 2 | 487.5 | 4.8 | 140.1 | 14.4 |
| −4 4 4 | 1.8299 | 49.79 | 2 | 367.4 | 2.6 | 96.5 | 6.7 |
| 1 7 1 | 1.8160 | 50.20 | 2 | 625.0 | 7.5 | 165.5 | 19.3 |
| −5 4 2 | 1.8111 | 50.34 | 2 | 293.1 | 1.6 | 106.4 | 7.9 |
| 4 −3 5 | 1.8054 | 50.51 | 2 | 519.3 | 5.1 | 96.9 | 6.6 |
| 6 3 −1 | 1.7563 | 52.03 | 2 | 339.6 | 2.0 | 111.4 | 8.2 |
| 2 7 3 | 1.7554 | 52.06 | 2 | 403.2 | 2.9 | 124.7 | 10.3 |
| 6 1 5 | 1.7522 | 52.16 | 2 | 334.6 | 2.0 | 93.0 | 5.7 |
| 1 2 8 | 1.7434 | 52.44 | 2 | 277.1 | 1.3 | 94.7 | 5.9 |
| −6 1 3 | 1.7307 | 52.86 | 2 | 386.1 | 2.5 | 100.1 | 6.5 |
| 7 2 2 | 1.6922 | 54.15 | 2 | 282.6 | 1.3 | 113.6 | 8.0 |
| 4 0 −6 | 1.6899 | 54.24 | 2 | 452.6 | 3.3 | 129.6 | 10.4 |
| −5 1 5 | 1.6859 | 54.38 | 2 | 465.3 | 3.5 | 98.2 | 6.0 |
| −2 7 3 | 1.6748 | 54.76 | 2 | 106.1 | 0.2 | 107.4 | 7.1 |
| 5 5 5 | 1.6707 | 54.91 | 2 | 346.2 | 1.9 | 98.9 | 6.0 |
| −3 1 7 | 1.6705 | 54.92 | 2 | 340.2 | 1.8 | 98.7 | 5.9 |
| −7 1 1 | 1.6527 | 55.56 | 2 | 350.1 | 1.9 | 122.5 | 9.0 |
| 5 6 2 | 1.6478 | 55.74 | 2 | 388.8 | 2.3 | 97.6 | 5.7 |
| 6 −4 2 | 1.6232 | 56.66 | 2 | 330.7 | 1.6 | 118.0 | 8.1 |
| 3 −7 1 | 1.5864 | 58.10 | 2 | 561.9 | 4.3 | 124.2 | 8.6 |
| 4 0 8 | 1.5775 | 58.46 | 2 | 373.4 | 1.9 | 114.2 | 7.2 |
| 1 −8 0 | 1.5502 | 59.59 | 2 | 435.5 | 2.5 | 109.6 | 6.4 |
| 6 6 2 | 1.5091 | 61.39 | 2 | 366.9 | 1.6 | 118.6 | 7.2 |
| 8 −1 3 | 1.4620 | 63.59 | 2 | 562.4 | 3.6 | 149.3 | 10.9 |
| 5 −2 8 | 1.3930 | 67.14 | 2 | 416.8 | 1.7 | 112.3 | 5.7 |

### Limits

As a test, six supercells were drawn from the harmonic phonons' own distribution of displacements, with zero-point motion. This is the rms force that the harmonic constants miss in them, as a share of the whole, at the first of 100, 300 and 600 K where it passes 40%. A large share need not shift an element's mean frequency much.

| T (K) | All atoms of ordering F3-1 | Cl | K | Br | Te | Er |
| --- | --- | --- | --- | --- | --- | --- |
| 300 | 36% | 35% | 65% | 37% | 35% | 32% |
| 600 | 51% | 41% | 82% | 54% | 51% | 46% |

| T (K) | All atoms of ordering F3-361 | Cl | Br | K | Te | Er |
| --- | --- | --- | --- | --- | --- | --- |
| 300 | 39% | 36% | 41% | 59% | 38% | 37% |
| 600 | 52% | 48% | 57% | 65% | 49% | 37% |

Texture, absorption, anomalous scattering and diffuse scattering are left out. No thermal expansion could be calculated for ordering F3-1, so its cell is the static one, and a warm sample's lines would shift. Each ordering is periodic, so lines that come only from its order would be weaker, broader or absent in a disordered sample. With the force constants interpolated between the supercell's own wave vectors, ordering F3-1 has imaginary modes down to 0.11i THz, which are left out of any sum that meets them. At q = (0, 1/6, 1/6) in the conventional cell's reciprocal axes, interpolation gives 0.11i THz, and a supercell that holds that wave vector gives 0.19 THz. So that mode is an artefact of the interpolation. With the force constants interpolated between the supercell's own wave vectors, ordering F3-361 has imaginary modes down to 0.22i THz, which are left out of any sum that meets them. At q = (1/8, −1/8, −1/4) in the conventional cell's reciprocal axes, interpolation gives 0.22i THz, and a supercell that holds that wave vector gives 0.20 THz. So that mode is an artefact of the interpolation. In ordering F3-1 51% of the rms force at 600 K isn't harmonic, so its values at that temperature and above are rough. For K in ordering F3-1 65% of the rms force isn't harmonic at 300 K, so that element's motion is rough from there. In ordering F3-361 52% of the rms force at 600 K isn't harmonic, so its values at that temperature and above are rough. For K in ordering F3-361 59% of the rms force isn't harmonic at 300 K, so that element's motion is rough from there. No separate long-range electric term is added to the phonons, so the splitting of longitudinal from transverse optical modes is missing at Γ and rough near it.

## Local structure and the atoms' vibrations of polymorph F3

The phonons here are calculated in the learned interatomic potential that was used for the structure search.

Total scattering and X-ray absorption fine structure see distances between atoms, blurred by vibration. Neighbours tend to move together, so the blur is less than their separate motions would give. For two atoms joined by the unit vector d, the mean square relative displacement is σ² = d·U₁·d + d·U₂·d − 2⟨(d·u₁)(d·u₂)⟩, where U is an atom's own mean square displacement and the last term is summed over all the phonons with their phases.

Polymorph F3 is an ensemble of orderings. This covers ordering F3-1 (P1, 29 atoms) and ordering F3-361 (P1, 58 atoms), which stand for 67% and 32% of its weight at 300 K, each for itself and for any uncalculated orderings that are assigned to it.

### Ordering F3-1

The phonons are the learned potential's, from a supercell of 1160 atoms and a mesh of 10×8×8 wave vectors. Distances are those of its static structure, with no thermal expansion.

#### Near contacts

Each row is a set of contacts that symmetry makes equal, in the first shell of its two elements. Two elements are listed if their shortest distance is within 1.25 times the larger of their nearest-neighbour distances. A shell ends at the widest gap in their distances that begins within 1.35 times the shortest. σ² is in Å². The last column is the share of the two atoms' separate motion at 300 K that their moving together removes.

| Pair | Length (Å) | In the primitive cell | σ² at 20 K | σ² at 100 K | σ² at 200 K | σ² at 300 K | σ² at 450 K | σ² at 600 K | Correlation |
| --- | --- | --- | --- | --- | --- | --- | --- | --- | --- |
| K–Cl | 3.189 | 1 | 0.0076 | 0.0119 | 0.0208 | 0.0304 | 0.0450 | 0.0597 | 54% |
| Br–Cl | 3.225 | 1 | 0.0047 | 0.0073 | 0.0124 | 0.0179 | 0.0265 | 0.0351 | 66% |
| Br–Cl | 3.269 | 1 | 0.0037 | 0.0049 | 0.0078 | 0.0110 | 0.0161 | 0.0212 | 69% |
| Br–Cl | 3.276 | 1 | 0.0037 | 0.0053 | 0.0086 | 0.0122 | 0.0179 | 0.0236 | 78% |
| Br–Cl | 3.346 | 1 | 0.0041 | 0.0053 | 0.0085 | 0.0121 | 0.0176 | 0.0233 | 80% |
| Br–Cl | 3.352 | 1 | 0.0038 | 0.0049 | 0.0077 | 0.0109 | 0.0159 | 0.0209 | 82% |
| Br–Cl | 3.397 | 1 | 0.0040 | 0.0053 | 0.0084 | 0.0120 | 0.0176 | 0.0232 | 90% |
| Br–Cl | 3.426 | 1 | 0.0048 | 0.0086 | 0.0151 | 0.0221 | 0.0326 | 0.0433 | 53% |
| Br–Cl | 3.461 | 1 | 0.0046 | 0.0077 | 0.0132 | 0.0192 | 0.0283 | 0.0376 | 62% |
| Br–Cl | 3.498 | 1 | 0.0046 | 0.0077 | 0.0132 | 0.0191 | 0.0282 | 0.0374 | 59% |
| Br–Cl | 3.535 | 1 | 0.0060 | 0.0123 | 0.0225 | 0.0330 | 0.0491 | 0.0653 | 47% |
| Br–Cl | 3.539 | 1 | 0.0070 | 0.0155 | 0.0288 | 0.0426 | 0.0634 | 0.0844 | 37% |
| Br–Cl | 3.554 | 1 | 0.0050 | 0.0078 | 0.0134 | 0.0194 | 0.0286 | 0.0380 | 65% |
| Br–Cl | 3.595 | 1 | 0.0051 | 0.0095 | 0.0169 | 0.0247 | 0.0365 | 0.0485 | 56% |
| Br–Cl | 3.652 | 1 | 0.0059 | 0.0105 | 0.0188 | 0.0275 | 0.0408 | 0.0542 | 70% |
| Br–Cl | 3.670 | 1 | 0.0053 | 0.0110 | 0.0198 | 0.0291 | 0.0431 | 0.0573 | 46% |
| Br–Cl | 3.688 | 1 | 0.0072 | 0.0185 | 0.0348 | 0.0515 | 0.0768 | 0.1022 | 30% |
| Br–Cl | 3.700 | 1 | 0.0088 | 0.0220 | 0.0417 | 0.0618 | 0.0923 | 0.1228 | 44% |
| Br–Cl | 3.706 | 1 | 0.0072 | 0.0174 | 0.0326 | 0.0482 | 0.0719 | 0.0956 | 36% |
| Br–Cl | 3.731 | 1 | 0.0059 | 0.0112 | 0.0201 | 0.0295 | 0.0438 | 0.0582 | 52% |
| Br–Cl | 3.766 | 1 | 0.0070 | 0.0160 | 0.0299 | 0.0442 | 0.0658 | 0.0875 | 42% |
| Br–Cl | 3.767 | 1 | 0.0054 | 0.0101 | 0.0180 | 0.0263 | 0.0391 | 0.0519 | 47% |
| Er–Cl | 2.609 | 1 | 0.0024 | 0.0027 | 0.0038 | 0.0052 | 0.0074 | 0.0097 | 87% |
| Er–Cl | 2.619 | 1 | 0.0025 | 0.0029 | 0.0042 | 0.0057 | 0.0082 | 0.0108 | 86% |
| Er–Cl | 2.647 | 1 | 0.0026 | 0.0031 | 0.0045 | 0.0062 | 0.0089 | 0.0117 | 88% |
| Er–Cl | 2.650 | 1 | 0.0026 | 0.0032 | 0.0047 | 0.0065 | 0.0093 | 0.0122 | 86% |
| Er–Cl | 2.684 | 1 | 0.0029 | 0.0034 | 0.0051 | 0.0071 | 0.0103 | 0.0135 | 87% |
| Er–Cl | 2.717 | 1 | 0.0030 | 0.0038 | 0.0058 | 0.0082 | 0.0119 | 0.0157 | 78% |
| Er–Cl | 2.739 | 1 | 0.0031 | 0.0040 | 0.0063 | 0.0088 | 0.0129 | 0.0170 | 81% |
| Er–Cl | 2.771 | 1 | 0.0033 | 0.0046 | 0.0074 | 0.0106 | 0.0155 | 0.0205 | 79% |
| Er–Cl | 2.813 | 1 | 0.0034 | 0.0046 | 0.0074 | 0.0106 | 0.0155 | 0.0205 | 69% |
| K–Br | 3.315 | 1 | 0.0068 | 0.0127 | 0.0231 | 0.0340 | 0.0506 | 0.0673 | 70% |
| K–Br | 3.317 | 1 | 0.0064 | 0.0117 | 0.0211 | 0.0311 | 0.0462 | 0.0614 | 49% |
| K–Br | 3.400 | 1 | 0.0077 | 0.0162 | 0.0301 | 0.0445 | 0.0664 | 0.0883 | 60% |
| K–Br | 3.461 | 1 | 0.0089 | 0.0206 | 0.0390 | 0.0579 | 0.0864 | 0.1150 | 65% |
| K–Br | 3.504 | 1 | 0.0091 | 0.0219 | 0.0416 | 0.0617 | 0.0922 | 0.1227 | 42% |
| K–Br | 3.506 | 1 | 0.0083 | 0.0191 | 0.0359 | 0.0532 | 0.0794 | 0.1057 | 45% |
| K–Br | 3.664 | 1 | 0.0151 | 0.0481 | 0.0940 | 0.1403 | 0.2100 | 0.2798 | 21% |
| K–Br | 4.162 | 1 | 0.0220 | 0.0812 | 0.1602 | 0.2396 | 0.3590 | 0.4785 | −25% |
| Te–Br | 2.466 | 1 | 0.0014 | 0.0015 | 0.0020 | 0.0026 | 0.0037 | 0.0048 | 95% |
| Te–Br | 2.480 | 1 | 0.0014 | 0.0015 | 0.0021 | 0.0028 | 0.0039 | 0.0052 | 95% |
| Te–Br | 2.485 | 1 | 0.0014 | 0.0015 | 0.0021 | 0.0028 | 0.0040 | 0.0052 | 96% |
| Te–Br | 2.496 | 1 | 0.0014 | 0.0016 | 0.0023 | 0.0031 | 0.0044 | 0.0057 | 96% |
| Te–Br | 2.532 | 1 | 0.0015 | 0.0018 | 0.0025 | 0.0034 | 0.0049 | 0.0064 | 94% |
| Te–Br | 2.535 | 1 | 0.0016 | 0.0019 | 0.0027 | 0.0038 | 0.0054 | 0.0071 | 91% |
| Te–Br | 2.560 | 1 | 0.0017 | 0.0020 | 0.0030 | 0.0042 | 0.0061 | 0.0080 | 95% |
| Te–Br | 2.560 | 1 | 0.0017 | 0.0020 | 0.0029 | 0.0041 | 0.0059 | 0.0078 | 92% |
| Te–Br | 2.646 | 1 | 0.0019 | 0.0025 | 0.0040 | 0.0057 | 0.0083 | 0.0109 | 88% |
| Te–Br | 2.757 | 1 | 0.0024 | 0.0035 | 0.0059 | 0.0085 | 0.0125 | 0.0166 | 84% |
| Te–Br | 2.866 | 1 | 0.0028 | 0.0044 | 0.0077 | 0.0113 | 0.0167 | 0.0221 | 79% |
| Te–Br | 2.881 | 1 | 0.0029 | 0.0049 | 0.0087 | 0.0127 | 0.0189 | 0.0251 | 86% |
| Te–Br | 2.900 | 1 | 0.0025 | 0.0038 | 0.0064 | 0.0093 | 0.0137 | 0.0182 | 84% |
| Te–Br | 2.901 | 1 | 0.0026 | 0.0041 | 0.0070 | 0.0102 | 0.0151 | 0.0201 | 78% |
| Te–Br | 3.035 | 1 | 0.0029 | 0.0047 | 0.0084 | 0.0122 | 0.0181 | 0.0240 | 76% |
| Te–Br | 3.035 | 1 | 0.0030 | 0.0051 | 0.0090 | 0.0132 | 0.0195 | 0.0259 | 80% |
| Te–Br | 3.143 | 1 | 0.0040 | 0.0091 | 0.0170 | 0.0251 | 0.0375 | 0.0499 | 74% |
| Te–Br | 3.159 | 1 | 0.0034 | 0.0066 | 0.0121 | 0.0178 | 0.0264 | 0.0351 | 67% |
| Er–Br | 2.750 | 1 | 0.0020 | 0.0025 | 0.0040 | 0.0057 | 0.0084 | 0.0111 | 89% |
| Er–Br | 2.754 | 1 | 0.0020 | 0.0027 | 0.0043 | 0.0062 | 0.0090 | 0.0119 | 89% |
| Er–Br | 2.782 | 1 | 0.0021 | 0.0027 | 0.0045 | 0.0064 | 0.0094 | 0.0124 | 84% |
| Er–Br | 2.816 | 1 | 0.0021 | 0.0030 | 0.0050 | 0.0073 | 0.0107 | 0.0141 | 86% |
| Er–Br | 2.858 | 1 | 0.0024 | 0.0035 | 0.0059 | 0.0085 | 0.0126 | 0.0167 | 76% |
| Er–Br | 2.863 | 1 | 0.0024 | 0.0036 | 0.0062 | 0.0090 | 0.0132 | 0.0175 | 84% |
| Er–Br | 2.880 | 1 | 0.0025 | 0.0038 | 0.0065 | 0.0095 | 0.0140 | 0.0186 | 80% |
| Er–Br | 2.884 | 1 | 0.0025 | 0.0039 | 0.0068 | 0.0098 | 0.0145 | 0.0193 | 77% |
| Er–Br | 2.887 | 1 | 0.0028 | 0.0047 | 0.0084 | 0.0123 | 0.0183 | 0.0243 | 79% |
| Er–Br | 2.894 | 1 | 0.0025 | 0.0039 | 0.0067 | 0.0097 | 0.0144 | 0.0191 | 83% |
| Er–Br | 2.929 | 1 | 0.0028 | 0.0046 | 0.0082 | 0.0120 | 0.0178 | 0.0237 | 75% |
| Er–Br | 2.958 | 1 | 0.0030 | 0.0053 | 0.0095 | 0.0139 | 0.0206 | 0.0274 | 69% |

Where a shell is narrow, a measurement sees its thermal σ² and the static variance of its lengths added together. By kind, and split at any gap of over 0.2 Å, these are:

| Pair | Contacts in the primitive cell | Mean length (Å) | Static variance (Å²) | Thermal σ² at 20 K (Å²) | At 300 K | Range of lengths (Å) | Range of σ² at 300 K |
| --- | --- | --- | --- | --- | --- | --- | --- |
| K–Cl | 1 | 3.189 | 0.0000 | 0.0076 | 0.0304 | 3.189 to 3.189 | 0.0304 to 0.0304 |
| Br–Cl | 21 | 3.531 | 0.0287 | 0.0054 | 0.0273 | 3.225 to 3.767 | 0.0109 to 0.0618 |
| Er–Cl | 9 | 2.694 | 0.0044 | 0.0029 | 0.0076 | 2.609 to 2.813 | 0.0052 to 0.0106 |
| K–Br from 3.31 Å | 7 | 3.452 | 0.0129 | 0.0089 | 0.0604 | 3.315 to 3.664 | 0.0311 to 0.1403 |
| K–Br from 4.16 Å | 1 | 4.162 | 0.0000 | 0.0220 | 0.2396 | 4.162 to 4.162 | 0.2396 to 0.2396 |
| Te–Br | 18 | 2.747 | 0.0569 | 0.0023 | 0.0085 | 2.466 to 3.159 | 0.0026 to 0.0251 |
| Er–Br | 12 | 2.855 | 0.0040 | 0.0024 | 0.0092 | 2.750 to 2.958 | 0.0057 to 0.0139 |

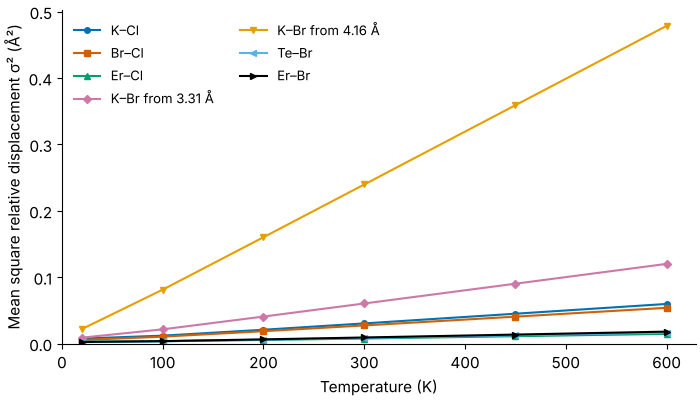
The mean σ² of each kind of near contact in ordering F3-1. A stiff bond has a small value that rises slowly.

#### Pair distribution

Every pair within 13.5 Å adds a Gaussian of variance σ² at its distance. With ρᵢⱼ(r) the pairs of two elements per Å and per atom, each counted from both of its atoms, ρ the atoms per Å³ and w an element's weight, G(r) = Σ wᵢ·wⱼ·ρᵢⱼ(r)/(⟨w⟩²·r) − 4πr·ρ. Here ρ = 1/34.008. For X-rays w is taken as the atomic number, and for neutrons it is the natural element's scattering length in pymatgen's table. At 300 K, in 1/Å²:

| r (Å) | X-rays | neutrons |
| --- | --- | --- |
| 1.20 | −0.44 | −0.44 |
| 1.30 | −0.48 | −0.48 |
| 1.40 | −0.52 | −0.52 |
| 1.50 | −0.55 | −0.55 |
| 1.60 | −0.59 | −0.59 |
| 1.70 | −0.63 | −0.63 |
| 1.80 | −0.67 | −0.67 |
| 1.90 | −0.70 | −0.70 |
| 2.00 | −0.74 | −0.74 |
| 2.10 | −0.78 | −0.78 |
| 2.20 | −0.81 | −0.81 |
| 2.30 | −0.85 | −0.85 |
| 2.40 | −0.46 | −0.62 |
| 2.50 | 0.97 | 0.37 |
| 2.60 | 0.66 | 0.71 |
| 2.70 | 0.92 | 0.97 |
| 2.80 | 1.53 | 0.97 |
| 2.90 | 1.22 | 0.49 |
| 3.00 | 0.25 | −0.19 |
| 3.10 | −0.41 | −0.48 |
| 3.20 | −0.55 | −0.23 |
| 3.30 | −0.42 | 0.31 |
| 3.40 | −0.21 | 0.73 |
| 3.50 | 0.07 | 0.99 |
| 3.60 | 0.36 | 1.16 |
| 3.70 | 0.50 | 1.08 |
| 3.80 | 0.47 | 0.76 |
| 3.90 | 0.09 | 0.29 |
| 4.00 | −0.31 | −0.13 |
| 4.10 | −0.42 | −0.35 |
| 4.20 | −0.31 | −0.41 |
| 4.30 | −0.14 | −0.39 |
| 4.40 | 0.02 | −0.34 |
| 4.50 | −0.01 | −0.34 |
| 4.60 | −0.25 | −0.43 |
| 4.70 | −0.45 | −0.50 |
| 4.80 | −0.45 | −0.48 |
| 4.90 | −0.36 | −0.41 |
| 5.00 | −0.28 | −0.35 |
| 5.10 | −0.27 | −0.26 |
| 5.20 | −0.25 | −0.09 |
| 5.30 | −0.09 | 0.17 |
| 5.40 | 0.08 | 0.26 |
| 5.50 | 0.01 | 0.03 |
| 5.60 | −0.10 | −0.21 |
| 5.70 | −0.04 | −0.22 |
| 5.80 | 0.14 | −0.10 |
| 5.90 | 0.26 | 0.01 |
| 6.00 | 0.27 | 0.07 |
| 6.10 | 0.18 | 0.04 |
| 6.20 | 0.07 | −0.02 |
| 6.30 | 0.00 | −0.06 |
| 6.40 | −0.02 | −0.07 |
| 6.50 | 0.00 | −0.05 |
| 6.60 | 0.05 | −0.01 |
| 6.70 | 0.10 | 0.08 |
| 6.80 | 0.13 | 0.18 |
| 6.90 | 0.12 | 0.26 |
| 7.00 | 0.12 | 0.33 |
| 7.10 | 0.18 | 0.38 |
| 7.20 | 0.23 | 0.38 |
| 7.30 | 0.21 | 0.30 |
| 7.40 | 0.09 | 0.15 |
| 7.50 | −0.06 | −0.01 |
| 7.60 | −0.21 | −0.15 |
| 7.70 | −0.34 | −0.29 |
| 7.80 | −0.48 | −0.40 |
| 7.90 | −0.56 | −0.47 |
| 8.00 | −0.53 | −0.47 |

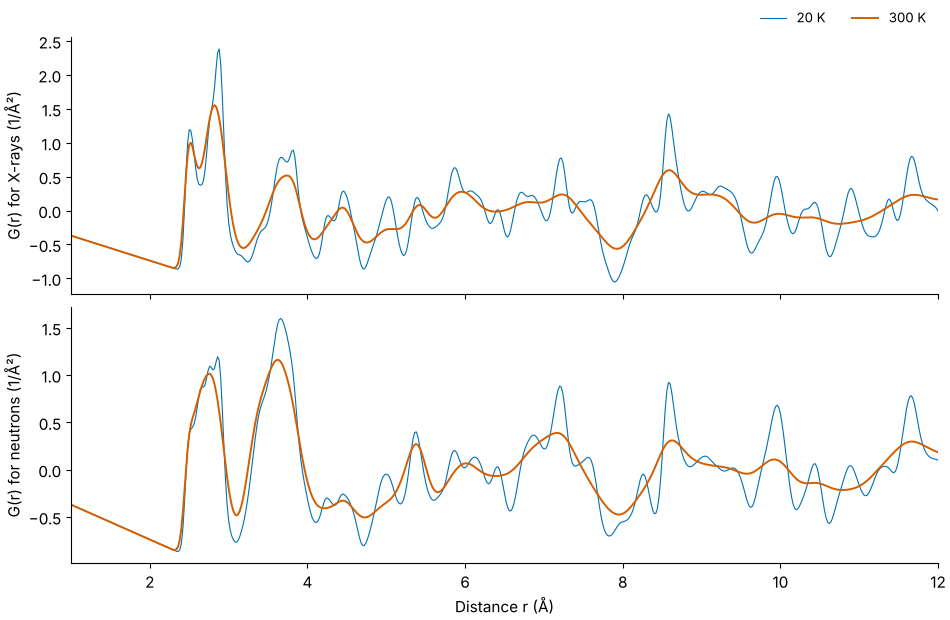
The reduced pair distribution function of ordering F3-1 at 20 and 300 K, weighted for X-rays and for neutrons. The peaks' widths come from harmonic vibration alone, with no instrument's blur.

#### Kinetic energies and isotopes

An atom's kinetic energy K is half of its share of every mode's energy, and its mean force constant is its mass times its mean square angular frequency. K exceeds the classical 3kT/2 by an amount that, when hot, goes as the force constant over the mass, so among one element's sites the stiffest draws the heavy isotopes most. Modes too soft to count elsewhere are given their classical energy here. For a nominal isotope one unit heavier than the element's mean mass m, whether or not it has one, ln β = (K/kT − 3/2)/(m + 1), to first order in the mass. For the first site below at 300 K that is (41.660/25.852 − 1.5)/(35.45 + 1) = 3.06×10⁻³. Between two phases at equilibrium the difference of their 1000 ln β is the vibrational part of the fractionation, per thousand. In the heaviest elements the nucleus's size matters more.

| Element | Atoms | Nearest neighbour (Å) | K at 20 K (meV) | K at 300 K | K at 600 K | Force constant (N/m) | 1000 ln β at 300 K | At 600 K |
| --- | --- | --- | --- | --- | --- | --- | --- | --- |
| Cl | 1 | 2.739 | 17.879 | 41.660 | 79.016 | 82 | 3.06 | 0.77 |
| Cl | 1 | 2.650 | 16.518 | 41.369 | 78.869 | 74 | 2.75 | 0.70 |
| Cl | 1 | 2.619 | 16.980 | 41.595 | 78.986 | 81 | 2.99 | 0.76 |
| Cl | 1 | 2.609 | 16.794 | 41.506 | 78.940 | 78 | 2.90 | 0.73 |
| K | 1 | 3.189 | 8.249 | 39.422 | 77.879 | 20 | 0.62 | 0.16 |
| Br | 1 | 2.901 | 9.533 | 39.662 | 78.001 | 56 | 0.42 | 0.11 |
| Br | 1 | 2.496 | 9.409 | 39.918 | 78.134 | 73 | 0.55 | 0.14 |
| Br | 1 | 2.866 | 8.330 | 39.505 | 77.921 | 46 | 0.35 | 0.09 |
| Br | 1 | 2.535 | 8.996 | 39.766 | 78.055 | 64 | 0.47 | 0.12 |
| Br | 1 | 2.816 | 9.926 | 39.824 | 78.083 | 67 | 0.50 | 0.13 |
| Br | 1 | 2.560 | 8.963 | 39.747 | 78.045 | 62 | 0.46 | 0.12 |
| Br | 1 | 2.560 | 8.930 | 39.756 | 78.050 | 63 | 0.47 | 0.12 |
| Br | 1 | 2.646 | 10.086 | 39.878 | 78.111 | 70 | 0.53 | 0.13 |
| Br | 1 | 2.754 | 9.322 | 39.685 | 78.012 | 58 | 0.43 | 0.11 |
| Br | 1 | 2.485 | 9.094 | 39.895 | 78.122 | 72 | 0.53 | 0.14 |
| Br | 1 | 2.880 | 10.580 | 39.849 | 78.095 | 68 | 0.51 | 0.13 |
| Br | 1 | 2.750 | 9.117 | 39.640 | 77.990 | 55 | 0.41 | 0.10 |
| Br | 1 | 2.466 | 9.502 | 39.977 | 78.165 | 77 | 0.57 | 0.15 |
| Br | 1 | 2.480 | 9.849 | 40.008 | 78.179 | 79 | 0.59 | 0.15 |
| Br | 1 | 2.782 | 9.366 | 39.645 | 77.992 | 55 | 0.41 | 0.10 |
| Br | 1 | 2.532 | 9.214 | 39.845 | 78.096 | 69 | 0.51 | 0.13 |
| Br | 1 | 2.757 | 9.172 | 39.641 | 77.990 | 55 | 0.41 | 0.10 |
| Br | 1 | 2.858 | 9.471 | 39.686 | 78.013 | 58 | 0.43 | 0.11 |
| Te | 1 | 2.496 | 13.112 | 40.704 | 78.532 | 198 | 0.58 | 0.15 |
| Te | 1 | 2.535 | 13.128 | 40.630 | 78.493 | 190 | 0.56 | 0.14 |
| Te | 1 | 2.466 | 13.423 | 40.869 | 78.618 | 216 | 0.63 | 0.16 |
| Er | 1 | 2.619 | 9.867 | 39.852 | 78.098 | 144 | 0.25 | 0.06 |
| Er | 1 | 2.647 | 10.105 | 39.893 | 78.118 | 150 | 0.26 | 0.06 |
| Er | 1 | 2.609 | 9.667 | 39.798 | 78.070 | 137 | 0.23 | 0.06 |

### Ordering F3-361

The phonons are the learned potential's, from a supercell of 232 atoms and a mesh of 8×6×6 wave vectors. Distances are those of its static structure, with no thermal expansion.

#### Near contacts

Each row is a set of contacts that symmetry makes equal, in the first shell of its two elements. Two elements are listed if their shortest distance is within 1.25 times the larger of their nearest-neighbour distances. A shell ends at the widest gap in their distances that begins within 1.35 times the shortest. σ² is in Å². The last column is the share of the two atoms' separate motion at 300 K that their moving together removes.

| Pair | Length (Å) | In the primitive cell | σ² at 20 K | σ² at 100 K | σ² at 200 K | σ² at 300 K | σ² at 450 K | σ² at 600 K | Correlation |
| --- | --- | --- | --- | --- | --- | --- | --- | --- | --- |
| Cl–Cl | 3.198 | 1 | 0.0043 | 0.0056 | 0.0084 | 0.0117 | 0.0170 | 0.0224 | 64% |
| Cl–Cl | 3.235 | 1 | 0.0043 | 0.0050 | 0.0072 | 0.0099 | 0.0143 | 0.0188 | 84% |
| K–Cl | 3.219 | 1 | 0.0082 | 0.0135 | 0.0240 | 0.0351 | 0.0521 | 0.0692 | 62% |
| K–Cl | 3.221 | 1 | 0.0087 | 0.0154 | 0.0277 | 0.0406 | 0.0603 | 0.0801 | 62% |
| K–Cl | 3.225 | 1 | 0.0081 | 0.0135 | 0.0240 | 0.0351 | 0.0520 | 0.0690 | 58% |
| K–Cl | 3.313 | 1 | 0.0119 | 0.0268 | 0.0505 | 0.0748 | 0.1116 | 0.1485 | 39% |
| Br–Cl | 3.208 | 1 | 0.0035 | 0.0049 | 0.0078 | 0.0110 | 0.0161 | 0.0212 | 80% |
| Br–Cl | 3.220 | 1 | 0.0035 | 0.0048 | 0.0076 | 0.0107 | 0.0156 | 0.0206 | 80% |
| Br–Cl | 3.259 | 1 | 0.0037 | 0.0050 | 0.0080 | 0.0113 | 0.0165 | 0.0218 | 65% |
| Br–Cl | 3.347 | 1 | 0.0040 | 0.0054 | 0.0086 | 0.0122 | 0.0179 | 0.0237 | 79% |
| Br–Cl | 3.349 | 1 | 0.0040 | 0.0053 | 0.0085 | 0.0121 | 0.0177 | 0.0234 | 81% |
| Br–Cl | 3.366 | 1 | 0.0041 | 0.0064 | 0.0108 | 0.0155 | 0.0228 | 0.0302 | 59% |
| Br–Cl | 3.374 | 1 | 0.0038 | 0.0050 | 0.0079 | 0.0112 | 0.0163 | 0.0216 | 82% |
| Br–Cl | 3.384 | 1 | 0.0041 | 0.0064 | 0.0107 | 0.0154 | 0.0227 | 0.0300 | 60% |
| Br–Cl | 3.417 | 1 | 0.0044 | 0.0070 | 0.0119 | 0.0172 | 0.0253 | 0.0335 | 62% |
| Br–Cl | 3.419 | 1 | 0.0045 | 0.0073 | 0.0124 | 0.0180 | 0.0266 | 0.0352 | 67% |
| Br–Cl | 3.433 | 1 | 0.0047 | 0.0078 | 0.0135 | 0.0195 | 0.0288 | 0.0382 | 67% |
| Br–Cl | 3.436 | 1 | 0.0061 | 0.0135 | 0.0248 | 0.0365 | 0.0543 | 0.0722 | 42% |
| Br–Cl | 3.439 | 1 | 0.0041 | 0.0057 | 0.0093 | 0.0133 | 0.0196 | 0.0259 | 72% |
| Br–Cl | 3.442 | 1 | 0.0041 | 0.0057 | 0.0093 | 0.0133 | 0.0196 | 0.0259 | 74% |
| Br–Cl | 3.442 | 1 | 0.0041 | 0.0056 | 0.0091 | 0.0130 | 0.0190 | 0.0251 | 88% |
| Te–Cl | 2.949 | 1 | 0.0040 | 0.0059 | 0.0099 | 0.0142 | 0.0209 | 0.0277 | 81% |
| Te–Cl | 2.988 | 1 | 0.0045 | 0.0068 | 0.0117 | 0.0170 | 0.0250 | 0.0332 | 74% |
| Te–Cl | 3.089 | 1 | 0.0047 | 0.0078 | 0.0137 | 0.0199 | 0.0295 | 0.0391 | 73% |
| Er–Cl | 2.585 | 1 | 0.0024 | 0.0026 | 0.0036 | 0.0049 | 0.0070 | 0.0091 | 92% |
| Er–Cl | 2.607 | 1 | 0.0026 | 0.0029 | 0.0041 | 0.0057 | 0.0082 | 0.0107 | 88% |
| Er–Cl | 2.632 | 1 | 0.0025 | 0.0029 | 0.0041 | 0.0056 | 0.0081 | 0.0106 | 91% |
| Er–Cl | 2.635 | 1 | 0.0026 | 0.0031 | 0.0044 | 0.0061 | 0.0088 | 0.0115 | 87% |
| Er–Cl | 2.661 | 1 | 0.0027 | 0.0032 | 0.0047 | 0.0064 | 0.0093 | 0.0122 | 87% |
| Er–Cl | 2.665 | 1 | 0.0027 | 0.0033 | 0.0050 | 0.0069 | 0.0100 | 0.0131 | 86% |
| Er–Cl | 2.670 | 1 | 0.0027 | 0.0032 | 0.0047 | 0.0064 | 0.0093 | 0.0122 | 81% |
| Er–Cl | 2.677 | 1 | 0.0027 | 0.0033 | 0.0049 | 0.0068 | 0.0098 | 0.0128 | 80% |
| Er–Cl | 2.697 | 1 | 0.0029 | 0.0036 | 0.0055 | 0.0078 | 0.0113 | 0.0148 | 80% |
| Er–Cl | 2.717 | 1 | 0.0031 | 0.0039 | 0.0060 | 0.0085 | 0.0123 | 0.0162 | 82% |
| Er–Cl | 2.732 | 1 | 0.0030 | 0.0039 | 0.0062 | 0.0087 | 0.0127 | 0.0168 | 82% |
| Er–Cl | 2.743 | 1 | 0.0030 | 0.0042 | 0.0066 | 0.0094 | 0.0137 | 0.0180 | 81% |
| Er–Cl | 2.764 | 1 | 0.0033 | 0.0045 | 0.0071 | 0.0101 | 0.0148 | 0.0195 | 80% |
| Er–Cl | 2.765 | 1 | 0.0033 | 0.0045 | 0.0072 | 0.0102 | 0.0149 | 0.0197 | 80% |
| Er–Cl | 2.781 | 1 | 0.0032 | 0.0043 | 0.0068 | 0.0096 | 0.0140 | 0.0185 | 70% |
| Er–Cl | 2.793 | 1 | 0.0033 | 0.0045 | 0.0072 | 0.0102 | 0.0149 | 0.0197 | 69% |
| K–Br | 3.360 | 1 | 0.0074 | 0.0145 | 0.0267 | 0.0394 | 0.0587 | 0.0781 | 65% |
| K–Br | 3.390 | 1 | 0.0080 | 0.0174 | 0.0326 | 0.0483 | 0.0720 | 0.0959 | 50% |
| K–Br | 3.399 | 1 | 0.0082 | 0.0179 | 0.0335 | 0.0496 | 0.0740 | 0.0984 | 62% |
| K–Br | 3.438 | 1 | 0.0088 | 0.0205 | 0.0388 | 0.0575 | 0.0858 | 0.1142 | 60% |
| K–Br | 3.452 | 1 | 0.0089 | 0.0209 | 0.0396 | 0.0587 | 0.0877 | 0.1167 | 43% |
| K–Br | 3.489 | 1 | 0.0093 | 0.0222 | 0.0423 | 0.0628 | 0.0937 | 0.1247 | 49% |
| K–Br | 3.517 | 1 | 0.0098 | 0.0254 | 0.0485 | 0.0722 | 0.1078 | 0.1435 | 40% |
| K–Br | 3.518 | 1 | 0.0094 | 0.0230 | 0.0437 | 0.0649 | 0.0969 | 0.1290 | 45% |
| K–Br | 3.522 | 1 | 0.0092 | 0.0225 | 0.0427 | 0.0635 | 0.0948 | 0.1262 | 44% |
| K–Br | 3.536 | 1 | 0.0119 | 0.0328 | 0.0633 | 0.0943 | 0.1411 | 0.1879 | 27% |
| K–Br | 3.544 | 1 | 0.0104 | 0.0280 | 0.0537 | 0.0799 | 0.1194 | 0.1590 | 38% |
| K–Br | 3.582 | 1 | 0.0105 | 0.0282 | 0.0541 | 0.0805 | 0.1203 | 0.1602 | 35% |
| Te–Br | 2.462 | 1 | 0.0013 | 0.0014 | 0.0019 | 0.0025 | 0.0036 | 0.0047 | 97% |
| Te–Br | 2.465 | 1 | 0.0014 | 0.0015 | 0.0019 | 0.0026 | 0.0036 | 0.0047 | 97% |
| Te–Br | 2.469 | 1 | 0.0014 | 0.0015 | 0.0019 | 0.0026 | 0.0037 | 0.0048 | 96% |
| Te–Br | 2.472 | 1 | 0.0014 | 0.0015 | 0.0020 | 0.0027 | 0.0038 | 0.0050 | 96% |
| Te–Br | 2.480 | 1 | 0.0014 | 0.0015 | 0.0020 | 0.0027 | 0.0039 | 0.0051 | 96% |
| Te–Br | 2.480 | 1 | 0.0014 | 0.0015 | 0.0021 | 0.0028 | 0.0040 | 0.0052 | 96% |
| Te–Br | 2.503 | 1 | 0.0015 | 0.0017 | 0.0023 | 0.0032 | 0.0045 | 0.0059 | 94% |
| Te–Br | 2.505 | 1 | 0.0015 | 0.0017 | 0.0023 | 0.0032 | 0.0046 | 0.0060 | 94% |
| Te–Br | 2.510 | 1 | 0.0015 | 0.0017 | 0.0024 | 0.0033 | 0.0048 | 0.0062 | 97% |
| Te–Br | 2.513 | 1 | 0.0015 | 0.0018 | 0.0025 | 0.0035 | 0.0050 | 0.0065 | 97% |
| Te–Br | 2.539 | 1 | 0.0016 | 0.0018 | 0.0026 | 0.0036 | 0.0051 | 0.0068 | 94% |
| Te–Br | 2.546 | 1 | 0.0016 | 0.0018 | 0.0027 | 0.0037 | 0.0053 | 0.0069 | 94% |
| Te–Br | 2.555 | 1 | 0.0017 | 0.0020 | 0.0029 | 0.0041 | 0.0059 | 0.0077 | 96% |
| Te–Br | 2.561 | 1 | 0.0017 | 0.0020 | 0.0030 | 0.0042 | 0.0060 | 0.0079 | 96% |
| Te–Br | 2.567 | 1 | 0.0017 | 0.0021 | 0.0031 | 0.0043 | 0.0063 | 0.0082 | 93% |
| Te–Br | 2.571 | 1 | 0.0017 | 0.0021 | 0.0031 | 0.0043 | 0.0063 | 0.0083 | 92% |
| Te–Br | 2.700 | 1 | 0.0021 | 0.0031 | 0.0051 | 0.0073 | 0.0107 | 0.0141 | 85% |
| Te–Br | 2.703 | 1 | 0.0021 | 0.0030 | 0.0050 | 0.0072 | 0.0106 | 0.0140 | 84% |
| Te–Br | 2.705 | 1 | 0.0022 | 0.0033 | 0.0054 | 0.0078 | 0.0115 | 0.0153 | 85% |
| Te–Br | 2.711 | 1 | 0.0023 | 0.0033 | 0.0056 | 0.0080 | 0.0118 | 0.0157 | 84% |
| Te–Br | 2.844 | 1 | 0.0027 | 0.0042 | 0.0073 | 0.0106 | 0.0156 | 0.0207 | 83% |
| Te–Br | 2.855 | 1 | 0.0027 | 0.0044 | 0.0077 | 0.0112 | 0.0166 | 0.0220 | 82% |
| Te–Br | 2.867 | 1 | 0.0024 | 0.0036 | 0.0061 | 0.0088 | 0.0130 | 0.0172 | 84% |
| Te–Br | 2.879 | 1 | 0.0029 | 0.0049 | 0.0086 | 0.0125 | 0.0186 | 0.0247 | 90% |
| Te–Br | 2.879 | 1 | 0.0025 | 0.0037 | 0.0063 | 0.0091 | 0.0134 | 0.0178 | 83% |
| Te–Br | 2.891 | 1 | 0.0030 | 0.0050 | 0.0089 | 0.0130 | 0.0192 | 0.0255 | 89% |
| Te–Br | 2.969 | 1 | 0.0028 | 0.0047 | 0.0082 | 0.0119 | 0.0177 | 0.0235 | 80% |
| Te–Br | 2.981 | 1 | 0.0029 | 0.0049 | 0.0086 | 0.0126 | 0.0187 | 0.0248 | 79% |
| Te–Br | 3.023 | 1 | 0.0034 | 0.0067 | 0.0123 | 0.0182 | 0.0270 | 0.0359 | 84% |
| Te–Br | 3.030 | 1 | 0.0033 | 0.0065 | 0.0118 | 0.0174 | 0.0259 | 0.0345 | 83% |
| Te–Br | 3.033 | 1 | 0.0030 | 0.0049 | 0.0087 | 0.0127 | 0.0188 | 0.0249 | 81% |
| Te–Br | 3.043 | 1 | 0.0030 | 0.0051 | 0.0090 | 0.0132 | 0.0195 | 0.0259 | 82% |
| Te–Br | 3.116 | 1 | 0.0034 | 0.0064 | 0.0117 | 0.0172 | 0.0256 | 0.0340 | 72% |
| Er–Br | 2.748 | 1 | 0.0019 | 0.0025 | 0.0039 | 0.0056 | 0.0081 | 0.0107 | 91% |
| Er–Br | 2.764 | 1 | 0.0019 | 0.0025 | 0.0040 | 0.0058 | 0.0084 | 0.0112 | 87% |
| Er–Br | 2.773 | 1 | 0.0020 | 0.0026 | 0.0043 | 0.0061 | 0.0090 | 0.0119 | 87% |
| Er–Br | 2.776 | 1 | 0.0020 | 0.0026 | 0.0041 | 0.0059 | 0.0086 | 0.0114 | 86% |
| Er–Br | 2.776 | 1 | 0.0020 | 0.0026 | 0.0041 | 0.0059 | 0.0086 | 0.0114 | 91% |
| Er–Br | 2.779 | 1 | 0.0022 | 0.0029 | 0.0048 | 0.0069 | 0.0102 | 0.0135 | 90% |
| Er–Br | 2.788 | 1 | 0.0021 | 0.0028 | 0.0046 | 0.0066 | 0.0097 | 0.0128 | 87% |
| Er–Br | 2.790 | 1 | 0.0022 | 0.0031 | 0.0051 | 0.0073 | 0.0108 | 0.0143 | 88% |
| Er–Br | 2.823 | 1 | 0.0022 | 0.0032 | 0.0054 | 0.0078 | 0.0115 | 0.0152 | 85% |
| Er–Br | 2.823 | 1 | 0.0022 | 0.0030 | 0.0050 | 0.0072 | 0.0106 | 0.0140 | 80% |
| Er–Br | 2.831 | 1 | 0.0022 | 0.0032 | 0.0054 | 0.0078 | 0.0115 | 0.0153 | 85% |
| Er–Br | 2.845 | 1 | 0.0023 | 0.0033 | 0.0055 | 0.0080 | 0.0117 | 0.0156 | 76% |
| Er–Br | 2.852 | 1 | 0.0024 | 0.0036 | 0.0061 | 0.0089 | 0.0131 | 0.0174 | 85% |
| Er–Br | 2.853 | 1 | 0.0023 | 0.0033 | 0.0056 | 0.0082 | 0.0120 | 0.0159 | 83% |
| Er–Br | 2.856 | 1 | 0.0024 | 0.0035 | 0.0060 | 0.0088 | 0.0129 | 0.0171 | 78% |
| Er–Br | 2.859 | 1 | 0.0024 | 0.0037 | 0.0063 | 0.0092 | 0.0136 | 0.0181 | 86% |
| Er–Br | 2.864 | 1 | 0.0024 | 0.0035 | 0.0059 | 0.0085 | 0.0126 | 0.0167 | 84% |
| Er–Br | 2.884 | 1 | 0.0026 | 0.0042 | 0.0073 | 0.0107 | 0.0159 | 0.0211 | 78% |
| Er–Br | 2.895 | 1 | 0.0025 | 0.0039 | 0.0068 | 0.0099 | 0.0146 | 0.0194 | 82% |
| Er–Br | 2.898 | 1 | 0.0026 | 0.0040 | 0.0070 | 0.0102 | 0.0151 | 0.0200 | 80% |
| Er–Br | 2.908 | 1 | 0.0028 | 0.0047 | 0.0084 | 0.0122 | 0.0181 | 0.0241 | 76% |
| Er–Br | 2.910 | 1 | 0.0027 | 0.0045 | 0.0079 | 0.0116 | 0.0172 | 0.0228 | 73% |
| Er–Br | 2.925 | 1 | 0.0028 | 0.0047 | 0.0084 | 0.0123 | 0.0182 | 0.0242 | 71% |
| Er–Br | 2.928 | 1 | 0.0027 | 0.0043 | 0.0076 | 0.0111 | 0.0165 | 0.0219 | 79% |
| Er–Br | 2.931 | 1 | 0.0029 | 0.0054 | 0.0098 | 0.0145 | 0.0215 | 0.0286 | 78% |
| Er–Br | 2.959 | 1 | 0.0032 | 0.0064 | 0.0117 | 0.0172 | 0.0256 | 0.0341 | 76% |

Where a shell is narrow, a measurement sees its thermal σ² and the static variance of its lengths added together. By kind, and split at any gap of over 0.2 Å, these are:

| Pair | Contacts in the primitive cell | Mean length (Å) | Static variance (Å²) | Thermal σ² at 20 K (Å²) | At 300 K | Range of lengths (Å) | Range of σ² at 300 K |
| --- | --- | --- | --- | --- | --- | --- | --- |
| Cl–Cl | 2 | 3.216 | 0.0003 | 0.0043 | 0.0108 | 3.198 to 3.235 | 0.0099 to 0.0117 |
| K–Cl | 4 | 3.244 | 0.0016 | 0.0092 | 0.0464 | 3.219 to 3.313 | 0.0351 to 0.0748 |
| Br–Cl | 15 | 3.369 | 0.0060 | 0.0042 | 0.0154 | 3.208 to 3.442 | 0.0107 to 0.0365 |
| Te–Cl | 3 | 3.009 | 0.0035 | 0.0044 | 0.0170 | 2.949 to 3.089 | 0.0142 to 0.0199 |
| Er–Cl | 16 | 2.695 | 0.0038 | 0.0029 | 0.0077 | 2.585 to 2.793 | 0.0049 to 0.0102 |
| K–Br | 12 | 3.479 | 0.0045 | 0.0093 | 0.0643 | 3.360 to 3.582 | 0.0394 to 0.0943 |
| Te–Br | 33 | 2.710 | 0.0461 | 0.0022 | 0.0076 | 2.462 to 3.116 | 0.0025 to 0.0182 |
| Er–Br | 26 | 2.848 | 0.0035 | 0.0024 | 0.0090 | 2.748 to 2.959 | 0.0056 to 0.0172 |

#### Pair distribution

Every pair within 13.5 Å adds a Gaussian of variance σ² at its distance. With ρᵢⱼ(r) the pairs of two elements per Å and per atom, each counted from both of its atoms, ρ the atoms per Å³ and w an element's weight, G(r) = Σ wᵢ·wⱼ·ρᵢⱼ(r)/(⟨w⟩²·r) − 4πr·ρ. Here ρ = 1/35.049. For X-rays w is taken as the atomic number, and for neutrons it is the natural element's scattering length in pymatgen's table. At 300 K, in 1/Å²:

| r (Å) | X-rays | neutrons |
| --- | --- | --- |
| 1.20 | −0.43 | −0.43 |
| 1.30 | −0.47 | −0.47 |
| 1.40 | −0.50 | −0.50 |
| 1.50 | −0.54 | −0.54 |
| 1.60 | −0.57 | −0.57 |
| 1.70 | −0.61 | −0.61 |
| 1.80 | −0.65 | −0.65 |
| 1.90 | −0.68 | −0.68 |
| 2.00 | −0.72 | −0.72 |
| 2.10 | −0.75 | −0.75 |
| 2.20 | −0.79 | −0.79 |
| 2.30 | −0.82 | −0.82 |
| 2.40 | −0.39 | −0.57 |
| 2.50 | 0.94 | 0.35 |
| 2.60 | 0.55 | 0.55 |
| 2.70 | 1.07 | 1.00 |
| 2.80 | 1.86 | 1.19 |
| 2.90 | 1.28 | 0.58 |
| 3.00 | 0.21 | −0.13 |
| 3.10 | −0.45 | −0.40 |
| 3.20 | −0.63 | −0.25 |
| 3.30 | −0.51 | 0.08 |
| 3.40 | −0.24 | 0.47 |
| 3.50 | 0.09 | 0.85 |
| 3.60 | 0.42 | 1.15 |
| 3.70 | 0.61 | 1.23 |
| 3.80 | 0.55 | 0.98 |
| 3.90 | 0.13 | 0.49 |
| 4.00 | −0.29 | 0.05 |
| 4.10 | −0.44 | −0.20 |
| 4.20 | −0.32 | −0.31 |
| 4.30 | 0.00 | −0.31 |
| 4.40 | 0.13 | −0.36 |
| 4.50 | −0.11 | −0.52 |
| 4.60 | −0.47 | −0.69 |
| 4.70 | −0.62 | −0.75 |
| 4.80 | −0.53 | −0.68 |
| 4.90 | −0.35 | −0.52 |
| 5.00 | −0.21 | −0.32 |
| 5.10 | −0.18 | −0.10 |
| 5.20 | −0.19 | 0.02 |
| 5.30 | −0.10 | 0.10 |
| 5.40 | 0.04 | 0.17 |
| 5.50 | −0.01 | 0.02 |
| 5.60 | −0.15 | −0.21 |
| 5.70 | −0.12 | −0.23 |
| 5.80 | 0.06 | −0.07 |
| 5.90 | 0.18 | 0.05 |
| 6.00 | 0.16 | 0.04 |
| 6.10 | 0.09 | −0.01 |
| 6.20 | 0.07 | −0.01 |
| 6.30 | 0.10 | 0.04 |
| 6.40 | 0.12 | 0.09 |
| 6.50 | 0.12 | 0.12 |
| 6.60 | 0.12 | 0.15 |
| 6.70 | 0.13 | 0.17 |
| 6.80 | 0.14 | 0.18 |
| 6.90 | 0.13 | 0.18 |
| 7.00 | 0.09 | 0.18 |
| 7.10 | 0.05 | 0.17 |
| 7.20 | −0.02 | 0.12 |
| 7.30 | −0.06 | 0.05 |
| 7.40 | −0.07 | −0.01 |
| 7.50 | −0.06 | −0.07 |
| 7.60 | −0.10 | −0.14 |
| 7.70 | −0.19 | −0.24 |
| 7.80 | −0.29 | −0.34 |
| 7.90 | −0.36 | −0.38 |
| 8.00 | −0.34 | −0.37 |

#### Kinetic energies and isotopes

An atom's kinetic energy K is half of its share of every mode's energy, and its mean force constant is its mass times its mean square angular frequency. K exceeds the classical 3kT/2 by an amount that, when hot, goes as the force constant over the mass, so among one element's sites the stiffest draws the heavy isotopes most. Modes too soft to count elsewhere are given their classical energy here. For a nominal isotope one unit heavier than the element's mean mass m, whether or not it has one, ln β = (K/kT − 3/2)/(m + 1), to first order in the mass. For the first site below at 300 K that is (41.762/25.852 − 1.5)/(35.45 + 1) = 3.17×10⁻³. Between two phases at equilibrium the difference of their 1000 ln β is the vibrational part of the fractionation, per thousand. In the heaviest elements the nucleus's size matters more.

| Element | Atoms | Nearest neighbour (Å) | K at 20 K (meV) | K at 300 K | K at 600 K | Force constant (N/m) | 1000 ln β at 300 K | At 600 K |
| --- | --- | --- | --- | --- | --- | --- | --- | --- |
| Cl | 1 | 2.743 | 18.157 | 41.762 | 79.068 | 85 | 3.17 | 0.80 |
| Cl | 1 | 2.661 | 16.808 | 41.535 | 78.955 | 79 | 2.93 | 0.74 |
| Cl | 1 | 2.632 | 16.528 | 41.489 | 78.932 | 78 | 2.88 | 0.73 |
| Cl | 1 | 2.732 | 18.065 | 41.739 | 79.057 | 85 | 3.14 | 0.80 |
| Cl | 1 | 2.665 | 16.645 | 41.456 | 78.914 | 77 | 2.84 | 0.72 |
| Cl | 1 | 2.585 | 14.365 | 40.881 | 78.622 | 60 | 2.23 | 0.57 |
| Cl | 1 | 2.607 | 14.052 | 40.703 | 78.529 | 55 | 2.04 | 0.52 |
| Cl | 1 | 2.697 | 16.830 | 41.403 | 78.886 | 75 | 2.79 | 0.71 |
| K | 1 | 3.219 | 7.626 | 39.327 | 77.831 | 17 | 0.53 | 0.13 |
| K | 1 | 3.225 | 8.090 | 39.391 | 77.864 | 19 | 0.59 | 0.15 |
| Br | 1 | 2.776 | 10.321 | 39.861 | 78.101 | 69 | 0.52 | 0.13 |
| Br | 1 | 2.773 | 10.565 | 39.940 | 78.141 | 74 | 0.56 | 0.14 |
| Br | 1 | 2.764 | 10.350 | 39.862 | 78.102 | 69 | 0.52 | 0.13 |
| Br | 1 | 2.910 | 9.625 | 39.671 | 78.005 | 57 | 0.43 | 0.11 |
| Br | 1 | 2.513 | 8.990 | 39.826 | 78.087 | 67 | 0.50 | 0.13 |
| Br | 1 | 2.844 | 8.451 | 39.524 | 77.931 | 48 | 0.36 | 0.09 |
| Br | 1 | 2.505 | 9.086 | 39.830 | 78.088 | 68 | 0.50 | 0.13 |
| Br | 1 | 2.823 | 10.017 | 39.828 | 78.085 | 67 | 0.50 | 0.13 |
| Br | 1 | 2.561 | 8.715 | 39.713 | 78.028 | 60 | 0.45 | 0.11 |
| Br | 1 | 2.571 | 8.859 | 39.727 | 78.035 | 61 | 0.45 | 0.11 |
| Br | 1 | 2.703 | 9.654 | 39.779 | 78.060 | 64 | 0.48 | 0.12 |
| Br | 1 | 2.790 | 9.340 | 39.675 | 78.007 | 57 | 0.43 | 0.11 |
| Br | 1 | 2.480 | 9.117 | 39.916 | 78.133 | 73 | 0.54 | 0.14 |
| Br | 1 | 2.856 | 10.803 | 39.892 | 78.117 | 71 | 0.53 | 0.13 |
| Br | 1 | 2.472 | 9.352 | 39.945 | 78.148 | 75 | 0.56 | 0.14 |
| Br | 1 | 2.465 | 9.675 | 40.023 | 78.188 | 80 | 0.60 | 0.15 |
| Br | 1 | 2.539 | 9.141 | 39.823 | 78.084 | 67 | 0.50 | 0.13 |
| Br | 1 | 2.705 | 9.449 | 39.689 | 78.014 | 58 | 0.44 | 0.11 |
| Br | 1 | 2.823 | 9.461 | 39.697 | 78.018 | 59 | 0.44 | 0.11 |
| Br | 1 | 2.925 | 9.499 | 39.648 | 77.993 | 56 | 0.42 | 0.10 |
| Br | 1 | 2.510 | 9.124 | 39.851 | 78.099 | 69 | 0.51 | 0.13 |
| Br | 1 | 2.855 | 8.413 | 39.519 | 77.928 | 47 | 0.35 | 0.09 |
| Br | 1 | 2.503 | 9.244 | 39.851 | 78.099 | 69 | 0.51 | 0.13 |
| Br | 1 | 2.831 | 9.915 | 39.821 | 78.081 | 67 | 0.50 | 0.13 |
| Br | 1 | 2.555 | 8.781 | 39.726 | 78.035 | 61 | 0.45 | 0.11 |
| Br | 1 | 2.567 | 8.879 | 39.736 | 78.040 | 61 | 0.46 | 0.12 |
| Br | 1 | 2.700 | 9.613 | 39.770 | 78.056 | 63 | 0.47 | 0.12 |
| Br | 1 | 2.779 | 9.301 | 39.674 | 78.007 | 57 | 0.43 | 0.11 |
| Br | 1 | 2.469 | 9.217 | 39.955 | 78.153 | 76 | 0.56 | 0.14 |
| Br | 1 | 2.748 | 9.231 | 39.653 | 77.996 | 56 | 0.42 | 0.11 |
| Br | 1 | 2.462 | 9.485 | 39.986 | 78.169 | 78 | 0.58 | 0.15 |
| Br | 1 | 2.480 | 9.527 | 39.948 | 78.149 | 75 | 0.56 | 0.14 |
| Br | 1 | 2.788 | 9.200 | 39.613 | 77.976 | 53 | 0.40 | 0.10 |
| Br | 1 | 2.546 | 9.089 | 39.805 | 78.075 | 66 | 0.49 | 0.12 |
| Br | 1 | 2.711 | 9.605 | 39.712 | 78.026 | 60 | 0.45 | 0.11 |
| Br | 1 | 2.845 | 9.578 | 39.706 | 78.023 | 59 | 0.44 | 0.11 |
| Te | 1 | 2.510 | 13.210 | 40.702 | 78.530 | 198 | 0.58 | 0.15 |
| Te | 1 | 2.503 | 13.066 | 40.629 | 78.493 | 190 | 0.56 | 0.14 |
| Te | 1 | 2.469 | 13.444 | 40.898 | 78.633 | 219 | 0.64 | 0.16 |
| Te | 1 | 2.513 | 13.202 | 40.700 | 78.529 | 198 | 0.58 | 0.15 |
| Te | 1 | 2.505 | 13.084 | 40.633 | 78.495 | 191 | 0.56 | 0.14 |
| Te | 1 | 2.462 | 13.600 | 40.957 | 78.664 | 225 | 0.66 | 0.17 |
| Er | 1 | 2.764 | 9.713 | 39.775 | 78.058 | 133 | 0.23 | 0.06 |
| Er | 1 | 2.585 | 10.271 | 39.978 | 78.163 | 162 | 0.28 | 0.07 |
| Er | 1 | 2.607 | 9.676 | 39.818 | 78.080 | 140 | 0.24 | 0.06 |
| Er | 1 | 2.635 | 9.662 | 39.788 | 78.065 | 135 | 0.23 | 0.06 |
| Er | 1 | 2.665 | 10.158 | 39.885 | 78.114 | 148 | 0.25 | 0.06 |
| Er | 1 | 2.670 | 9.844 | 39.830 | 78.087 | 141 | 0.24 | 0.06 |

### Limits

As a test, six supercells were drawn from the harmonic phonons' own distribution of displacements, with zero-point motion. This is the rms force that the harmonic constants miss in them, as a share of the whole, at the first of 100, 300 and 600 K where it passes 40%. A large share need not shift an element's mean frequency much.

| T (K) | All atoms of ordering F3-1 | Cl | K | Br | Te | Er |
| --- | --- | --- | --- | --- | --- | --- |
| 300 | 36% | 35% | 65% | 37% | 35% | 32% |
| 600 | 51% | 41% | 82% | 54% | 51% | 46% |

| T (K) | All atoms of ordering F3-361 | Cl | Br | K | Te | Er |
| --- | --- | --- | --- | --- | --- | --- |
| 300 | 39% | 36% | 41% | 59% | 38% | 37% |
| 600 | 52% | 48% | 57% | 65% | 49% | 37% |

The motion is harmonic, so the peaks are symmetric. These values have no error bar of their own. With the force constants interpolated between the supercell's own wave vectors, ordering F3-1 has imaginary modes down to 0.11i THz, which are left out of any sum that meets them. At q = (0, 1/6, 1/6) in the conventional cell's reciprocal axes, interpolation gives 0.11i THz, and a supercell that holds that wave vector gives 0.19 THz. So that mode is an artefact of the interpolation. With the force constants interpolated between the supercell's own wave vectors, ordering F3-361 has imaginary modes down to 0.22i THz, which are left out of any sum that meets them. At q = (1/8, −1/8, −1/4) in the conventional cell's reciprocal axes, interpolation gives 0.22i THz, and a supercell that holds that wave vector gives 0.20 THz. So that mode is an artefact of the interpolation. In ordering F3-1 51% of the rms force at 600 K isn't harmonic, so its values at that temperature and above are rough. For K in ordering F3-1 65% of the rms force isn't harmonic at 300 K, so that element's motion is rough from there. In ordering F3-361 52% of the rms force at 600 K isn't harmonic, so its values at that temperature and above are rough. For K in ordering F3-361 59% of the rms force isn't harmonic at 300 K, so that element's motion is rough from there. No separate long-range electric term is added to the phonons, so the splitting of longitudinal from transverse optical modes is missing at Γ and rough near it. A shell ends at the widest gap in its distances that begins within 1.35 times the shortest. For loose contacts a small change of structure can move that end far, so their counts and means can't be compared between polymorphs. The Br–Cl contacts stop at 3.767 Å, and the next is at 4.132 Å.

## Optical properties of KEr3Te3Br18Cl4 in polymorph F3

Values are weighted means over 2 orderings of this polymorph, ordering F3-1 (P1) (67%) and ordering F3-361 (P1) (32%), which together stand for 100% of its weight at 300 K. Each one's share includes the orderings that it stands for, which have no DFT of their own.

### Ordering F3-1 (P1)

#### Set-up

The cell has 29 atoms, and these vectors in Å, which fix the axes x, y and z and all fractional coordinates: a₁ = (8.5979, 0.0179, 0.0459); a₂ = (0.9944, 9.8872, 0.0242); a₃ = (0.3550, 0.8929, 11.6909). The 4f electrons of Er are kept in the core, so their levels, moments and transitions are left out. The ground state is that of r²SCAN+rVV10 in VASP, at 600 eV on a 2×2×2 mesh, with 208 valence electrons.

```
       N       E                     dE             d eps       ncg     rms          rms(c)
DAV:   1    -0.480305048205E+03   -0.48031E+03   -0.50063E+00  3696   0.107E+01    0.425E+00
DAV:   2    -0.480267296547E+03    0.37752E-01   -0.40925E-01  4096   0.402E+00    0.557E+00
DAV:   3    -0.480280794293E+03   -0.13498E-01   -0.31670E-02  3792   0.906E-01    0.642E+00
DAV:   4    -0.480257237871E+03    0.23556E-01   -0.69510E-02  3760   0.134E+00    0.115E+00
DAV:   5    -0.480260975246E+03   -0.37374E-02   -0.47533E-02  3640   0.683E-01    0.951E-01
DAV:   6    -0.480259263655E+03    0.17116E-02   -0.29070E-03  4096   0.303E-01    0.704E-01
DAV:   7    -0.480258563550E+03    0.70010E-03   -0.35243E-03  3472   0.166E-01    0.303E-01
DAV:   8    -0.480258677063E+03   -0.11351E-03   -0.18260E-03  4200   0.146E-01    0.200E-01
DAV:   9    -0.480258479582E+03    0.19748E-03   -0.53500E-04  3584   0.103E-01    0.605E-02
DAV:  10    -0.480258494121E+03   -0.14539E-04   -0.47786E-04  3680   0.652E-02    0.294E-02
DAV:  11    -0.480258497212E+03   -0.30917E-05   -0.47721E-05  2448   0.383E-02
   1 F= -.48025850E+03 E0= -.48025850E+03  d E =-.119422E-12
```

Its density was then held while many empty bands were found on other meshes. ε₂ is the sum of the squared dipoles of all the vertical transitions at each energy, integrated by tetrahedra, and ε₁ follows from it by the Kramers–Kronig relation. This treats electrons and holes as independent, so it has no excitons, no local fields and no transitions that need a phonon. These are the optical run's main settings.

```
ENCUT = 600
NBANDS = 382
ISMEAR = -5
SIGMA = 0.03
METAGGA = R2SCAN
LUSE_VDW = True
BPARAM = 11.95
CPARAM = 0.0093
ICHARG = 11
LOPTICS = True
OMEGAMAX = 120
NEDOS = 12001
CSHIFT = 1e-06
```

#### Convergence

On the 3×2×2 mesh VASP's real part begins with the static tensor:

```
  frequency dependent      REAL DIELECTRIC FUNCTION (independent particle, no local field effects) density-density
     E(ev)        X           Y           Z          XY          YZ          ZX
    0.000000    4.900827    4.572042    5.044023   -0.006634   -0.018206   -0.033844
```

On the 4×3×3 mesh VASP's real part begins with the static tensor:

```
  frequency dependent      REAL DIELECTRIC FUNCTION (independent particle, no local field effects) density-density
     E(ev)        X           Y           Z          XY          YZ          ZX
    0.000000    4.946214    4.556680    4.966441   -0.010338   -0.026634   -0.036911
```

| Mesh | Distinct points | Bands | Complete to (eV) | Least direct gap (eV) | ε₁(0) along x | Along y | Along z | Mean |
| --- | --- | --- | --- | --- | --- | --- | --- | --- |
| 3×2×2 | 8 | 384 | 24.46 | 2.479 | 4.901 | 4.572 | 5.044 | 4.839 |
| 4×3×3 | 19 | 384 | 24.42 | 2.437 | 4.946 | 4.557 | 4.966 | 4.823 |

A run is complete up to its top band's lowest level, measured from the valence top. VASP rounds the number of bands up to suit its processors, so two meshes can have unlike numbers. The finer mesh is the one used from here on. As a check, the static limit was also summed directly from the dipoles at the mesh's points, as ε = 1 + (8π e²/V) Σ w r²/ΔE, where r² is the squared dipole as a mean over x, y and z, with e² = 14.400 eV Å, V = 993.32 Å³ and w each point's weight with its spins. That gives 4.826, against 4.823 from VASP. Up to 22 eV, where both runs are complete, this sum is 4.788 on the coarser mesh and 4.772 on the finer. The table shows how this sum and the oscillator strengths build up with the transitions' energy.

| Up to (eV) | ε₁(0) so far | Electrons' worth of strength |
| --- | --- | --- |
| 3 | 1.301 | 1.75 |
| 4 | 2.256 | 10.11 |
| 5 | 2.824 | 18.20 |
| 6 | 3.074 | 23.49 |
| 7 | 3.243 | 28.71 |
| 8 | 3.520 | 39.91 |
| 9 | 3.748 | 51.82 |
| 10 | 3.988 | 67.40 |
| 12 | 4.305 | 94.84 |
| 14 | 4.535 | 122.52 |
| 16 | 4.647 | 140.30 |
| 18 | 4.708 | 152.99 |
| 20 | 4.746 | 162.72 |
| 22 | 4.772 | 171.12 |
| 24 | 4.788 | 177.09 |
| 26 | 4.796 | 180.48 |
| 28 | 4.798 | 181.75 |
| 30 | 4.808 | 187.74 |
| all | 4.826 | 201.89 |

A complete set of bands would give about the cell's 208 electrons, so 6 are missing, all in transitions above 24.42 eV. One electron's strength at the energy ΔE adds (4π e² ħ²/mV)/ΔE² = 1.39 eV²/ΔE² to the static permittivity. So the permittivity here is too low, by at most 6 × 1.39/24.42² = 0.01, and by less as far as those transitions lie higher.

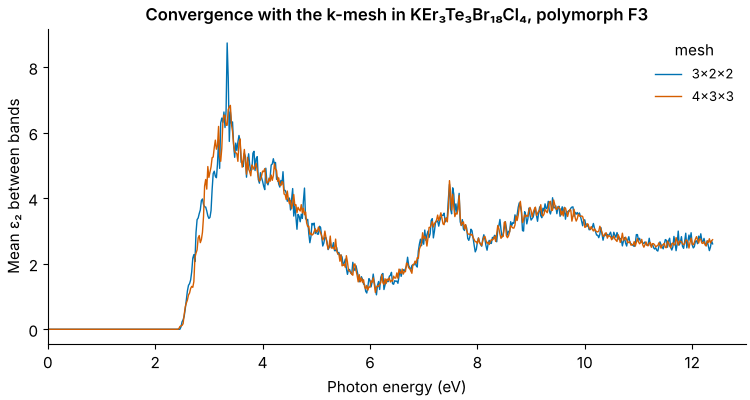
Ordering F3-1 (P1). The mean ε₂ of transitions between bands on each k-mesh, as calculated, with no shift and no further smoothing.

#### The gap

The band edges were sought on the finer mesh and in a further run at the held density, at Γ and at the band edges' own points. These are VASP's levels in eV round the gap, where the edges and the least direct gap lie.

```
 k-point     2 :      -0.5000    0.0000   -0.5000
  band No.  band energies     occupation
    103      -0.3228      2.00000
    104      -0.2441      2.00000
    105       2.3078      0.00000
    106       2.3412      0.00000
 k-point     3 :      -0.5000   -0.5000   -0.5000
  band No.  band energies     occupation
    103      -0.3488      2.00000
    104      -0.2881      2.00000
    105       2.1107      0.00000
    106       2.3236      0.00000
```

So r²SCAN+rVV10 has the valence top at (-0.5, 0, -0.5) and the conduction bottom at (-0.5, -0.5, -0.5), and its gap is 2.1107 − (-0.2441) = 2.355 eV. The least direct gap is 2.399 eV, at (-0.5, -0.5, -0.5).

A semilocal functional tends to make gaps too narrow, so the levels were calculated again in the hybrid HSE06. A gap needs fewer k-points than a spectrum does. It was run at 500 eV on a 2×2×2 mesh, with the band edges' own points added at no weight where the mesh lacks them. r²SCAN was run first with the same settings and no rVV10, to give the starting orbitals and a gap to compare with.

```
 k-point     6 :       0.5000    0.0000    0.5000
  band No.  band energies     occupation
    103      -0.3177      2.00000
    104      -0.2389      2.00000
    105       2.3148      0.00000
    106       2.3497      0.00000
 k-point     8 :       0.5000    0.5000    0.5000
  band No.  band energies     occupation
    103      -0.3434      2.00000
    104      -0.2822      2.00000
    105       2.1235      0.00000
    106       2.3326      0.00000
```

Its gap is 2.1235 − (-0.2389) = 2.362 eV, and its least direct gap among these few points 2.406 eV. The hybrid then took these settings and cycles.

```
ENCUT = 500
NBANDS = 120
GGA = PE
LHFCALC = True
HFSCREEN = 0.20787
PRECFOCK = Fast
```

```
       N       E                     dE             d eps       ncg     rms          rms(c)
DAV:   1    -0.116920226419E+03   -0.11692E+03   -0.31259E+00  2732   0.797E+00    0.187E+00
DAV:   2    -0.116966790568E+03   -0.46564E-01   -0.36236E-01  3744   0.392E+00    0.181E+00
DAV:   3    -0.116963887162E+03    0.29034E-02   -0.29244E-02  3724   0.848E-01    0.144E+00
DAV:   4    -0.116960166466E+03    0.37207E-02   -0.31505E-03  1896   0.501E-01    0.111E+00
DAV:   5    -0.116958935984E+03    0.12305E-02   -0.91835E-03  2440   0.407E-01    0.850E-01
DAV:   6    -0.116958465221E+03    0.47076E-03   -0.12113E-03  1428   0.359E-01    0.648E-01
DAV:   7    -0.116958224681E+03    0.24054E-03   -0.15561E-03  1336   0.305E-01
   1 F= -.11695822E+03 E0= -.11695822E+03  d E =-.135271E-14
```

These are its levels at every point that was run.

```
 k-point     1 :       0.0000    0.0000    0.0000
  band No.  band energies     occupation
    103      -0.9123      2.00000
    104      -0.7126      2.00000
    105       2.5774      0.00000
    106       2.8632      0.00000
 k-point     2 :       0.5000    0.0000    0.0000
  band No.  band energies     occupation
    103      -0.6677      2.00000
    104      -0.5873      2.00000
    105       2.5204      0.00000
    106       2.7201      0.00000
 k-point     3 :       0.0000    0.5000    0.0000
  band No.  band energies     occupation
    103      -0.8260      2.00000
    104      -0.7672      2.00000
    105       2.4550      0.00000
    106       2.7751      0.00000
 k-point     4 :       0.5000    0.5000    0.0000
  band No.  band energies     occupation
    103      -0.6795      2.00000
    104      -0.6011      2.00000
    105       2.3247      0.00000
    106       2.5601      0.00000
 k-point     5 :       0.0000    0.0000    0.5000
  band No.  band energies     occupation
    103      -0.8023      2.00000
    104      -0.7140      2.00000
    105       2.5113      0.00000
    106       2.6186      0.00000
 k-point     6 :       0.5000    0.0000    0.5000
  band No.  band energies     occupation
    103      -0.6189      2.00000
    104      -0.5362      2.00000
    105       2.5170      0.00000
    106       2.5408      0.00000
 k-point     7 :       0.0000    0.5000    0.5000
  band No.  band energies     occupation
    103      -0.8097      2.00000
    104      -0.7191      2.00000
    105       2.4574      0.00000
    106       2.5794      0.00000
 k-point     8 :       0.5000    0.5000    0.5000
  band No.  band energies     occupation
    103      -0.6296      2.00000
    104      -0.5824      2.00000
    105       2.3236      0.00000
    106       2.5396      0.00000
```

The valence top lies at (0.5, 0, 0.5) and the conduction bottom at (0.5, 0.5, 0.5), so the gap is 2.3236 − (-0.5362) = 2.860 eV. Among these points the least direct gap is 2.906 eV, at (0.5, 0.5, 0.5). At the same settings the hybrid thus changes the gap by +0.497 eV. Those settings, with no rVV10, a lower cutoff and fewer points, take the gap from r²SCAN+rVV10's 2.355 to 2.362 eV, which no error bar here covers. Against the gap of the spectrum's own bands, HSE06's lies 2.8598 − 2.3548 = 0.5050 eV higher. Moving all their empty levels up by that puts their least direct gap at 2.399 + 0.505 = 2.90 eV.

For an error bar both were run again on a 2×1×1 mesh. First r²SCAN, then HSE06:

```
 k-point     3 :      -0.5000    0.0000   -0.5000
  band No.  band energies     occupation
    103      -0.3291      2.00000
    104      -0.2415      2.00000
    105       2.3119      0.00000
    106       2.3403      0.00000
 k-point     4 :      -0.5000   -0.5000   -0.5000
  band No.  band energies     occupation
    103      -0.3605      2.00000
    104      -0.2830      2.00000
    105       2.1192      0.00000
    106       2.3274      0.00000
```

```
 k-point     3 :      -0.5000    0.0000   -0.5000
  band No.  band energies     occupation
    103      -0.6307      2.00000
    104      -0.5410      2.00000
    105       2.5011      0.00000
    106       2.5382      0.00000
 k-point     4 :      -0.5000   -0.5000   -0.5000
  band No.  band energies     occupation
    103      -0.6209      2.00000
    104      -0.5754      2.00000
    105       2.3037      0.00000
    106       2.5215      0.00000
```

Here the gaps are 2.1192 − (-0.2415) = 2.361 eV and 2.3037 − (-0.5410) = 2.845 eV, so the hybrid's change is +0.484 eV. HSE06's gaps on the two meshes differ by |2.8598 − 2.8447| = 0.0151 eV.

Heavy atoms' orbitals make up part of the band edges, so r²SCAN was also run with spinors and spin–orbit coupling, self-consistently on a 2×2×1 mesh with the band edges' own points added. These are the edges without the coupling, and then with it, where each level holds one electron.

```
 k-point     5 :      -0.5000    0.0000   -0.5000
  band No.  band energies     occupation
    103      -0.3183      2.00000
    104      -0.2409      2.00000
    105       2.3283      0.00000
    106       2.3523      0.00000
 k-point     6 :      -0.5000   -0.5000   -0.5000
  band No.  band energies     occupation
    103      -0.3455      2.00000
    104      -0.2834      2.00000
    105       2.1354      0.00000
    106       2.3415      0.00000
```

```
 k-point     5 :      -0.5000    0.0000   -0.5000
  band No.  band energies     occupation
    205      -0.2802      1.00000
    206      -0.2802      1.00000
    207      -0.1846      1.00000
    208      -0.1846      1.00000
    209       2.1103      0.00000
    210       2.1104      0.00000
    211       2.2706      0.00000
    212       2.2706      0.00000
 k-point     6 :      -0.5000   -0.5000   -0.5000
  band No.  band energies     occupation
    205      -0.2955      1.00000
    206      -0.2955      1.00000
    207      -0.2255      1.00000
    208      -0.2255      1.00000
    209       1.9836      0.00000
    210       1.9837      0.00000
    211       2.2056      0.00000
    212       2.2056      0.00000
```

The gap goes from 2.1354 − (-0.2409) = 2.376 eV to 1.9836 − (-0.1846) = 2.168 eV, a change of -0.208 eV. Added to HSE06's gap, that gives 2.65 eV. The spectrum below leaves the coupling out.

#### Which transitions are allowed

A transition's oscillator strength along an axis is f = ΔE |r|² / (ħ²/2m), with r the dipole between its two states, read from VASP's file WAVEDER. It is added up over degenerate levels, for one spin. ħ²/2m is 3.810 eV Å². Here and below, physical constants are CODATA's. V1 is the highest filled band and C1 the lowest empty one. Here a transition counts as allowed if f reaches 0.05 along some axis, as forbidden if it stays under 0.001, and as weak in between. These are the lowest at the points of the further run, among those from at most the 11 highest filled bands to at most the 7 lowest empty ones, with r²SCAN+rVV10's own energies.

At (0.5, 0.333, 0.333):

| ΔE (eV) | From | To | r² along x, y, z (Å²) | f along x | f along y | f along z | Kind |
| --- | --- | --- | --- | --- | --- | --- | --- |
| 2.437 | V1 (Br p 83%) | C1 (Te p 46% and Br p 43%) | 0.1806, 0.0721, 0.0177 | 0.1155 | 0.0461 | 0.0113 | allowed |
| 2.532 | V2 (Br p 83% and Te s 11%) | C1 (Te p 46% and Br p 43%) | 0.5468, 0.2963, 0.0076 | 0.3634 | 0.1969 | 0.0051 | allowed |
| 2.635 | V1 (Br p 83%) | C2 (Te p 46% and Br p 43%) | 0.0933, 0.0808, 0.0495 | 0.0645 | 0.0559 | 0.0343 | allowed |
| 2.648 | V3 (Br p 81%) | C1 (Te p 46% and Br p 43%) | 0.0408, 0.0644, 0.0047 | 0.0283 | 0.0448 | 0.0032 | weak |
| 2.712 | V1 (Br p 83%) | C3 (Te p 45% and Br p 42%) | 0.0338, 0.0663, 0.1721 | 0.0241 | 0.0472 | 0.1225 | allowed |
| 2.730 | V2 (Br p 83% and Te s 11%) | C2 (Te p 46% and Br p 43%) | 1.0082, 0.1532, 0.3176 | 0.7223 | 0.1098 | 0.2275 | allowed |
| 2.732 | V4 (Br p 93%) | C1 (Te p 46% and Br p 43%) | 0.0313, 0.0264, 0.0020 | 0.0225 | 0.0189 | 0.0015 | weak |
| 2.803 | V1 (Br p 83%) | C4 (Te p 45% and Br p 41%) | 0.0620, 0.0553, 0.0540 | 0.0456 | 0.0407 | 0.0397 | weak |
| 2.806 | V2 (Br p 83% and Te s 11%) | C3 (Te p 45% and Br p 42%) | 0.2822, 0.0007, 0.2443 | 0.2079 | 0.0005 | 0.1799 | allowed |
| 2.812 | V5 (Br p 92%) | C1 (Te p 46% and Br p 43%) | 0.0413, 0.0077, 0.0114 | 0.0305 | 0.0056 | 0.0084 | weak |
| 2.845 | V3 (Br p 81%) | C2 (Te p 46% and Br p 43%) | 0.0892, 0.0107, 0.1342 | 0.0666 | 0.0080 | 0.1002 | allowed |
| 2.898 | V2 (Br p 83% and Te s 11%) | C4 (Te p 45% and Br p 41%) | 0.0245, 0.1090, 0.0599 | 0.0186 | 0.0829 | 0.0456 | allowed |

At (-0.5, 0, -0.5):

| ΔE (eV) | From | To | r² along x, y, z (Å²) | f along x | f along y | f along z | Kind |
| --- | --- | --- | --- | --- | --- | --- | --- |
| 2.552 | V1 (Br p 83%) | C1 (Te p 46% and Br p 44%) | 0.2541, 0.0000, 0.1710 | 0.1702 | 0.0000 | 0.1145 | allowed |
| 2.585 | V1 (Br p 83%) | C2 (Te p 45% and Br p 39%) | 0.0044, 0.0353, 0.7457 | 0.0030 | 0.0240 | 0.5060 | allowed |
| 2.631 | V2 (Br p 82% and Te s 10%) | C1 (Te p 46% and Br p 44%) | 0.9385, 0.0470, 0.1382 | 0.6480 | 0.0324 | 0.0954 | allowed |
| 2.664 | V2 (Br p 82% and Te s 10%) | C2 (Te p 45% and Br p 39%) | 0.0736, 0.0413, 0.4710 | 0.0514 | 0.0289 | 0.3293 | allowed |
| 2.747 | V1 (Br p 83%) | C3 (Te p 46% and Br p 44%) | 0.1021, 0.0121, 0.0027 | 0.0736 | 0.0087 | 0.0019 | allowed |
| 2.779 | V3 (Br p 80%) | C1 (Te p 46% and Br p 44%) | 0.0300, 0.0016, 0.2228 | 0.0219 | 0.0012 | 0.1625 | allowed |
| 2.811 | V1 (Br p 83%) | C4 (Te p 47% and Br p 42%) | 0.1279, 0.0646, 0.0001 | 0.0944 | 0.0477 | 0.0001 | allowed |
| 2.812 | V3 (Br p 80%) | C2 (Te p 45% and Br p 39%) | 0.0274, 0.0287, 1.6848 | 0.0202 | 0.0212 | 1.2437 | allowed |
| 2.825 | V2 (Br p 82% and Te s 10%) | C3 (Te p 46% and Br p 44%) | 0.8862, 0.1003, 0.0453 | 0.6572 | 0.0744 | 0.0336 | allowed |
| 2.869 | V4 (Br p 90%) | C1 (Te p 46% and Br p 44%) | 0.0037, 0.0001, 0.0036 | 0.0028 | 0.0001 | 0.0027 | weak |
| 2.890 | V2 (Br p 82% and Te s 10%) | C4 (Te p 47% and Br p 42%) | 0.0496, 0.1410, 0.0053 | 0.0376 | 0.1070 | 0.0040 | allowed |
| 2.898 | V5 (Br p 95%) | C1 (Te p 46% and Br p 44%) | 0.1395, 0.0002, 0.0194 | 0.1061 | 0.0001 | 0.0147 | allowed |

At (-0.5, -0.5, -0.5):

| ΔE (eV) | From | To | r² along x, y, z (Å²) | f along x | f along y | f along z | Kind |
| --- | --- | --- | --- | --- | --- | --- | --- |
| 2.399 | V1 (Br p 83%) | C1 (Te p 46% and Br p 42%) | 0.2350, 0.1260, 0.0000 | 0.1480 | 0.0793 | 0.0000 | allowed |
| 2.460 | V2 (Br p 80% and Te s 12%) | C1 (Te p 46% and Br p 42%) | 0.3480, 0.3980, 0.0026 | 0.2246 | 0.2569 | 0.0017 | allowed |
| 2.546 | V3 (Br p 84%) | C1 (Te p 46% and Br p 42%) | 0.0329, 0.0155, 0.0018 | 0.0220 | 0.0103 | 0.0012 | weak |
| 2.612 | V1 (Br p 83%) | C2 (Te p 46% and Br p 42%) | 0.2047, 0.0408, 0.0108 | 0.1403 | 0.0279 | 0.0074 | allowed |
| 2.662 | V4 (Br p 93%) | C1 (Te p 46% and Br p 42%) | 0.0002, 0.0109, 0.0075 | 0.0001 | 0.0076 | 0.0052 | weak |
| 2.672 | V2 (Br p 80% and Te s 12%) | C2 (Te p 46% and Br p 42%) | 0.8391, 0.0825, 0.8058 | 0.5886 | 0.0579 | 0.5652 | allowed |
| 2.680 | V1 (Br p 83%) | C3 (Te p 45% and Br p 41%) | 0.0398, 0.0507, 0.0003 | 0.0280 | 0.0357 | 0.0002 | weak |
| 2.741 | V2 (Br p 80% and Te s 12%) | C3 (Te p 45% and Br p 41%) | 0.3103, 0.0340, 1.1338 | 0.2232 | 0.0245 | 0.8157 | allowed |
| 2.759 | V3 (Br p 84%) | C2 (Te p 46% and Br p 42%) | 0.0874, 0.0475, 0.1318 | 0.0633 | 0.0344 | 0.0954 | allowed |
| 2.777 | V5 (Br p 92%) | C1 (Te p 46% and Br p 42%) | 0.0263, 0.0394, 0.0006 | 0.0191 | 0.0287 | 0.0004 | weak |
| 2.789 | V1 (Br p 83%) | C4 (Te p 45% and Br p 41%) | 0.0408, 0.1093, 0.0042 | 0.0299 | 0.0800 | 0.0031 | allowed |
| 2.827 | V3 (Br p 84%) | C3 (Te p 45% and Br p 41%) | 0.0718, 0.0881, 0.8602 | 0.0533 | 0.0654 | 0.6383 | allowed |

At Γ:

| ΔE (eV) | From | To | r² along x, y, z (Å²) | f along x | f along y | f along z | Kind |
| --- | --- | --- | --- | --- | --- | --- | --- |
| 2.678 | V1 (Br p 91%) | C1 (Br p 47% and Te p 44%) | 0.0223, 0.0840, 0.0031 | 0.0157 | 0.0590 | 0.0022 | allowed |
| 2.879 | V2 (Br p 87%) | C1 (Br p 47% and Te p 44%) | 0.0000, 0.0349, 0.0000 | 0.0000 | 0.0264 | 0.0000 | weak |
| 2.971 | V3 (Br p 92%) | C1 (Br p 47% and Te p 44%) | 0.0147, 0.0093, 0.0363 | 0.0115 | 0.0073 | 0.0283 | weak |
| 2.990 | V1 (Br p 91%) | C2 (Br p 44% and Te p 43%) | 0.1092, 0.0087, 0.0103 | 0.0857 | 0.0069 | 0.0081 | allowed |
| 3.017 | V4 (Br p 85%) | C1 (Br p 47% and Te p 44%) | 0.0122, 0.0656, 0.0048 | 0.0097 | 0.0520 | 0.0038 | allowed |
| 3.093 | V1 (Br p 91%) | C3 (Br p 48% and Te p 43%) | 0.0036, 0.0010, 0.0806 | 0.0029 | 0.0008 | 0.0654 | allowed |
| 3.104 | V5 (Br p 91%) | C1 (Br p 47% and Te p 44%) | 0.0099, 0.0041, 0.0004 | 0.0081 | 0.0033 | 0.0003 | weak |
| 3.124 | V6 (Br p 87%) | C1 (Br p 47% and Te p 44%) | 0.0343, 0.1556, 0.0080 | 0.0282 | 0.1276 | 0.0066 | allowed |
| 3.135 | V1 (Br p 91%) | C4 (Br p 44% and Te p 43%) | 0.1900, 0.0477, 0.1172 | 0.1563 | 0.0392 | 0.0964 | allowed |
| 3.167 | V7 (Br p 88%) | C1 (Br p 47% and Te p 44%) | 0.0009, 0.0150, 0.0026 | 0.0008 | 0.0125 | 0.0021 | weak |
| 3.173 | V1 (Br p 91%) | C5 (Br p 46% and Te p 44%) | 0.0006, 0.0764, 0.0187 | 0.0005 | 0.0636 | 0.0156 | allowed |
| 3.192 | V2 (Br p 87%) | C2 (Br p 44% and Te p 43%) | 0.0787, 0.0534, 0.0627 | 0.0660 | 0.0447 | 0.0525 | allowed |

The lowest transition, at (-0.5, -0.5, -0.5), goes from Br p 83% to Te p 46% and Br p 42%. It is allowed, with f = 0.148 along x.

#### The spectrum

These are rows of VASP's imaginary part, every 0.1 eV and then every 0.5, on the 4×3×3 mesh, from just under the gap, before any shift.

```
  frequency dependent IMAGINARY DIELECTRIC FUNCTION (independent particle, no local field effects) density-density
     E(ev)      X         Y         Z        XY        YZ        ZX
    2.100000    0.000000    0.000000    0.000000    0.000000    0.000000    0.000000
    2.200000    0.000000    0.000000    0.000000    0.000000    0.000000    0.000000
    2.300000    0.000000    0.000000    0.000000    0.000000    0.000000    0.000000
    2.400000    0.000000    0.000000    0.000000    0.000000    0.000000    0.000000
    2.500000    0.190326    0.126311    0.035516    0.113304   -0.004133   -0.012885
    2.600000    1.409254    1.123132    0.137698    0.911237   -0.036029   -0.200071
    2.700000    1.550188    1.635471    0.683845    0.832884    0.135653   -0.190319
    2.800000    2.896096    1.847820    3.594583   -0.144949    0.627121   -0.252907
    2.900000    3.427611    1.568697    5.318480   -0.198479    0.577083    0.490630
    3.000000    4.647879    2.012151    6.200310   -0.142595    0.687461    0.635828
    3.100000    7.852161    3.219786    5.618246   -0.611983    0.123371    0.274954
    3.200000    6.576507    4.090839    5.344612   -0.472139   -0.299896   -0.062398
    3.300000    6.257912    4.322183    9.105409   -0.331574   -0.837621    0.185553
    3.400000    7.062379    5.800267    7.911840    0.040838   -0.672681   -0.394859
    3.500000    6.180835    3.672919    5.931401   -0.043936   -0.548247   -0.065453
    3.600000    5.893366    3.938551    5.904060    0.055809   -0.000521    0.210660
    3.700000    5.026037    3.553015    5.426920    0.129912   -0.327202    0.373602
    3.800000    5.325892    4.968828    4.811643    0.032344   -0.773139    0.264365
    3.900000    5.120684    4.010941    5.612272    0.284678   -0.088098   -0.349562
    4.000000    4.491821    4.597453    5.539832   -0.281333    0.129554   -0.270550
    4.100000    3.657040    4.807567    5.071427   -0.508474    0.303308   -0.120465
    4.200000    3.981505    5.933597    4.156818   -0.934465   -0.082039   -0.150375
    4.300000    4.110941    5.950506    3.928671   -0.476112   -0.301752   -0.284787
    4.400000    3.929924    4.309671    3.911700   -0.166480    0.018419   -0.436712
    4.500000    3.875908    3.552778    3.724325    0.230125   -0.305570   -0.370024
    4.600000    3.755064    3.703089    3.826623   -0.067880   -0.297089   -0.402810
    4.700000    3.826651    3.822360    3.045420   -0.045775   -0.133439   -0.319372
    4.800000    3.127876    4.142678    3.634532   -0.214096   -0.031783   -0.347139
    4.900000    2.611259    3.508104    2.756768   -0.136159    0.147787   -0.257161
    5.000000    3.157534    2.897490    2.697296    0.026138    0.190490   -0.474003
    5.100000    3.123423    2.762452    2.673460    0.342808    0.021624   -0.251785
    5.200000    2.695837    2.538971    2.467137    0.125770   -0.060055   -0.232273
    5.300000    2.447876    2.595352    2.406826    0.110346    0.118227   -0.381257
    5.400000    2.539568    2.150480    2.154106   -0.120060    0.201665   -0.349979
    5.500000    2.258046    1.631972    1.878956   -0.056335   -0.049357   -0.141955
    5.600000    2.196489    1.509942    1.733687    0.071983   -0.093345   -0.170903
    5.700000    2.240036    1.515253    2.042777   -0.191658   -0.098958    0.195679
    5.800000    1.493685    1.705060    2.031391   -0.226666    0.126686    0.038967
    5.900000    1.377669    1.323883    1.296759   -0.116820   -0.159837   -0.021546
    6.000000    1.391772    1.092512    1.088906   -0.007844    0.027831   -0.062145
    6.100000    1.154060    0.882955    1.185776    0.109867   -0.031492   -0.143199
    6.200000    1.695437    1.025625    1.525337    0.135132   -0.010825   -0.064704
    6.300000    1.487098    1.254778    1.544849    0.190344    0.066259    0.113465
    6.400000    1.747585    1.356008    1.351138    0.067218    0.057349   -0.018883
    6.500000    1.810154    1.446312    1.997589   -0.084851    0.066594    0.003378
    6.600000    2.117597    1.700417    2.055655    0.044734    0.330362   -0.127025
    6.700000    2.147599    1.793168    1.984146    0.108599    0.152022    0.034524
    6.800000    2.539964    1.570826    2.046944    0.202669    0.249886    0.147907
    6.900000    2.193978    1.918402    2.179714    0.234348    0.172438    0.105342
    7.000000    2.982099    2.503635    2.686486    0.444018    0.217863   -0.016769
    7.100000    3.095997    3.231338    2.875417    0.414281    0.263317    0.016931
    7.200000    3.485107    3.298234    3.009669    0.131152    0.106273   -0.158241
    7.300000    3.644620    3.437641    3.232792   -0.152016   -0.194236   -0.389130
    7.400000    3.344661    3.079251    3.751241   -0.268261   -0.180797   -0.087438
    7.500000    3.733317    4.153979    4.830771   -0.562363   -1.490812    0.851577
    7.600000    4.028744    3.046358    3.630037   -0.102965   -0.114849    0.301848
    7.700000    3.434123    2.988364    3.099796    0.077506   -0.045196   -0.149522
    7.800000    3.163357    3.092308    2.896801    0.084528   -0.032246   -0.242679
    7.900000    2.919175    3.052013    2.636416    0.075099   -0.294174   -0.192501
    8.000000    2.480813    2.780105    2.357754   -0.204738   -0.139271   -0.175375
    8.100000    2.809606    2.983155    2.481643   -0.225187   -0.153651   -0.206672
    8.200000    2.583247    2.950357    2.530603   -0.212476   -0.271950    0.021224
    8.300000    2.748581    2.904697    2.606398   -0.102064    0.027328    0.189353
    8.400000    3.218511    3.208171    2.838996   -0.352762    0.165586   -0.012433
    8.500000    3.115430    3.253933    3.521091   -0.186966   -0.332960   -0.064543
    8.600000    2.901684    2.889265    3.069365   -0.195523   -0.296624    0.079056
    8.700000    3.087915    3.432748    2.910223    0.055863   -0.254501   -0.113753
    8.800000    4.306465    3.739276    3.823063    0.230245   -0.233027    0.552490
    8.900000    3.194546    3.866843    3.252369    0.065828   -0.198920    0.071598
    9.000000    3.270130    3.921223    3.695955    0.025137   -0.073062   -0.110587
    9.100000    3.344270    3.471332    3.487977    0.056246   -0.200609   -0.065289
    9.200000    3.349155    3.619068    3.458524    0.032337   -0.343355   -0.258324
    9.300000    3.447785    3.722274    3.384384   -0.026333   -0.035261   -0.165648
    9.400000    3.512883    3.791096    3.614845    0.001351   -0.153201   -0.051463
    9.500000    3.691683    3.596198    3.948612    0.110848   -0.196490    0.090637
    9.600000    3.139662    3.606278    3.404766    0.321574   -0.133752    0.058832
    9.700000    3.598461    3.975746    3.302710    0.178234    0.050036    0.180727
    9.800000    3.631465    3.781779    3.838345    0.261077   -0.020388    0.112957
    9.900000    3.372797    3.498861    3.508449    0.387056    0.062822   -0.064726
   10.000000    2.970955    3.151640    3.116675    0.102012    0.049481   -0.161339
   10.100000    3.053159    3.134577    2.889047    0.079571   -0.070649    0.103652
   10.200000    2.983921    3.046129    2.883037    0.168493   -0.025738    0.019479
   10.300000    2.932906    3.162790    3.015046    0.131675   -0.050323   -0.000390
   10.400000    2.634421    3.311312    2.920019   -0.040870   -0.052940    0.186105
   10.500000    2.713868    2.753700    2.692704   -0.041351   -0.022201    0.047388
   10.600000    2.386922    2.625278    2.896408   -0.000602    0.071753    0.123231
   10.700000    2.893548    3.009284    3.098899    0.040853    0.062630    0.215163
   10.800000    2.695785    2.524403    2.638918    0.035120    0.047017    0.085114
   10.900000    2.643989    2.648852    2.465310   -0.013904    0.047465    0.058754
   11.000000    2.641283    2.701397    2.619994    0.045895    0.033752   -0.021530
   11.100000    2.598585    2.503247    2.444306   -0.013766    0.063867   -0.048974
   11.200000    2.791217    2.609571    2.475614    0.041244    0.085579    0.165214
   11.300000    2.617078    2.663864    2.499646   -0.118157    0.179460    0.079376
   11.400000    2.634672    2.578238    2.509021    0.045323    0.073667    0.063920
   11.500000    2.719756    2.536701    2.209103    0.001615    0.154319   -0.073500
   11.600000    2.706435    2.332341    2.261048    0.025541    0.034917    0.098908
   11.700000    3.087289    2.747619    2.581837    0.073067   -0.048800    0.098646
   11.800000    2.766876    2.770878    2.385672   -0.064452   -0.019262    0.012476
   11.900000    2.810863    2.745468    2.546967   -0.014635   -0.010832   -0.026719
   12.000000    2.510547    2.788244    2.355949   -0.206539    0.125603    0.031078
   12.100000    2.811167    2.703443    2.633288    0.005537    0.010003   -0.093008
   12.200000    2.679701    2.720600    2.427025   -0.141982    0.060429    0.050518
   12.300000    2.712860    2.571006    2.556539   -0.036280    0.126420   -0.114243
   12.500000    2.477244    2.584261    2.509724    0.013540    0.030307    0.008555
   13.000000    2.203670    2.312738    2.470447    0.059863   -0.016079   -0.154430
   13.500000    2.017225    2.208284    2.165138   -0.029823    0.062811    0.004947
   14.000000    1.803766    1.832328    1.805927    0.022531    0.091208    0.022296
   14.500000    1.380975    1.467018    1.450525    0.005519    0.003708   -0.002268
   15.000000    1.125918    1.266942    1.223320   -0.020260    0.034331   -0.020905
   15.500000    1.145808    1.252545    1.127721    0.006640   -0.016648    0.004425
   16.000000    0.934429    0.939718    0.952517   -0.044630   -0.000214    0.021214
   16.500000    0.847667    0.927097    0.857155   -0.019184   -0.008564    0.007075
   17.000000    0.805941    0.901733    0.821617   -0.006628    0.014005   -0.018943
   17.500000    0.736834    0.770711    0.776952   -0.009830   -0.021228   -0.005029
   18.000000    0.648630    0.682348    0.652700   -0.012239   -0.003516   -0.035518
   18.500000    0.589663    0.614128    0.591478    0.004961   -0.018807    0.004866
   19.000000    0.559855    0.580050    0.553263   -0.019636    0.006288   -0.000676
   19.500000    0.476801    0.478060    0.510402    0.001349    0.007630    0.003115
   20.000000    0.504940    0.524508    0.470915    0.000882   -0.010861   -0.015707
   20.500000    0.420440    0.411176    0.419201   -0.004617    0.000707    0.004660
   21.000000    0.442002    0.469830    0.480932   -0.001809    0.001617   -0.018483
   21.500000    0.400507    0.403347    0.394932   -0.001071   -0.002520   -0.008416
   22.000000    0.390475    0.351860    0.368486   -0.000022    0.007001    0.018938
   22.500000    0.314129    0.324202    0.295209    0.000560   -0.016248   -0.004964
   23.000000    0.256461    0.251810    0.239076    0.002262    0.002366    0.003356
   23.500000    0.263915    0.271789    0.261597   -0.001842   -0.011588    0.000628
   24.000000    0.216726    0.222660    0.230319    0.003462    0.008679    0.001446
```

Every transition under 30 eV was moved up by the 0.505 eV that brings the gap to HSE06's, with its dipole kept, and ε₁ was found again. That takes the mean static permittivity from 4.82 to 4.49, with principal values from 4.26 to 4.64.

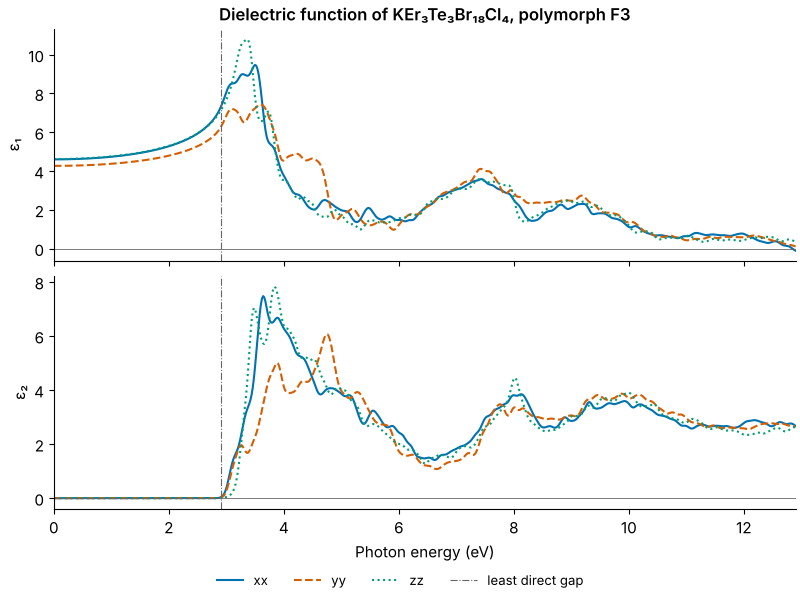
Ordering F3-1 (P1). The real (top) and imaginary (bottom) diagonal parts of the dielectric tensor from independent transitions in r²SCAN+rVV10, moved up by 0.50 eV to HSE06's gap, smoothed by 0.05 eV.

The table gives the tensor that results, in the axes above, each value as a mean over 0.02 eV. The complex index is n + ik = √ε, the absorption coefficient is α = 4πk/λ, and the reflectance face on is |(√ε − 1)/(√ε + 1)|². In the table n, k and α are those of the mean of the tensor's diagonal, and R is the mean over its three principal polarisations.

| Energy (eV) | ε₁ xx | ε₁ yy | ε₁ zz | ε₁ xy | ε₁ xz | ε₁ yz | ε₂ xx | ε₂ yy | ε₂ zz | ε₂ xy | ε₂ xz | ε₂ yz | n | k | α (1/µm) | R (%) |
| --- | --- | --- | --- | --- | --- | --- | --- | --- | --- | --- | --- | --- | --- | --- | --- | --- |
| 0.0 | 4.60 | 4.26 | 4.62 | -0.01 | -0.03 | -0.03 | 0.00 | 0.00 | 0.00 | 0.00 | 0.00 | 0.00 | 2.120 | 0.000 | 0.00 | 12.9 |
| 0.5 | 4.63 | 4.29 | 4.65 | -0.01 | -0.03 | -0.03 | 0.00 | 0.00 | 0.00 | 0.00 | 0.00 | 0.00 | 2.127 | 0.000 | 0.00 | 13.0 |
| 1.0 | 4.73 | 4.37 | 4.75 | -0.01 | -0.03 | -0.02 | 0.00 | 0.00 | 0.00 | 0.00 | 0.00 | 0.00 | 2.149 | 0.000 | 0.00 | 13.3 |
| 1.5 | 4.93 | 4.52 | 4.95 | -0.01 | -0.04 | -0.02 | 0.00 | 0.00 | 0.00 | 0.00 | 0.00 | 0.00 | 2.191 | 0.000 | 0.00 | 13.9 |
| 2.0 | 5.27 | 4.79 | 5.30 | 0.00 | -0.04 | -0.02 | 0.00 | 0.00 | 0.00 | 0.00 | 0.00 | 0.00 | 2.263 | 0.000 | 0.00 | 15.0 |
| 2.1 | 5.37 | 4.86 | 5.39 | 0.00 | -0.04 | -0.02 | 0.00 | 0.00 | 0.00 | 0.00 | 0.00 | 0.00 | 2.282 | 0.000 | 0.00 | 15.2 |
| 2.2 | 5.48 | 4.94 | 5.50 | 0.00 | -0.04 | -0.02 | 0.00 | 0.00 | 0.00 | 0.00 | 0.00 | 0.00 | 2.304 | 0.000 | 0.00 | 15.6 |
| 2.3 | 5.61 | 5.04 | 5.63 | 0.00 | -0.04 | -0.02 | 0.00 | 0.00 | 0.00 | 0.00 | 0.00 | 0.00 | 2.329 | 0.000 | 0.00 | 15.9 |
| 2.4 | 5.75 | 5.15 | 5.77 | 0.01 | -0.04 | -0.02 | 0.00 | 0.00 | 0.00 | 0.00 | 0.00 | 0.00 | 2.357 | 0.000 | 0.00 | 16.3 |
| 2.5 | 5.93 | 5.27 | 5.94 | 0.02 | -0.05 | -0.01 | 0.00 | 0.00 | 0.00 | 0.00 | 0.00 | 0.00 | 2.390 | 0.000 | 0.00 | 16.8 |
| 2.6 | 6.14 | 5.43 | 6.14 | 0.03 | -0.05 | -0.01 | 0.00 | 0.00 | 0.00 | 0.00 | 0.00 | 0.00 | 2.429 | 0.000 | 0.00 | 17.3 |
| 2.7 | 6.39 | 5.61 | 6.38 | 0.05 | -0.05 | 0.00 | 0.00 | 0.00 | 0.00 | 0.00 | 0.00 | 0.00 | 2.476 | 0.000 | 0.00 | 18.0 |
| 2.8 | 6.73 | 5.85 | 6.68 | 0.08 | -0.06 | 0.01 | 0.00 | 0.00 | 0.00 | 0.00 | 0.00 | 0.00 | 2.534 | 0.000 | 0.00 | 18.8 |
| 2.9 | 7.22 | 6.20 | 7.08 | 0.17 | -0.08 | 0.03 | 0.00 | 0.00 | 0.00 | 0.00 | 0.00 | 0.00 | 2.615 | 0.000 | 0.00 | 19.9 |
| 3.0 | 8.03 | 6.82 | 7.63 | 0.38 | -0.13 | 0.05 | 0.19 | 0.12 | 0.03 | 0.11 | -0.01 | 0.00 | 2.738 | 0.021 | 0.63 | 21.6 |
| 3.1 | 8.52 | 7.29 | 8.46 | 0.20 | -0.12 | 0.17 | 1.38 | 1.10 | 0.13 | 0.90 | -0.19 | -0.04 | 2.849 | 0.153 | 4.80 | 23.3 |
| 3.2 | 8.47 | 7.19 | 9.80 | -0.70 | -0.01 | 0.40 | 1.59 | 1.60 | 0.67 | 0.85 | -0.20 | 0.13 | 2.921 | 0.220 | 7.15 | 24.3 |
| 3.3 | 9.08 | 6.32 | 10.77 | -0.91 | 0.59 | 0.06 | 2.87 | 1.86 | 3.36 | -0.12 | -0.32 | 0.63 | 2.988 | 0.451 | 15.10 | 25.4 |
| 3.4 | 8.84 | 7.00 | 11.95 | -0.41 | 0.83 | -0.10 | 3.43 | 1.55 | 5.00 | -0.22 | 0.38 | 0.59 | 3.091 | 0.538 | 18.52 | 26.9 |
| 3.5 | 9.96 | 7.09 | 7.00 | -0.45 | 0.08 | -0.68 | 4.65 | 2.13 | 7.37 | -0.15 | 0.81 | 0.82 | 2.942 | 0.802 | 28.44 | 27.8 |
| 3.6 | 8.60 | 7.56 | 6.35 | -0.45 | -0.40 | -1.10 | 7.60 | 3.12 | 5.71 | -0.58 | 0.32 | 0.17 | 2.898 | 0.945 | 34.48 | 28.0 |
| 3.7 | 4.92 | 7.06 | 6.54 | 0.09 | -0.92 | -0.92 | 6.94 | 4.07 | 5.54 | -0.56 | 0.19 | -0.36 | 2.688 | 1.026 | 38.49 | 27.1 |
| 3.8 | 5.11 | 6.09 | 6.35 | 0.36 | -0.47 | -0.62 | 6.37 | 4.41 | 8.82 | -0.38 | 0.11 | -0.81 | 2.704 | 1.208 | 46.52 | 28.6 |
| 3.9 | 4.37 | 5.09 | 4.02 | 0.28 | -0.34 | -0.11 | 7.03 | 5.64 | 7.80 | -0.01 | -0.38 | -0.69 | 2.516 | 1.356 | 53.61 | 29.1 |
| 4.0 | 3.75 | 4.49 | 3.58 | 0.08 | -0.11 | 0.08 | 6.31 | 3.88 | 6.01 | -0.13 | -0.04 | -0.56 | 2.304 | 1.171 | 47.48 | 25.1 |
| 4.1 | 3.06 | 4.66 | 2.64 | 0.28 | 0.40 | 0.24 | 6.01 | 3.97 | 6.22 | 0.03 | 0.09 | -0.05 | 2.221 | 1.216 | 50.52 | 25.6 |
| 4.2 | 2.71 | 4.79 | 2.77 | -0.36 | -0.29 | -0.52 | 5.19 | 3.68 | 5.63 | 0.19 | 0.36 | -0.25 | 2.162 | 1.118 | 47.59 | 23.8 |
| 4.3 | 2.68 | 4.85 | 2.96 | -0.07 | -0.52 | 0.03 | 5.33 | 4.50 | 4.96 | 0.02 | 0.24 | -0.69 | 2.184 | 1.129 | 49.21 | 23.9 |
| 4.4 | 2.08 | 4.49 | 2.26 | -0.28 | -0.40 | 0.51 | 5.09 | 4.10 | 5.51 | 0.25 | -0.32 | -0.15 | 2.081 | 1.177 | 52.51 | 24.4 |
| 4.5 | 1.95 | 4.75 | 2.62 | -0.68 | -0.38 | 0.34 | 4.53 | 4.50 | 5.35 | -0.24 | -0.20 | 0.07 | 2.100 | 1.141 | 52.04 | 23.8 |
| 4.6 | 2.16 | 4.53 | 1.76 | -0.35 | -0.27 | 0.01 | 3.68 | 4.85 | 4.91 | -0.53 | -0.17 | 0.31 | 2.014 | 1.112 | 51.85 | 22.4 |
| 4.7 | 2.68 | 3.96 | 1.82 | -0.13 | -0.28 | -0.34 | 3.94 | 5.79 | 4.23 | -0.87 | -0.13 | -0.07 | 2.032 | 1.145 | 54.54 | 22.6 |
| 4.8 | 2.38 | 2.15 | 1.72 | 0.41 | -0.31 | 0.09 | 4.08 | 6.00 | 3.71 | -0.50 | -0.32 | -0.32 | 1.888 | 1.217 | 59.23 | 22.9 |
| 4.9 | 2.07 | 1.11 | 2.02 | 0.52 | -0.20 | 0.05 | 3.99 | 4.57 | 4.09 | -0.18 | -0.43 | 0.01 | 1.774 | 1.189 | 59.05 | 22.3 |
| 5.0 | 1.97 | 1.69 | 1.59 | 0.22 | -0.13 | -0.13 | 3.95 | 3.80 | 3.84 | 0.14 | -0.39 | -0.28 | 1.731 | 1.116 | 56.58 | 20.4 |
| 5.1 | 2.02 | 1.69 | 1.24 | 0.13 | -0.12 | 0.15 | 3.77 | 3.82 | 4.01 | -0.11 | -0.38 | -0.31 | 1.711 | 1.130 | 58.42 | 20.7 |
| 5.2 | 1.42 | 2.27 | 1.35 | 0.03 | 0.13 | 0.37 | 3.82 | 3.77 | 3.27 | -0.03 | -0.38 | -0.18 | 1.685 | 1.075 | 56.65 | 19.6 |
| 5.3 | 1.31 | 1.67 | 0.92 | 0.20 | 0.05 | 0.14 | 3.13 | 4.03 | 3.52 | -0.21 | -0.36 | 0.10 | 1.595 | 1.116 | 59.94 | 20.0 |
| 5.4 | 1.90 | 1.19 | 1.23 | 0.17 | -0.03 | 0.11 | 2.59 | 3.51 | 2.68 | -0.11 | -0.25 | 0.11 | 1.534 | 0.954 | 52.23 | 16.4 |
| 5.5 | 2.19 | 1.10 | 1.46 | 0.42 | -0.01 | -0.03 | 3.17 | 3.08 | 2.75 | -0.01 | -0.43 | 0.21 | 1.578 | 0.950 | 52.96 | 16.6 |
| 5.6 | 1.52 | 1.26 | 1.36 | 0.25 | 0.25 | 0.09 | 3.14 | 2.79 | 2.70 | 0.30 | -0.30 | -0.01 | 1.512 | 0.951 | 53.97 | 16.2 |
| 5.7 | 1.34 | 1.29 | 1.16 | 0.01 | 0.08 | 0.06 | 2.82 | 2.60 | 2.53 | 0.14 | -0.18 | -0.06 | 1.449 | 0.915 | 52.86 | 15.2 |
| 5.8 | 1.55 | 1.27 | 1.37 | 0.03 | 0.09 | -0.02 | 2.48 | 2.57 | 2.40 | 0.12 | -0.33 | 0.13 | 1.456 | 0.852 | 50.08 | 13.8 |
| 5.9 | 1.49 | 0.83 | 1.42 | -0.12 | 0.39 | -0.11 | 2.66 | 2.24 | 2.08 | -0.09 | -0.37 | 0.12 | 1.395 | 0.835 | 49.93 | 13.7 |
| 6.0 | 1.47 | 1.27 | 1.52 | 0.15 | 0.30 | -0.13 | 2.28 | 1.65 | 1.92 | -0.07 | -0.13 | -0.06 | 1.385 | 0.704 | 42.82 | 10.5 |
| 6.1 | 1.18 | 1.57 | 1.38 | 0.04 | 0.23 | -0.02 | 2.25 | 1.51 | 1.81 | 0.07 | -0.09 | -0.11 | 1.359 | 0.683 | 42.24 | 10.1 |
| 6.2 | 1.69 | 1.89 | 1.95 | 0.02 | 0.30 | 0.14 | 2.21 | 1.56 | 1.92 | -0.21 | 0.07 | -0.19 | 1.497 | 0.634 | 39.81 | 9.9 |
| 6.3 | 1.65 | 1.66 | 1.86 | 0.12 | 0.09 | 0.09 | 1.45 | 1.60 | 1.78 | -0.20 | 0.00 | 0.03 | 1.430 | 0.564 | 35.99 | 8.1 |
| 6.4 | 1.86 | 1.88 | 1.73 | 0.14 | 0.24 | 0.08 | 1.45 | 1.28 | 1.32 | -0.12 | -0.03 | -0.13 | 1.430 | 0.472 | 30.60 | 6.8 |
| 6.5 | 2.30 | 2.21 | 2.48 | 0.26 | 0.12 | 0.09 | 1.49 | 1.18 | 1.18 | 0.00 | -0.04 | 0.02 | 1.579 | 0.407 | 26.80 | 7.4 |
| 6.6 | 2.28 | 2.28 | 2.32 | 0.15 | 0.11 | 0.12 | 1.27 | 0.99 | 1.29 | 0.13 | -0.13 | -0.03 | 1.561 | 0.379 | 25.36 | 6.9 |
| 6.7 | 2.89 | 2.70 | 2.64 | 0.16 | 0.26 | 0.19 | 1.58 | 1.06 | 1.58 | 0.11 | -0.03 | -0.02 | 1.706 | 0.413 | 28.02 | 9.0 |
| 6.8 | 2.74 | 2.87 | 2.65 | 0.01 | 0.14 | 0.15 | 1.51 | 1.26 | 1.53 | 0.24 | 0.12 | 0.07 | 1.711 | 0.419 | 28.85 | 9.1 |
| 6.9 | 2.96 | 2.98 | 2.74 | 0.04 | 0.05 | 0.11 | 1.71 | 1.34 | 1.39 | 0.07 | -0.01 | 0.05 | 1.753 | 0.422 | 29.52 | 9.6 |
| 7.0 | 3.02 | 3.12 | 3.14 | 0.04 | 0.02 | 0.07 | 1.79 | 1.39 | 1.87 | -0.03 | 0.01 | 0.08 | 1.818 | 0.462 | 32.81 | 10.9 |
| 7.1 | 3.08 | 3.31 | 3.07 | 0.10 | 0.23 | 0.07 | 1.99 | 1.51 | 1.91 | 0.03 | -0.09 | 0.25 | 1.842 | 0.490 | 35.29 | 11.5 |
| 7.2 | 3.29 | 3.46 | 2.97 | 0.19 | 0.11 | 0.10 | 2.14 | 1.82 | 2.05 | 0.10 | 0.06 | 0.15 | 1.878 | 0.534 | 38.97 | 12.3 |
| 7.3 | 3.63 | 3.67 | 3.41 | 0.20 | 0.09 | -0.04 | 2.35 | 1.45 | 1.94 | 0.17 | 0.11 | 0.25 | 1.952 | 0.489 | 36.20 | 12.9 |
| 7.4 | 3.53 | 4.28 | 3.61 | 0.15 | -0.07 | -0.05 | 2.31 | 1.95 | 2.25 | 0.24 | 0.13 | 0.21 | 2.023 | 0.536 | 40.22 | 14.2 |
| 7.5 | 3.49 | 3.86 | 3.35 | 0.06 | -0.07 | -0.18 | 3.03 | 2.62 | 2.78 | 0.42 | -0.06 | 0.23 | 2.012 | 0.699 | 53.11 | 15.9 |
| 7.6 | 3.32 | 4.18 | 3.64 | -0.19 | -0.04 | -0.22 | 3.11 | 3.17 | 2.81 | 0.43 | -0.03 | 0.28 | 2.063 | 0.734 | 56.55 | 16.9 |
| 7.7 | 3.05 | 3.58 | 3.38 | -0.46 | -0.11 | -0.35 | 3.40 | 3.21 | 2.99 | 0.18 | -0.17 | 0.13 | 1.995 | 0.802 | 62.57 | 17.2 |
| 7.8 | 3.13 | 2.94 | 3.27 | -0.44 | 0.25 | -0.52 | 3.51 | 3.45 | 3.25 | -0.05 | -0.41 | -0.14 | 1.965 | 0.866 | 68.45 | 17.8 |
| 7.9 | 2.94 | 2.87 | 3.32 | -0.22 | 0.53 | -0.40 | 3.33 | 3.03 | 3.66 | -0.29 | -0.09 | -0.19 | 1.945 | 0.859 | 68.76 | 17.4 |
| 8.0 | 2.17 | 2.62 | 2.65 | 0.05 | 0.16 | -0.11 | 3.95 | 4.03 | 4.86 | -0.52 | 0.87 | -1.31 | 1.927 | 1.111 | 90.04 | 20.8 |
| 8.1 | 2.23 | 2.76 | 1.49 | 0.21 | -0.41 | 0.56 | 3.90 | 3.01 | 3.65 | -0.13 | 0.32 | -0.16 | 1.773 | 0.992 | 81.48 | 18.9 |
| 8.2 | 1.56 | 2.25 | 1.17 | 0.12 | -0.32 | -0.27 | 3.50 | 3.05 | 3.14 | 0.08 | -0.14 | 0.05 | 1.627 | 0.994 | 82.57 | 17.9 |
| 8.3 | 1.34 | 2.23 | 1.60 | -0.07 | -0.05 | -0.08 | 3.21 | 3.11 | 2.87 | 0.06 | -0.21 | -0.04 | 1.618 | 0.948 | 79.73 | 16.7 |
| 8.4 | 1.45 | 2.42 | 1.67 | -0.13 | -0.05 | -0.25 | 2.96 | 3.08 | 2.65 | 0.07 | -0.15 | -0.24 | 1.625 | 0.891 | 75.84 | 15.6 |
| 8.5 | 1.84 | 2.36 | 1.87 | -0.17 | 0.15 | -0.06 | 2.55 | 2.89 | 2.46 | -0.19 | -0.18 | -0.16 | 1.634 | 0.805 | 69.37 | 13.9 |
| 8.6 | 2.08 | 2.44 | 2.21 | -0.05 | 0.14 | -0.15 | 2.68 | 2.90 | 2.42 | -0.18 | -0.17 | -0.15 | 1.692 | 0.787 | 68.62 | 14.0 |
| 8.7 | 1.98 | 2.32 | 2.21 | -0.01 | 0.32 | 0.11 | 2.56 | 2.91 | 2.47 | -0.20 | 0.01 | -0.29 | 1.673 | 0.792 | 69.85 | 14.0 |
| 8.8 | 2.33 | 2.41 | 2.37 | 0.00 | 0.14 | 0.02 | 2.72 | 2.91 | 2.63 | -0.12 | 0.17 | 0.04 | 1.733 | 0.794 | 70.80 | 14.4 |
| 8.9 | 1.95 | 2.49 | 2.32 | 0.13 | -0.08 | -0.05 | 3.24 | 3.19 | 2.86 | -0.36 | 0.03 | 0.11 | 1.744 | 0.888 | 80.06 | 16.2 |
| 9.0 | 2.29 | 2.54 | 2.69 | 0.10 | 0.04 | -0.15 | 2.97 | 3.20 | 3.29 | -0.14 | -0.06 | -0.29 | 1.808 | 0.872 | 79.59 | 16.3 |
| 9.1 | 2.41 | 2.56 | 2.56 | 0.29 | 0.03 | -0.06 | 2.87 | 2.93 | 3.02 | -0.18 | 0.08 | -0.25 | 1.786 | 0.824 | 76.01 | 15.4 |
| 9.2 | 2.34 | 2.83 | 2.54 | 0.29 | 0.11 | -0.06 | 3.10 | 3.44 | 2.94 | 0.06 | -0.10 | -0.25 | 1.822 | 0.867 | 80.81 | 16.4 |
| 9.3 | 2.20 | 2.33 | 2.08 | 0.09 | 0.22 | 0.15 | 4.11 | 3.73 | 3.76 | 0.22 | 0.51 | -0.24 | 1.824 | 1.060 | 99.88 | 19.7 |
| 9.4 | 1.74 | 2.38 | 2.15 | 0.17 | -0.32 | 0.04 | 3.25 | 3.80 | 3.31 | 0.08 | 0.12 | -0.18 | 1.750 | 0.987 | 93.99 | 18.1 |
| 9.5 | 1.73 | 1.82 | 2.04 | -0.10 | -0.07 | 0.09 | 3.31 | 3.91 | 3.72 | 0.05 | -0.04 | -0.07 | 1.726 | 1.057 | 101.76 | 19.2 |
| 9.6 | 1.77 | 1.76 | 1.68 | 0.13 | -0.14 | -0.13 | 3.42 | 3.57 | 3.62 | 0.04 | -0.04 | -0.16 | 1.685 | 1.050 | 102.20 | 18.9 |
| 9.7 | 1.43 | 1.74 | 1.54 | 0.07 | 0.15 | 0.05 | 3.48 | 3.70 | 3.57 | 0.03 | -0.29 | -0.33 | 1.655 | 1.082 | 106.36 | 19.4 |
| 9.8 | 1.52 | 1.80 | 1.78 | -0.03 | 0.12 | 0.17 | 3.50 | 3.76 | 3.46 | -0.02 | -0.13 | -0.07 | 1.681 | 1.062 | 105.50 | 19.2 |
| 9.9 | 1.51 | 1.53 | 1.47 | 0.29 | 0.04 | 0.12 | 3.49 | 3.80 | 3.61 | -0.02 | -0.01 | -0.18 | 1.649 | 1.102 | 110.57 | 19.9 |
| 10.0 | 1.13 | 1.38 | 1.22 | 0.26 | 0.24 | 0.13 | 3.63 | 3.58 | 3.96 | 0.10 | 0.07 | -0.20 | 1.608 | 1.158 | 117.38 | 21.1 |
| 10.1 | 1.32 | 1.40 | 0.77 | 0.25 | 0.21 | 0.36 | 3.22 | 3.73 | 3.54 | 0.31 | 0.06 | -0.18 | 1.557 | 1.123 | 114.92 | 20.3 |
| 10.2 | 1.09 | 1.20 | 0.87 | -0.04 | -0.10 | 0.16 | 3.47 | 3.88 | 3.29 | 0.17 | 0.20 | 0.03 | 1.542 | 1.150 | 118.94 | 20.8 |
| 10.3 | 0.83 | 0.88 | 0.94 | 0.09 | -0.08 | 0.16 | 3.49 | 3.67 | 3.67 | 0.23 | 0.10 | -0.04 | 1.518 | 1.190 | 124.25 | 21.7 |
| 10.4 | 0.70 | 0.74 | 0.91 | -0.03 | 0.00 | 0.26 | 3.34 | 3.58 | 3.49 | 0.33 | -0.07 | 0.06 | 1.473 | 1.178 | 124.21 | 21.5 |
| 10.5 | 0.68 | 0.59 | 0.27 | -0.17 | 0.04 | 0.08 | 3.00 | 3.22 | 3.27 | 0.09 | -0.13 | 0.06 | 1.363 | 1.160 | 123.50 | 21.4 |
| 10.6 | 0.70 | 0.56 | 0.53 | -0.01 | 0.14 | 0.16 | 3.02 | 3.21 | 2.96 | 0.07 | 0.09 | -0.09 | 1.364 | 1.123 | 120.67 | 20.4 |
| 10.7 | 0.58 | 0.75 | 0.46 | -0.04 | 0.09 | 0.06 | 3.02 | 3.10 | 2.97 | 0.16 | 0.04 | -0.01 | 1.357 | 1.116 | 121.01 | 20.2 |
| 10.8 | 0.55 | 0.48 | 0.55 | -0.17 | 0.08 | 0.10 | 3.00 | 3.23 | 3.01 | 0.14 | 0.03 | -0.05 | 1.350 | 1.140 | 124.84 | 20.9 |
| 10.9 | 0.53 | 0.60 | 0.48 | -0.13 | 0.02 | 0.17 | 2.66 | 3.25 | 2.91 | 0.00 | 0.20 | -0.03 | 1.327 | 1.108 | 122.41 | 20.1 |
| 11.0 | 0.63 | 0.39 | 0.66 | -0.08 | 0.00 | 0.11 | 2.73 | 2.84 | 2.70 | -0.02 | 0.05 | -0.01 | 1.299 | 1.061 | 118.33 | 19.0 |
| 11.1 | 0.79 | 0.52 | 0.63 | -0.17 | 0.08 | 0.12 | 2.44 | 2.69 | 2.94 | 0.01 | 0.14 | 0.07 | 1.306 | 1.030 | 115.92 | 18.2 |
| 11.2 | 0.80 | 0.52 | 0.52 | 0.05 | 0.00 | 0.06 | 2.80 | 2.89 | 2.97 | 0.02 | 0.21 | 0.07 | 1.334 | 1.081 | 122.76 | 19.4 |
| 11.3 | 0.71 | 0.46 | 0.29 | -0.11 | -0.08 | 0.13 | 2.74 | 2.61 | 2.64 | 0.08 | 0.08 | 0.03 | 1.263 | 1.054 | 120.70 | 19.1 |
| 11.4 | 0.74 | 0.68 | 0.41 | -0.14 | -0.11 | 0.11 | 2.63 | 2.61 | 2.50 | 0.01 | 0.06 | 0.05 | 1.277 | 1.010 | 116.72 | 17.8 |
| 11.5 | 0.69 | 0.47 | 0.49 | -0.04 | -0.06 | 0.15 | 2.67 | 2.74 | 2.66 | 0.04 | 0.00 | 0.02 | 1.284 | 1.048 | 122.17 | 18.7 |
| 11.6 | 0.65 | 0.54 | 0.41 | -0.05 | -0.05 | 0.09 | 2.60 | 2.50 | 2.47 | -0.01 | -0.03 | 0.06 | 1.248 | 1.011 | 118.91 | 17.9 |
| 11.7 | 0.72 | 0.61 | 0.49 | -0.03 | 0.07 | 0.13 | 2.75 | 2.63 | 2.46 | 0.04 | 0.12 | 0.06 | 1.283 | 1.018 | 120.70 | 17.9 |
| 11.8 | 0.63 | 0.58 | 0.39 | -0.14 | -0.04 | 0.10 | 2.60 | 2.65 | 2.51 | -0.08 | 0.08 | 0.16 | 1.260 | 1.027 | 122.82 | 18.3 |
| 11.9 | 0.68 | 0.56 | 0.36 | -0.04 | -0.06 | 0.01 | 2.67 | 2.61 | 2.50 | 0.06 | 0.07 | 0.08 | 1.261 | 1.028 | 124.01 | 18.3 |
| 12.0 | 0.73 | 0.54 | 0.38 | -0.05 | -0.07 | 0.01 | 2.76 | 2.57 | 2.26 | -0.01 | -0.08 | 0.15 | 1.252 | 1.010 | 122.84 | 17.9 |
| 12.1 | 0.62 | 0.63 | 0.51 | -0.01 | 0.05 | 0.04 | 2.78 | 2.41 | 2.32 | 0.00 | 0.10 | 0.01 | 1.257 | 0.996 | 122.12 | 17.4 |
| 12.2 | 0.49 | 0.67 | 0.70 | -0.08 | -0.01 | -0.02 | 3.04 | 2.71 | 2.48 | 0.11 | 0.06 | -0.04 | 1.311 | 1.048 | 129.56 | 18.5 |
| 12.3 | 0.33 | 0.59 | 0.48 | -0.08 | -0.08 | 0.07 | 2.83 | 2.77 | 2.42 | -0.07 | 0.03 | -0.03 | 1.261 | 1.060 | 132.14 | 19.1 |
| 12.4 | 0.19 | 0.52 | 0.64 | 0.00 | 0.05 | 0.10 | 2.86 | 2.78 | 2.53 | -0.04 | -0.04 | -0.03 | 1.266 | 1.075 | 135.13 | 19.5 |
| 12.5 | 0.26 | 0.34 | 0.55 | -0.04 | 0.04 | 0.08 | 2.62 | 2.85 | 2.46 | -0.19 | 0.02 | 0.13 | 1.236 | 1.070 | 135.58 | 19.5 |
| 12.6 | 0.31 | 0.31 | 0.31 | -0.06 | -0.09 | -0.03 | 2.84 | 2.74 | 2.68 | -0.03 | -0.05 | 0.01 | 1.241 | 1.110 | 141.72 | 20.6 |
| 12.7 | 0.15 | 0.26 | 0.36 | -0.06 | -0.05 | 0.16 | 2.70 | 2.73 | 2.44 | -0.14 | 0.05 | 0.05 | 1.203 | 1.091 | 140.40 | 20.4 |
| 12.8 | 0.15 | 0.21 | 0.52 | 0.05 | 0.00 | 0.05 | 2.78 | 2.65 | 2.56 | -0.07 | -0.10 | 0.12 | 1.219 | 1.092 | 141.67 | 20.3 |
| 12.9 | -0.17 | 0.06 | 0.28 | 0.07 | 0.04 | -0.01 | 2.60 | 2.64 | 2.61 | -0.06 | 0.04 | 0.10 | 1.157 | 1.131 | 147.85 | 22.0 |
| 13.0 | -0.10 | 0.25 | 0.32 | 0.10 | -0.05 | -0.03 | 2.47 | 2.60 | 2.53 | 0.02 | 0.03 | 0.04 | 1.162 | 1.090 | 143.68 | 20.9 |
| 13.5 | -0.17 | -0.22 | -0.26 | 0.05 | -0.02 | 0.06 | 2.20 | 2.30 | 2.44 | 0.04 | -0.13 | -0.02 | 1.026 | 1.127 | 154.27 | 23.7 |
| 14.0 | -0.35 | -0.34 | -0.26 | -0.03 | 0.04 | 0.07 | 1.98 | 2.19 | 2.14 | -0.03 | -0.01 | 0.07 | 0.952 | 1.105 | 156.84 | 24.4 |
| 14.5 | -0.43 | -0.58 | -0.47 | -0.05 | 0.00 | -0.06 | 1.77 | 1.80 | 1.78 | 0.03 | 0.00 | 0.09 | 0.824 | 1.082 | 159.06 | 26.7 |
| 15.0 | -0.46 | -0.36 | -0.46 | 0.00 | 0.02 | 0.03 | 1.43 | 1.49 | 1.47 | 0.01 | -0.01 | 0.00 | 0.740 | 0.987 | 150.08 | 26.0 |
| 15.5 | -0.37 | -0.31 | -0.36 | -0.05 | 0.02 | -0.05 | 1.16 | 1.30 | 1.25 | -0.01 | -0.02 | 0.04 | 0.684 | 0.903 | 141.80 | 25.1 |
| 16.0 | -0.32 | -0.21 | -0.34 | -0.01 | 0.02 | 0.00 | 1.13 | 1.25 | 1.11 | 0.00 | -0.01 | -0.01 | 0.674 | 0.863 | 139.97 | 24.1 |
| 16.5 | -0.27 | -0.21 | -0.22 | -0.01 | 0.03 | 0.00 | 0.96 | 0.97 | 0.98 | -0.04 | 0.02 | -0.01 | 0.618 | 0.784 | 131.03 | 23.5 |
| 17.0 | -0.13 | -0.13 | -0.13 | 0.00 | 0.00 | 0.03 | 0.85 | 0.92 | 0.86 | -0.02 | 0.01 | -0.01 | 0.615 | 0.712 | 122.73 | 21.1 |
| 17.5 | -0.03 | -0.07 | -0.08 | -0.02 | -0.03 | 0.00 | 0.80 | 0.89 | 0.82 | -0.01 | -0.02 | 0.02 | 0.624 | 0.672 | 119.12 | 19.2 |
| 18.0 | -0.05 | -0.08 | -0.08 | 0.01 | 0.00 | -0.01 | 0.73 | 0.77 | 0.77 | -0.01 | 0.00 | -0.02 | 0.589 | 0.644 | 117.44 | 19.9 |
| 18.5 | 0.03 | 0.03 | 0.03 | 0.02 | 0.00 | 0.02 | 0.64 | 0.68 | 0.64 | -0.01 | -0.03 | -0.01 | 0.585 | 0.557 | 104.45 | 17.1 |
| 19.0 | 0.06 | -0.01 | 0.06 | -0.01 | -0.02 | 0.01 | 0.59 | 0.63 | 0.60 | 0.00 | 0.01 | -0.01 | 0.568 | 0.534 | 102.76 | 17.2 |
| 19.5 | 0.08 | 0.07 | 0.09 | -0.03 | -0.01 | 0.04 | 0.56 | 0.59 | 0.55 | -0.01 | 0.00 | 0.00 | 0.570 | 0.495 | 97.88 | 15.9 |
| 20.0 | 0.16 | 0.13 | 0.13 | 0.00 | 0.00 | 0.00 | 0.48 | 0.48 | 0.51 | 0.00 | 0.00 | 0.01 | 0.569 | 0.430 | 87.21 | 14.0 |
| 20.5 | 0.23 | 0.21 | 0.19 | 0.02 | 0.01 | 0.00 | 0.50 | 0.51 | 0.47 | 0.00 | -0.01 | 0.00 | 0.610 | 0.404 | 83.92 | 11.5 |
| 21.0 | 0.23 | 0.18 | 0.22 | 0.02 | -0.01 | 0.00 | 0.41 | 0.42 | 0.42 | -0.01 | 0.00 | 0.00 | 0.582 | 0.358 | 76.11 | 11.5 |
| 21.5 | 0.21 | 0.16 | 0.19 | 0.00 | 0.01 | 0.00 | 0.44 | 0.47 | 0.48 | 0.00 | -0.02 | 0.00 | 0.587 | 0.396 | 86.35 | 12.3 |
| 22.0 | 0.25 | 0.21 | 0.26 | 0.00 | 0.01 | 0.01 | 0.40 | 0.40 | 0.40 | 0.00 | -0.01 | 0.00 | 0.593 | 0.337 | 75.23 | 10.6 |
| 22.5 | 0.22 | 0.24 | 0.23 | -0.01 | 0.00 | -0.02 | 0.40 | 0.36 | 0.37 | 0.00 | 0.02 | 0.01 | 0.580 | 0.324 | 73.98 | 10.8 |
| 23.0 | 0.25 | 0.25 | 0.27 | 0.01 | 0.01 | -0.02 | 0.32 | 0.33 | 0.30 | 0.00 | 0.00 | -0.01 | 0.578 | 0.274 | 63.84 | 9.9 |
| 23.5 | 0.25 | 0.26 | 0.26 | 0.01 | 0.01 | 0.01 | 0.26 | 0.26 | 0.25 | 0.00 | 0.00 | 0.00 | 0.557 | 0.232 | 55.34 | 10.1 |
| 24.0 | 0.27 | 0.30 | 0.29 | -0.01 | 0.00 | 0.01 | 0.26 | 0.26 | 0.26 | 0.00 | 0.00 | -0.01 | 0.580 | 0.223 | 54.34 | 8.9 |
| 24.5 | 0.31 | 0.32 | 0.33 | 0.00 | -0.01 | 0.00 | 0.21 | 0.22 | 0.22 | 0.00 | 0.00 | 0.01 | 0.594 | 0.182 | 45.19 | 7.7 |

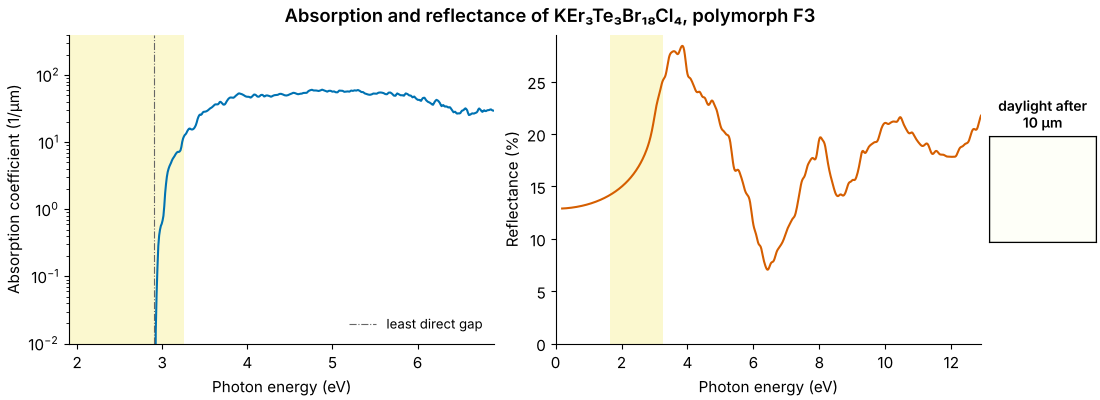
Ordering F3-1 (P1). The absorption coefficient of the mean permittivity (left), and the reflectance face on as a mean over polarisations, smoothed by 0.05 eV (middle), moved up by 0.50 eV to HSE06's gap. Yellow marks the visible range. The square is the colour of daylight after 10 µm of the crystal, with no loss to reflection.

Daylight that has passed 10 µm of the crystal has the CIELAB coordinates L* 100, a* -2, b* 4, which is colourless. With no shift it has L* 95, a* -14, b* 135, which is yellow. Daylight and the eye are the CIE's standards, D65 and the observer of 1931. Excitons, which are left out, absorb below the gap, and so could colour it.

These are the most prominent peaks of the mean ε₂ between bands below 13 eV, after smoothing by 0.1 eV. The shares are those of the transitions within 0.25 eV of each, by the shells on which they start and end.

| Energy (eV) | ε₂ | Largest shares |
| --- | --- | --- |
| 3.86 | 6.15 | Br p → Br p 39% and Br p → Te p 38% |
| 8.04 | 3.69 | Br p → Er d 38%, Br p → Br p 13% and Br p → Te p 8% |
| 9.92 | 3.71 | Br p → Br d 15%, Br p → Br p 14% and Br p → Er d 12% |

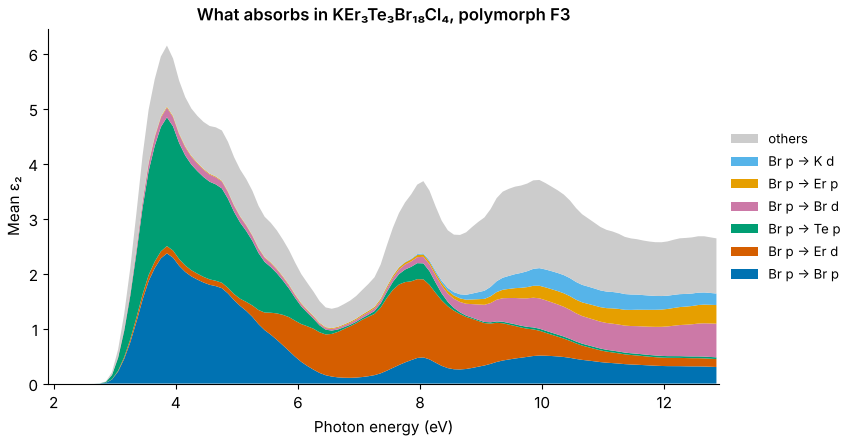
Ordering F3-1 (P1). The mean ε₂, moved up by 0.50 eV to HSE06's gap, smoothed by 0.1 eV and split by the shells on which its transitions start and end. The shares are those at the coarser mesh's points, by the states' weights in the atoms' spheres.

#### Energy loss and films

A fast electron loses energy in proportion to −Im(1/ε), which peaks at a plasmon, where ε₁ passes through zero. A peak at which ε₁ stays far from zero comes from transitions between bands, and the main plasmon can lie above the range shown. Local fields, which are left out, move such peaks, and transitions above 30 eV count here only by their static part.

A free-standing film of thickness d passes the share |(1 − r²) e^(iδ) / (1 − r² e^(2iδ))|² of the light, with r = (√ε − 1)/(√ε + 1) and δ = 2π √ε d/λ. The table gives it in %, for the mean permittivity.

| Wavelength (nm) | 50 nm | 200 nm | 1000 nm |
| --- | --- | --- | --- |
| 193 | 24.2 | 0.4 | 0.0 |
| 248 | 5.4 | 0.0 | 0.0 |
| 355 | 15.2 | 0.2 | 0.0 |
| 405 | 44.1 | 31.9 | 1.9 |
| 486 | 50.1 | 99.7 | 93.5 |
| 589 | 57.2 | 54.6 | 70.5 |
| 656 | 61.6 | 59.6 | 84.2 |
| 1064 | 79.6 | 81.8 | 97.4 |
| 1550 | 89.0 | 59.5 | 75.2 |
| 2500 | 95.4 | 65.5 | 69.1 |

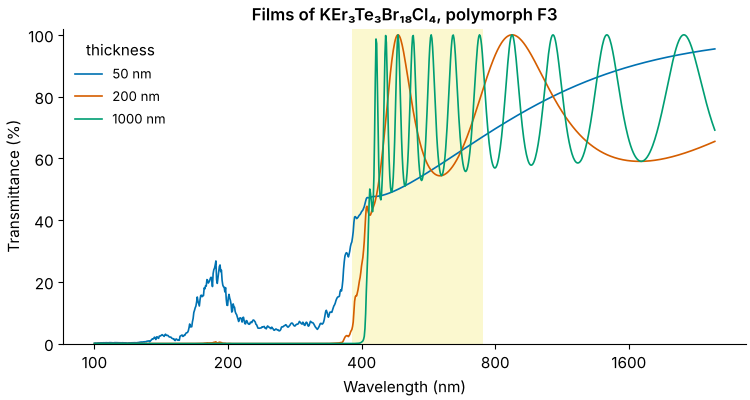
Ordering F3-1 (P1). The transmittance of free-standing films of fine grains, with their interference fringes, moved up by 0.50 eV to HSE06's gap. Yellow marks the visible range.

#### Refractive index

Under the gap the principal indices are the roots of the tensor's eigenvalues, and the birefringence is the greatest less the least. The lattice's part, which lowers the index in the infrared, is left out.

| Wavelength (nm) | Least | Middle | Greatest | Mean | Birefringence |
| --- | --- | --- | --- | --- | --- |
| 486 | 2.312 | 2.447 | 2.466 | 2.408 | 0.154 |
| 589 | 2.206 | 2.312 | 2.330 | 2.282 | 0.124 |
| 656 | 2.172 | 2.270 | 2.287 | 2.243 | 0.116 |
| 1064 | 2.100 | 2.182 | 2.198 | 2.160 | 0.098 |
| 1550 | 2.081 | 2.158 | 2.174 | 2.138 | 0.094 |
| 2500 | 2.071 | 2.146 | 2.162 | 2.126 | 0.091 |
| 5000 | 2.066 | 2.141 | 2.156 | 2.121 | 0.090 |

The Abbe number is (n₅₈₉ − 1)/(n₄₈₆ − n₆₅₆) = 1.2825/0.16553 = 8. Infrared phonons and excitons, which are missing, would both lower it.

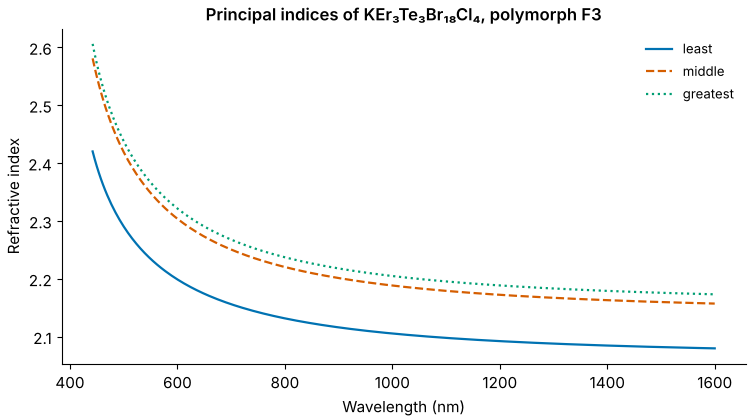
Ordering F3-1 (P1). The three principal refractive indices where the crystal doesn't absorb by direct transitions, moved up by 0.50 eV to HSE06's gap. The lattice's part is left out.

Up to 2.18 eV the mean permittivity fits Sellmeier's form n² = 2.5729 + 1.9201 λ²/(λ² − 0.09457), with λ in µm, and misses by 4.0e-04 as a root mean square. From it come the group index, n − λ dn/dλ, and the dispersion of the group velocity, λ³/(2πc²) d²n/dλ². The lattice's part, which turns the dispersion negative in the infrared, is left out.

| Wavelength (nm) | Index | Group index | Dispersion (fs²/mm) |
| --- | --- | --- | --- |
| 589 | 2.283 | 2.716 | 1947 |
| 656 | 2.244 | 2.553 | 1431 |
| 1064 | 2.161 | 2.249 | 554 |
| 1550 | 2.138 | 2.176 | 331 |
| 2500 | 2.127 | 2.141 | 190 |

#### Excitons

The gap is indirect, so this is the exciton between the two band edges, and not the one that light makes directly. The band structure's run gave the edges' curvatures along x, y and z, as inverse masses in units of the free electron's: 0.924, 0.231, 0.535 for holes and 0.651, 1.417, -0.010 for electrons. Their means are 0.563 and 0.686, so the reduced mass is μ = 1/(0.563 + 0.686) = 0.800. With the electronic permittivity ε = 4.49, the hydrogen model binds an exciton by 13.606 eV × μ/ε² = 540 meV, at a radius of 0.529 Å × ε/μ = 3.0 Å. That radius is under 8 Å, the least at which the model is trusted here, so the number only says that the exciton is tightly bound.

#### As a solar absorber

A film of thickness d with a mirror behind it absorbs the share 1 − exp(−2αd) of each energy in the standard spectrum AM1.5G (ASTM G173, 1000 W/m²), which gives its short-circuit current J. Its dark current is taken as the emission of a perfect absorber with its gap of 2.8598 eV, without spin–orbit coupling, at 300 K: J₀ = 2πq (kT)³ (x² + 2x + 2) exp(−x)/(h³c²) = 3.09e-42 mA/cm², with q the electron's charge and x the gap over kT. So a weak edge lowers the current, and isn't allowed to raise the open-circuit voltage, V = kT ln(J/J₀ + 1)/q. The efficiency is the greatest power on the diode's curve, J × V × the fill factor, over the sunlight's. All the sunlight above the gap would give 2.7 mA/cm² and 6.3%, which is Shockley and Queisser's limit. Defects, reflection and transport are left out.

| Thickness (nm) | J (mA/cm²) | Share of the light above the gap (%) | V (V) | Fill factor | Efficiency (%) |
| --- | --- | --- | --- | --- | --- |
| 50 | 1.17 | 44 | 2.475 | 0.942 | 2.7 |
| 100 | 1.45 | 54 | 2.481 | 0.943 | 3.4 |
| 200 | 1.68 | 63 | 2.484 | 0.943 | 3.9 |
| 500 | 1.89 | 71 | 2.487 | 0.943 | 4.4 |
| 1000 | 2.03 | 76 | 2.489 | 0.943 | 4.8 |
| 2000 | 2.14 | 80 | 2.491 | 0.943 | 5.0 |
| 5000 | 2.22 | 83 | 2.492 | 0.943 | 5.2 |

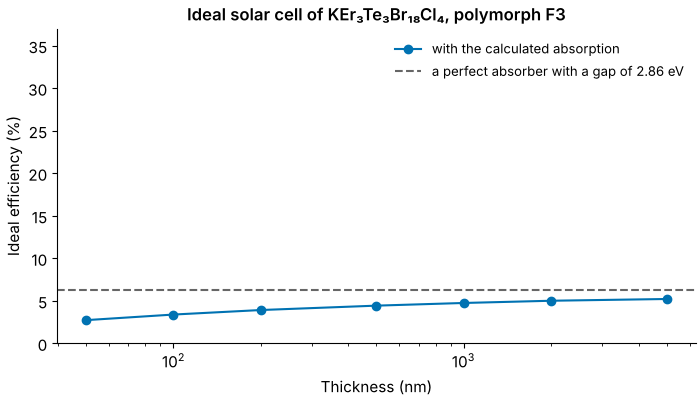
Ordering F3-1 (P1). An ideal solar cell's efficiency against the film's thickness, with two passes of the light and a perfect absorber's dark current.

#### Error bars

Each value was found again from the coarser mesh's spectrum, and with the gap raised by its own error bar. Its error bar is the root of the sum of the two changes' squares. That covers the sampling of the Brillouin zone alone. The last column has each value with r²SCAN+rVV10's own gap, and so shows how much it hangs on the functional. Neither covers excitons, local fields or the lattice's motion.

|  | Finer mesh | Coarser mesh | Gap raised by its error bar | ± | With no shift |
| --- | --- | --- | --- | --- | --- |
| Mean electronic permittivity after the shift | 4.492 | 4.506 | 4.484 | 0.016 | 4.823 |
| Least principal permittivity | 4.262 | 4.277 | 4.254 | 0.017 | 4.555 |
| Greatest principal permittivity | 4.641 | 4.688 | 4.632 | 0.047 | 4.995 |
| Mean index at 589 nm | 2.2825 | 2.2876 | 2.2784 | 0.0065 | 2.4632 |
| Birefringence at 589 nm without local fields | 0.1244 | 0.1401 | 0.1236 | 0.0157 | 0.1617 |
| Abbe number | 7.7 | 7.6 | 7.9 | 0.2 | – |
| Energy at which absorption first reaches 1 per µm (eV) | 3.022 | 2.999 | 3.041 | 0.029 | 2.524 |
| Absorption 0.5 eV above the least direct gap (1/µm) | 19.40 | 23.50 | 19.08 | 4.11 | 16.07 |
| Absorption 1 eV above the least direct gap (1/µm) | 53.44 | 51.34 | 54.30 | 2.27 | 46.77 |
| Ideal solar efficiency of a 500 nm film (%) | 4.44 | 4.38 | 4.26 | 0.19 | 11.74 |
| Ideal solar efficiency of a 2 µm film (%) | 5.01 | 4.71 | 4.82 | 0.36 | 12.83 |
| Solar limit of a perfect absorber with the same gap (%) | 6.29 | 6.29 | 6.11 | 0.17 | 15.38 |
| Reflectance at 589 nm (%) | 15.26 | 15.34 | 15.20 | 0.09 | 17.84 |

The error bar of HSE06's gaps is the 0.0151 eV between its two meshes, and covers the mesh alone.

### Ordering F3-361 (P1)

#### Set-up

The cell has 58 atoms, and these vectors in Å, which fix the axes x, y and z and all fractional coordinates: a₁ = (12.0099, -0.0195, 0.4195); a₂ = (0.6956, 12.6927, 0.0795); a₃ = (1.6456, 2.3974, 13.4565). The 4f electrons of Er are kept in the core, so their levels, moments and transitions are left out. The ground state is that of r²SCAN+rVV10 in VASP, at 600 eV on a 2×2×2 mesh, with 416 valence electrons.

```
       N       E                     dE             d eps       ncg     rms          rms(c)
DAV:   1    -0.960436604808E+03   -0.96044E+03   -0.96092E+00  7590   0.105E+01    0.517E+00
DAV:   2    -0.960378254297E+03    0.58351E-01   -0.84159E-01  8415   0.398E+00    0.770E+00
DAV:   3    -0.960403933272E+03   -0.25679E-01   -0.61884E-02  8025   0.947E-01    0.892E+00
DAV:   4    -0.960356860148E+03    0.47073E-01   -0.95582E-02  8070   0.119E+00    0.274E+00
DAV:   5    -0.960365521784E+03   -0.86616E-02   -0.10513E-01  7620   0.655E-01    0.134E+00
DAV:   6    -0.960362577320E+03    0.29445E-02   -0.69510E-03  8220   0.330E-01    0.107E+00
DAV:   7    -0.960360906961E+03    0.16704E-02   -0.60155E-03  7155   0.152E-01    0.589E-01
DAV:   8    -0.960360804409E+03    0.10255E-03   -0.36902E-03  8400   0.137E-01    0.248E-01
DAV:   9    -0.960360625394E+03    0.17901E-03   -0.62688E-04  7560   0.860E-02    0.137E-01
DAV:  10    -0.960360608009E+03    0.17385E-04   -0.85462E-04  7440   0.622E-02    0.508E-02
DAV:  11    -0.960360618998E+03   -0.10988E-04   -0.13138E-04  5520   0.382E-02
   1 F= -.96036062E+03 E0= -.96036062E+03  d E =-.233654E-14
```

Its density was then held while many empty bands were found on other meshes. ε₂ is the sum of the squared dipoles of all the vertical transitions at each energy, integrated by tetrahedra, and ε₁ follows from it by the Kramers–Kronig relation. This treats electrons and holes as independent, so it has no excitons, no local fields and no transitions that need a phonon. These are the optical run's main settings.

```
ENCUT = 600
NBANDS = 759
ISMEAR = -5
SIGMA = 0.03
METAGGA = R2SCAN
LUSE_VDW = True
BPARAM = 11.95
CPARAM = 0.0093
ICHARG = 11
LOPTICS = True
OMEGAMAX = 120
NEDOS = 12001
CSHIFT = 1e-06
```

#### Convergence

On the 2×2×2 mesh VASP's real part begins with the static tensor:

```
  frequency dependent      REAL DIELECTRIC FUNCTION (independent particle, no local field effects) density-density
     E(ev)        X           Y           Z          XY          YZ          ZX
    0.000000    4.976955    4.527357    4.590039   -0.043461   -0.079421   -0.031655
```

On the 3×2×2 mesh VASP's real part begins with the static tensor:

```
  frequency dependent      REAL DIELECTRIC FUNCTION (independent particle, no local field effects) density-density
     E(ev)        X           Y           Z          XY          YZ          ZX
    0.000000    4.918633    4.545711    4.604647   -0.044257   -0.079321   -0.036148
```

| Mesh | Distinct points | Bands | Complete to (eV) | Least direct gap (eV) | ε₁(0) along x | Along y | Along z | Mean |
| --- | --- | --- | --- | --- | --- | --- | --- | --- |
| 2×2×2 | 8 | 780 | 24.38 | 2.505 | 4.977 | 4.527 | 4.590 | 4.698 |
| 3×2×2 | 8 | 780 | 24.42 | 2.570 | 4.919 | 4.546 | 4.605 | 4.690 |

A run is complete up to its top band's lowest level, measured from the valence top. VASP rounds the number of bands up to suit its processors, so two meshes can have unlike numbers. The finer mesh is the one used from here on. As a check, the static limit was also summed directly from the dipoles at the mesh's points, as ε = 1 + (8π e²/V) Σ w r²/ΔE, where r² is the squared dipole as a mean over x, y and z, with e² = 14.400 eV Å, V = 2041.10 Å³ and w each point's weight with its spins. That gives 4.671, against 4.690 from VASP. Up to 22 eV, where both runs are complete, this sum is 4.646 on the coarser mesh and 4.619 on the finer. The table shows how this sum and the oscillator strengths build up with the transitions' energy.

| Up to (eV) | ε₁(0) so far | Electrons' worth of strength |
| --- | --- | --- |
| 3 | 1.289 | 3.32 |
| 4 | 2.153 | 19.00 |
| 5 | 2.690 | 34.85 |
| 6 | 2.962 | 46.65 |
| 7 | 3.133 | 57.46 |
| 8 | 3.404 | 80.04 |
| 9 | 3.620 | 103.21 |
| 10 | 3.850 | 133.91 |
| 12 | 4.163 | 189.53 |
| 14 | 4.388 | 245.15 |
| 16 | 4.496 | 280.37 |
| 18 | 4.556 | 305.98 |
| 20 | 4.593 | 325.54 |
| 22 | 4.619 | 342.26 |
| 24 | 4.634 | 354.42 |
| 26 | 4.642 | 361.30 |
| 28 | 4.644 | 363.91 |
| 30 | 4.653 | 375.13 |
| all | 4.671 | 404.10 |

A complete set of bands would give about the cell's 416 electrons, so 12 are missing, all in transitions above 24.42 eV. One electron's strength at the energy ΔE adds (4π e² ħ²/mV)/ΔE² = 0.68 eV²/ΔE² to the static permittivity. So the permittivity here is too low, by at most 12 × 0.68/24.42² = 0.01, and by less as far as those transitions lie higher.

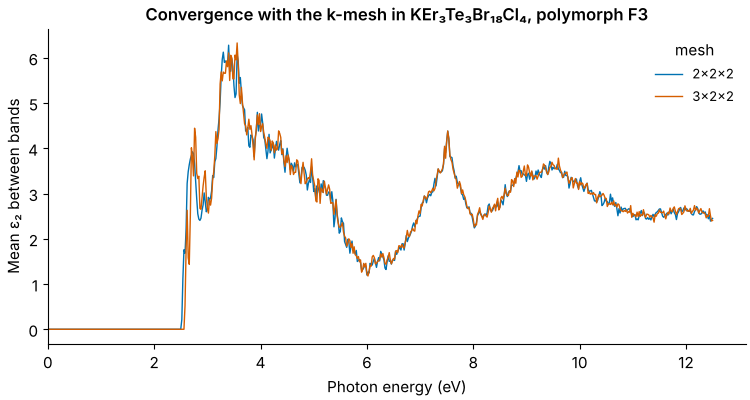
Ordering F3-361 (P1). The mean ε₂ of transitions between bands on each k-mesh, as calculated, with no shift and no further smoothing.

#### The gap

The band edges were sought on the finer mesh and in a further run at the held density, at Γ and at the band edges' own points. These are VASP's levels in eV round the gap, where the edges and the least direct gap lie.

```
 k-point     2 :       0.5000    0.5000    0.5000
  band No.  band energies     occupation
    207      -0.4728      2.00000
    208      -0.4579      2.00000
    209       2.0465      0.00000
    210       2.1400      0.00000
 k-point     3 :       0.5000    0.0000    0.0000
  band No.  band energies     occupation
    207      -0.5105      2.00000
    208      -0.4870      2.00000
    209       2.0365      0.00000
    210       2.0823      0.00000
```

So r²SCAN+rVV10 has the valence top at (0.5, 0.5, 0.5) and the conduction bottom at (0.5, 0, 0), and its gap is 2.0365 − (-0.4579) = 2.494 eV. The least direct gap is 2.504 eV, at (0.5, 0.5, 0.5).

A semilocal functional tends to make gaps too narrow, so the levels were calculated again in the hybrid HSE06. A gap needs fewer k-points than a spectrum does. It was run at 500 eV on a 2×2×1 mesh, with the band edges' own points added at no weight where the mesh lacks them. r²SCAN was run first with the same settings and no rVV10, to give the starting orbitals and a gap to compare with.

```
 k-point     5 :       0.5000    0.5000    0.5000
  band No.  band energies     occupation
    207      -0.4673      2.00000
    208      -0.4525      2.00000
    209       2.0555      0.00000
    210       2.1487      0.00000
 k-point     2 :       0.5000    0.0000    0.0000
  band No.  band energies     occupation
    207      -0.5042      2.00000
    208      -0.4806      2.00000
    209       2.0471      0.00000
    210       2.0935      0.00000
```

Its gap is 2.0471 − (-0.4525) = 2.500 eV, and its least direct gap among these few points 2.508 eV. The hybrid then took these settings and cycles.

```
ENCUT = 500
NBANDS = 240
GGA = PE
LHFCALC = True
HFSCREEN = 0.20787
PRECFOCK = Fast
```

```
       N       E                     dE             d eps       ncg     rms          rms(c)
DAV:   1    -0.233985077255E+03   -0.23399E+03   -0.63159E+00  3488   0.795E+00    0.274E+00
DAV:   2    -0.234068722715E+03   -0.83645E-01   -0.63232E-01  4704   0.371E+00    0.256E+00
DAV:   3    -0.234059733361E+03    0.89894E-02   -0.42697E-02  4784   0.811E-01    0.203E+00
DAV:   4    -0.234052414964E+03    0.73184E-02   -0.10151E-02  3280   0.397E-01    0.159E+00
DAV:   5    -0.234049830383E+03    0.25846E-02   -0.96103E-03  2512   0.332E-01    0.120E+00
DAV:   6    -0.234048940416E+03    0.88997E-03   -0.49503E-03  2176   0.335E-01    0.904E-01
DAV:   7    -0.234048490767E+03    0.44965E-03   -0.19034E-03  1504   0.286E-01
   1 F= -.23404849E+03 E0= -.23404849E+03  d E =-.622585E-26
```

These are its levels at every point that was run.

```
 k-point     1 :       0.0000    0.0000    0.0000
  band No.  band energies     occupation
    207      -0.9075      2.00000
    208      -0.8331      2.00000
    209       2.2700      0.00000
    210       2.4516      0.00000
 k-point     2 :       0.5000    0.0000    0.0000
  band No.  band energies     occupation
    207      -0.8113      2.00000
    208      -0.7707      2.00000
    209       2.2290      0.00000
    210       2.2823      0.00000
 k-point     3 :       0.0000    0.5000    0.0000
  band No.  band energies     occupation
    207      -0.9094      2.00000
    208      -0.8949      2.00000
    209       2.4309      0.00000
    210       2.4551      0.00000
 k-point     4 :       0.5000    0.5000    0.0000
  band No.  band energies     occupation
    207      -0.7978      2.00000
    208      -0.7730      2.00000
    209       2.2421      0.00000
    210       2.3177      0.00000
 k-point     5 :       0.5000    0.5000    0.5000
  band No.  band energies     occupation
    207      -0.7899      2.00000
    208      -0.7386      2.00000
    209       2.2345      0.00000
    210       2.3241      0.00000
```

The valence top lies at (0.5, 0.5, 0.5) and the conduction bottom at (0.5, 0, 0), so the gap is 2.2290 − (-0.7386) = 2.968 eV. Among these points the least direct gap is 2.973 eV, at (0.5, 0.5, 0.5). At the same settings the hybrid thus changes the gap by +0.468 eV. Those settings, with no rVV10, a lower cutoff and fewer points, take the gap from r²SCAN+rVV10's 2.494 to 2.500 eV, which no error bar here covers. Against the gap of the spectrum's own bands, HSE06's lies 2.9676 − 2.4944 = 0.4732 eV higher. Moving all their empty levels up by that puts their least direct gap at 2.504 + 0.473 = 2.98 eV.

For an error bar both were run again on a 1×1×1 mesh. First r²SCAN, then HSE06:

```
 k-point     2 :       0.5000    0.5000    0.5000
  band No.  band energies     occupation
    207      -0.4820      2.00000
    208      -0.4615      2.00000
    209       2.0618      0.00000
    210       2.1539      0.00000
 k-point     3 :       0.5000    0.0000    0.0000
  band No.  band energies     occupation
    207      -0.5201      2.00000
    208      -0.4928      2.00000
    209       2.0553      0.00000
    210       2.1026      0.00000
```

```
 k-point     2 :       0.5000    0.5000    0.5000
  band No.  band energies     occupation
    207      -0.7840      2.00000
    208      -0.7281      1.99493
    209       2.2258      0.00000
    210       2.3124      0.00000
 k-point     3 :       0.5000    0.0000    0.0000
  band No.  band energies     occupation
    207      -0.8039      2.00000
    208      -0.7615      1.99999
    209       2.2251      0.00000
    210       2.2878      0.00000
```

Here the gaps are 2.0553 − (-0.4615) = 2.517 eV and 2.2251 − (-0.7281) = 2.953 eV, so the hybrid's change is +0.436 eV. HSE06's gaps on the two meshes differ by |2.9676 − 2.9532| = 0.0144 eV.

Heavy atoms' orbitals make up part of the band edges, so r²SCAN was also run with spinors and spin–orbit coupling, self-consistently on a 1×1×1 mesh with the band edges' own points added. Without the coupling it gave edges that are already printed above. These are the edges with it, where each level holds one electron.

```
 k-point     2 :       0.5000    0.5000    0.5000
  band No.  band energies     occupation
    413      -0.4391      1.00000
    414      -0.4390      1.00000
    415      -0.4088      1.00000
    416      -0.4088      1.00000
    417       1.9141      0.00000
    418       1.9142      0.00000
    419       1.9650      0.00000
    420       1.9651      0.00000
 k-point     3 :       0.5000    0.0000    0.0000
  band No.  band energies     occupation
    413      -0.4650      1.00000
    414      -0.4650      1.00000
    415      -0.4330      1.00000
    416      -0.4330      1.00000
    417       1.8649      0.00000
    418       1.8649      0.00000
    419       1.9693      0.00000
    420       1.9693      0.00000
```

The gap goes from 2.0553 − (-0.4615) = 2.517 eV to 1.8649 − (-0.4088) = 2.274 eV, a change of -0.243 eV. Added to HSE06's gap, that gives 2.72 eV. The spectrum below leaves the coupling out.

#### Which transitions are allowed

A transition's oscillator strength along an axis is f = ΔE |r|² / (ħ²/2m), with r the dipole between its two states, read from VASP's file WAVEDER. It is added up over degenerate levels, for one spin. ħ²/2m is 3.810 eV Å². Here and below, physical constants are CODATA's. V1 is the highest filled band and C1 the lowest empty one. Here a transition counts as allowed if f reaches 0.05 along some axis, as forbidden if it stays under 0.001, and as weak in between. These are the lowest at the points of the further run, among those from at most the 11 highest filled bands to at most the 7 lowest empty ones, with r²SCAN+rVV10's own energies.

At (0.333, 0, 0):

| ΔE (eV) | From | To | r² along x, y, z (Å²) | f along x | f along y | f along z | Kind |
| --- | --- | --- | --- | --- | --- | --- | --- |
| 2.570 | V1 (Br p 85% and Te s 11%) | C1 (Te p 46% and Br p 42%) | 0.1846, 0.0142, 0.7468 | 0.1245 | 0.0096 | 0.5038 | allowed |
| 2.600 | V2 (Br p 87%) | C1 (Te p 46% and Br p 42%) | 0.0297, 0.0072, 0.0050 | 0.0203 | 0.0049 | 0.0034 | weak |
| 2.628 | V3 (Br p 88%) | C1 (Te p 46% and Br p 42%) | 0.3304, 0.0676, 0.0171 | 0.2279 | 0.0466 | 0.0118 | allowed |
| 2.642 | V1 (Br p 85% and Te s 11%) | C2 (Te p 45% and Br p 43%) | 0.2911, 0.0445, 0.0874 | 0.2019 | 0.0309 | 0.0606 | allowed |
| 2.663 | V4 (Br p 86%) | C1 (Te p 46% and Br p 42%) | 0.0141, 0.0010, 0.0030 | 0.0098 | 0.0007 | 0.0021 | weak |
| 2.672 | V2 (Br p 87%) | C2 (Te p 45% and Br p 43%) | 0.4995, 0.0113, 0.0510 | 0.3502 | 0.0079 | 0.0357 | allowed |
| 2.699 | V3 (Br p 88%) | C2 (Te p 45% and Br p 43%) | 0.6806, 0.0154, 0.0068 | 0.4822 | 0.0109 | 0.0048 | allowed |
| 2.710 | V1 (Br p 85% and Te s 11%) | C3 (Te p 44% and Br p 42%) | 0.2621, 0.0072, 0.0165 | 0.1865 | 0.0051 | 0.0117 | allowed |
| 2.734 | V4 (Br p 86%) | C2 (Te p 45% and Br p 43%) | 0.1999, 0.0109, 0.0202 | 0.1434 | 0.0078 | 0.0145 | allowed |
| 2.740 | V2 (Br p 87%) | C3 (Te p 44% and Br p 42%) | 1.0330, 0.0003, 0.1311 | 0.7429 | 0.0002 | 0.0943 | allowed |
| 2.746 | V5 (Br p 89%) | C1 (Te p 46% and Br p 42%) | 0.0034, 0.0008, 0.0012 | 0.0024 | 0.0006 | 0.0009 | weak |
| 2.768 | V3 (Br p 88%) | C3 (Te p 44% and Br p 42%) | 0.5062, 0.0089, 0.0073 | 0.3678 | 0.0065 | 0.0053 | allowed |

At (0.5, 0.5, 0.5):

| ΔE (eV) | From | To | r² along x, y, z (Å²) | f along x | f along y | f along z | Kind |
| --- | --- | --- | --- | --- | --- | --- | --- |
| 2.504 | V1 (Br p 86% and Te s 10%) | C1 (Te p 45% and Br p 41%) | 0.5527, 0.0193, 0.0319 | 0.3633 | 0.0127 | 0.0209 | allowed |
| 2.519 | V2 (Br p 88%) | C1 (Te p 45% and Br p 41%) | 1.7795, 0.0000, 0.0046 | 1.1767 | 0.0000 | 0.0031 | allowed |
| 2.598 | V1 (Br p 86% and Te s 10%) | C2 (Te p 45% and Br p 39%) | 2.2048, 0.0055, 0.0152 | 1.5034 | 0.0037 | 0.0103 | allowed |
| 2.612 | V3 (Br p 87%) | C1 (Te p 45% and Br p 41%) | 0.6303, 0.0048, 0.0091 | 0.4322 | 0.0033 | 0.0062 | allowed |
| 2.613 | V2 (Br p 88%) | C2 (Te p 45% and Br p 39%) | 0.5543, 0.0216, 0.0546 | 0.3801 | 0.0148 | 0.0374 | allowed |
| 2.664 | V1 (Br p 86% and Te s 10%) | C3 (Br p 45% and Te p 45%) | 0.0034, 0.0408, 0.0347 | 0.0024 | 0.0285 | 0.0242 | weak |
| 2.679 | V2 (Br p 88%) | C3 (Br p 45% and Te p 45%) | 0.0225, 0.1177, 0.0442 | 0.0158 | 0.0828 | 0.0311 | allowed |
| 2.698 | V1 (Br p 86% and Te s 10%) | C4 (Te p 46% and Br p 44%) | 0.0173, 0.0335, 0.5772 | 0.0123 | 0.0237 | 0.4088 | allowed |
| 2.706 | V3 (Br p 87%) | C2 (Te p 45% and Br p 39%) | 0.6344, 0.0009, 0.0115 | 0.4506 | 0.0007 | 0.0081 | allowed |
| 2.713 | V2 (Br p 88%) | C4 (Te p 46% and Br p 44%) | 0.0300, 0.0047, 0.2076 | 0.0214 | 0.0034 | 0.1478 | allowed |
| 2.738 | V4 (Br p 84%) | C1 (Te p 45% and Br p 41%) | 0.0087, 0.0063, 0.0016 | 0.0062 | 0.0046 | 0.0011 | weak |
| 2.747 | V5 (Br p 87%) | C1 (Te p 45% and Br p 41%) | 0.2936, 0.0032, 0.0005 | 0.2117 | 0.0023 | 0.0004 | allowed |

At (0.5, 0, 0):

| ΔE (eV) | From | To | r² along x, y, z (Å²) | f along x | f along y | f along z | Kind |
| --- | --- | --- | --- | --- | --- | --- | --- |
| 2.524 | V1 (Br p 86%) | C1 (Te p 46% and Br p 42%) | 0.5274, 0.0076, 0.2838 | 0.3493 | 0.0050 | 0.1880 | allowed |
| 2.547 | V2 (Br p 88%) | C1 (Te p 46% and Br p 42%) | 0.7333, 0.0018, 0.0245 | 0.4902 | 0.0012 | 0.0164 | allowed |
| 2.569 | V1 (Br p 86%) | C2 (Te p 46% and Br p 41%) | 0.0146, 0.0791, 0.2264 | 0.0098 | 0.0533 | 0.1527 | allowed |
| 2.586 | V3 (Br p 87%) | C1 (Te p 46% and Br p 42%) | 0.6376, 0.0196, 0.1394 | 0.4327 | 0.0133 | 0.0946 | allowed |
| 2.593 | V2 (Br p 88%) | C2 (Te p 46% and Br p 41%) | 1.2829, 0.0000, 0.1381 | 0.8730 | 0.0000 | 0.0940 | allowed |
| 2.625 | V1 (Br p 86%) | C3 (Te p 45% and Br p 40%) | 2.3752, 0.0069, 0.0818 | 1.6364 | 0.0047 | 0.0564 | allowed |
| 2.632 | V3 (Br p 87%) | C2 (Te p 46% and Br p 41%) | 0.2691, 0.0173, 0.0259 | 0.1859 | 0.0119 | 0.0179 | allowed |
| 2.648 | V2 (Br p 88%) | C3 (Te p 45% and Br p 40%) | 0.9987, 0.0076, 0.0224 | 0.6942 | 0.0053 | 0.0156 | allowed |
| 2.653 | V4 (Br p 85%) | C1 (Te p 46% and Br p 42%) | 0.0030, 0.0014, 0.0000 | 0.0021 | 0.0010 | 0.0000 | weak |
| 2.687 | V3 (Br p 87%) | C3 (Te p 45% and Br p 40%) | 0.1806, 0.0050, 0.0103 | 0.1274 | 0.0035 | 0.0073 | allowed |
| 2.697 | V5 (Br p 89%) | C1 (Te p 46% and Br p 42%) | 0.0430, 0.0004, 0.0038 | 0.0304 | 0.0003 | 0.0027 | weak |
| 2.699 | V4 (Br p 85%) | C2 (Te p 46% and Br p 41%) | 0.0034, 0.0013, 0.0230 | 0.0024 | 0.0009 | 0.0163 | weak |

At Γ:

| ΔE (eV) | From | To | r² along x, y, z (Å²) | f along x | f along y | f along z | Kind |
| --- | --- | --- | --- | --- | --- | --- | --- |
| 2.618 | V1 (Br p 84% and Te s 11%) | C1 (Te p 46% and Br p 42%) | 0.0111, 0.0000, 0.8671 | 0.0076 | 0.0000 | 0.5959 | allowed |
| 2.626 | V2 (Br p 86%) | C1 (Te p 46% and Br p 42%) | 0.0058, 0.0016, 0.0122 | 0.0040 | 0.0011 | 0.0084 | weak |
| 2.747 | V3 (Br p 86%) | C1 (Te p 46% and Br p 42%) | 0.0048, 0.0080, 0.0099 | 0.0035 | 0.0058 | 0.0071 | weak |
| 2.775 | V4 (Br p 87%) | C1 (Te p 46% and Br p 42%) | 0.0114, 0.0112, 0.0582 | 0.0083 | 0.0082 | 0.0424 | weak |
| 2.787 | V1 (Br p 84% and Te s 11%) | C2 (Br p 46% and Te p 45%) | 0.0010, 0.0195, 0.0068 | 0.0007 | 0.0142 | 0.0049 | weak |
| 2.795 | V2 (Br p 86%) | C2 (Br p 46% and Te p 45%) | 0.0028, 0.0026, 0.2043 | 0.0021 | 0.0019 | 0.1499 | allowed |
| 2.799 | V1 (Br p 84% and Te s 11%) | C3 (Br p 47% and Te p 44%) | 0.0299, 0.1545, 0.0000 | 0.0220 | 0.1135 | 0.0000 | allowed |
| 2.807 | V2 (Br p 86%) | C3 (Br p 47% and Te p 44%) | 0.0375, 0.0049, 0.0004 | 0.0276 | 0.0036 | 0.0003 | weak |
| 2.810 | V5 (Br p 89%) | C1 (Te p 46% and Br p 42%) | 0.0316, 0.0752, 0.0305 | 0.0233 | 0.0555 | 0.0225 | allowed |
| 2.856 | V6 (Br p 87%) | C1 (Te p 46% and Br p 42%) | 0.0000, 0.0021, 0.0601 | 0.0000 | 0.0015 | 0.0450 | weak |
| 2.869 | V7 (Br p 93%) | C1 (Te p 46% and Br p 42%) | 0.0025, 0.0000, 0.0008 | 0.0019 | 0.0000 | 0.0006 | weak |
| 2.894 | V1 (Br p 84% and Te s 11%) | C4 (Te p 45% and Br p 44%) | 0.0591, 0.9941, 0.1776 | 0.0449 | 0.7551 | 0.1349 | allowed |

The lowest transition, at (0.5, 0.5, 0.5), goes from Br p 86% and Te s 10% to Te p 45% and Br p 41%. It is allowed, with f = 0.363 along x.

#### The spectrum

These are rows of VASP's imaginary part, every 0.1 eV and then every 0.5, on the 3×2×2 mesh, from just under the gap, before any shift.

```
  frequency dependent IMAGINARY DIELECTRIC FUNCTION (independent particle, no local field effects) density-density
     E(ev)      X         Y         Z        XY        YZ        ZX
    2.300000    0.000000    0.000000    0.000000    0.000000    0.000000    0.000000
    2.400000    0.000000    0.000000    0.000000    0.000000    0.000000    0.000000
    2.500000    0.000000    0.000000    0.000000    0.000000    0.000000    0.000000
    2.600000    2.878849    0.129769    1.747064   -0.062357    0.092636   -0.649366
    2.700000    9.210938    0.766966    2.558003   -0.496226    0.394278    0.733563
    2.800000    5.533489    0.901204    2.436354    0.133238    0.357621    0.570369
    2.900000    4.046622    2.946714    1.772266    0.444179   -0.418848    0.044893
    3.000000    2.855787    3.287115    1.896421    0.548757   -0.579242   -0.098115
    3.100000    3.782072    4.222716    2.441482    0.386244   -0.045173    0.351120
    3.200000    5.416165    4.005269    3.439494   -0.682839    0.221110    0.538109
    3.300000    6.414619    4.670600    5.705836   -0.768880   -0.467801   -0.208200
    3.400000    7.196900    5.581057    6.035493   -0.439651   -1.172674   -0.108128
    3.500000    5.876620    4.692756    5.049937    0.384016   -1.347219   -0.369636
    3.600000    5.794278    4.580324    5.340745    0.016225   -0.938640   -0.513561
    3.700000    4.653288    4.032716    4.883131   -0.528729   -0.022608   -0.456520
    3.800000    4.192209    4.622575    4.643473   -0.565239   -0.545877   -0.021476
    3.900000    3.806360    4.896984    4.544655   -0.355357   -0.363791    0.228322
    4.000000    4.067474    4.472647    4.183952   -0.090152    0.008602   -0.184788
    4.100000    3.874165    4.361535    4.139044   -0.231365   -0.603915   -0.113456
    4.200000    3.911288    4.522104    3.437331   -0.350912    0.357182   -0.016275
    4.300000    3.541279    4.978551    3.720132    0.393430    0.608759    0.013898
    4.400000    3.396681    4.498690    3.481479    0.445833    0.454736   -0.199572
    4.500000    4.009081    3.655791    3.436565    0.280924    0.505267   -0.484794
    4.600000    3.423289    3.332415    4.003776    0.223890   -0.045326   -0.399019
    4.700000    2.713444    4.388926    3.930203   -0.027455   -0.518997   -0.209128
    4.800000    2.962812    4.215088    4.215277    0.220139    0.041684    0.089789
    4.900000    2.331120    4.035674    3.292722    0.084009    0.125164    0.001271
    5.000000    2.497571    3.730299    3.562842   -0.101415    0.221802   -0.008077
    5.100000    2.861927    3.640621    4.257403   -0.123566    0.378108   -0.485896
    5.200000    2.878153    3.203949    3.993254    0.321282    0.298427   -0.658390
    5.300000    2.887133    3.250497    3.577275    0.240426    0.122837   -0.144152
    5.400000    2.400999    2.369232    3.440249    0.150561   -0.204494    0.077033
    5.500000    2.151880    2.119774    2.877348    0.178227   -0.540967   -0.262914
    5.600000    1.738471    2.123526    2.010934    0.163707   -0.080741   -0.082987
    5.700000    1.557327    1.502583    1.724405   -0.026259   -0.229655   -0.171998
    5.800000    1.815067    1.799484    1.639615   -0.263569    0.336845    0.004831
    5.900000    1.115595    1.152153    1.403502   -0.131123   -0.015201   -0.105888
    6.000000    1.088629    1.033582    1.299693   -0.014061   -0.085473   -0.093962
    6.100000    1.654496    1.464759    2.048149   -0.159829   -0.024392   -0.247744
    6.200000    1.640236    1.286525    1.587326   -0.234419   -0.215039    0.100250
    6.300000    1.701026    1.686454    1.583359   -0.334735   -0.201253   -0.030014
    6.400000    1.507585    1.697176    1.729537    0.149586   -0.237494   -0.278227
    6.500000    1.427754    1.466081    1.805442   -0.093542   -0.242631    0.008649
    6.600000    1.995703    1.720574    1.896371   -0.072960   -0.267224    0.115847
    6.700000    1.931376    1.469973    1.921313   -0.008606   -0.320779    0.177086
    6.800000    2.019082    1.711407    2.204862    0.148384   -0.458485    0.229523
    6.900000    2.348584    1.845606    2.395285   -0.062939   -0.362831    0.269501
    7.000000    2.432875    2.254516    2.660990   -0.132988   -0.357481    0.282419
    7.100000    2.999909    2.402818    3.061373   -0.047474   -0.072346    0.190895
    7.200000    2.936804    2.535624    3.750885    0.049023    0.025316   -0.020320
    7.300000    3.288419    3.631127    3.057001   -0.031710    0.092237   -0.109278
    7.400000    3.563886    3.819300    3.047927    0.192217   -0.162817   -0.195286
    7.500000    4.438101    4.224977    3.924952   -0.587673    0.065876   -0.067002
    7.600000    3.545790    3.603101    3.937343   -0.417149   -0.305467    0.087311
    7.700000    3.161418    2.848552    3.076341    0.361434   -0.041809    0.109939
    7.800000    3.063649    2.936814    3.446378    0.243902   -0.164046   -0.163716
    7.900000    2.227839    2.799796    2.986763   -0.022831    0.062495   -0.178890
    8.000000    2.120974    2.547771    2.453649    0.062490   -0.133460   -0.261052
    8.100000    2.274668    2.812513    2.713177    0.002886    0.021355   -0.301374
    8.200000    2.561267    2.563673    2.421534   -0.029440   -0.096892   -0.054963
    8.300000    2.588866    2.814682    2.822704   -0.040632   -0.117537   -0.040531
    8.400000    2.716220    2.812087    2.733785    0.166011    0.184566   -0.034240
    8.500000    2.275476    2.968954    2.622686    0.017431    0.161724   -0.104603
    8.600000    2.764335    3.317710    3.177825   -0.354732    0.030143   -0.267620
    8.700000    2.829447    2.914086    3.151276   -0.031294   -0.021760   -0.162900
    8.800000    3.158603    3.135682    3.230195   -0.156110    0.023769   -0.183686
    8.900000    3.273451    3.300073    3.600454    0.046424    0.253756   -0.158246
    9.000000    3.275324    3.344392    3.464940    0.153783    0.227284   -0.057402
    9.100000    3.439646    3.563223    3.789964   -0.144508    0.075867   -0.032324
    9.200000    2.959244    3.285232    3.288282   -0.101532    0.075354   -0.129218
    9.300000    3.418068    3.703881    3.412513    0.088819    0.311194   -0.218843
    9.400000    3.326825    3.429942    3.561392   -0.073037    0.125574   -0.000559
    9.500000    3.970922    3.366914    3.681430   -0.247411    0.299794   -0.299497
    9.600000    4.032981    3.538905    3.880411   -0.180837    0.272626    0.064280
    9.700000    3.429143    3.230764    3.368945    0.126178    0.192261   -0.078295
    9.800000    3.056600    3.034642    3.234469   -0.038421    0.178690    0.047615
    9.900000    3.280068    3.091930    3.265728   -0.138416    0.050510   -0.064347
   10.000000    3.162443    3.431504    3.398749    0.005155    0.007895   -0.000323
   10.100000    3.201209    3.063436    3.450814    0.062535    0.062949    0.082500
   10.200000    2.959944    2.947772    3.017292    0.113134    0.079724    0.027578
   10.300000    3.109131    2.883635    3.113692    0.007351    0.087425   -0.083630
   10.400000    3.060351    2.858557    2.835227    0.015160    0.039753   -0.132105
   10.500000    3.007961    3.065329    2.867828    0.024596    0.024399   -0.082357
   10.600000    2.856768    3.011669    2.644648    0.118373   -0.028560    0.055650
   10.700000    2.695442    2.767351    2.435063   -0.048863   -0.029161    0.054028
   10.800000    2.742921    2.691619    2.679226   -0.013179    0.096360    0.168274
   10.900000    2.568173    2.319427    2.678034   -0.114957   -0.046758   -0.021628
   11.000000    2.456250    2.591398    2.903725   -0.102399   -0.083430    0.175982
   11.100000    2.381228    2.391936    2.611953    0.037719   -0.078916   -0.074016
   11.200000    2.775377    2.668664    2.811805   -0.047884   -0.313846   -0.038741
   11.300000    2.676679    2.495791    2.574803    0.027624   -0.090092    0.107362
   11.400000    2.239782    2.624256    2.185997   -0.016001   -0.075498    0.020151
   11.500000    2.544363    2.647055    2.820932    0.093968   -0.034562    0.029751
   11.600000    2.501493    2.674173    2.444494    0.154989   -0.100861    0.029221
   11.700000    2.787713    2.967767    2.658473    0.038852   -0.061096    0.002786
   11.800000    2.625224    2.698340    2.575045    0.029447    0.024478    0.040789
   11.900000    2.620831    2.762289    2.566949    0.132550   -0.034591    0.019045
   12.000000    2.557390    2.824734    2.567392    0.051944   -0.002542    0.061711
   12.100000    2.432113    2.609775    2.418560    0.016678   -0.091288    0.138247
   12.200000    2.584482    2.849938    2.536019   -0.056892    0.017857    0.201187
   12.300000    2.632235    2.601297    2.613977    0.074728    0.016218   -0.016595
   12.400000    2.468931    2.517115    2.658673    0.147444   -0.099389    0.134683
   12.500000    2.437276    2.332221    2.386598    0.197719    0.071807    0.142523
   13.000000    2.175689    2.226562    2.337470   -0.002335    0.080694   -0.008860
   13.500000    2.169084    2.090624    2.023415    0.092996   -0.035174    0.027405
   14.000000    1.627235    1.608855    1.697656    0.042671   -0.038002    0.019052
   14.500000    1.464590    1.392738    1.462621    0.030222    0.011546   -0.009731
   15.000000    1.239855    1.269321    1.180354   -0.021949    0.021207   -0.021840
   15.500000    1.036483    1.073316    1.112221   -0.041382    0.009587    0.020614
   16.000000    0.933961    0.972549    0.895969   -0.000889    0.045056    0.003023
   16.500000    0.854710    0.951299    0.859190   -0.029905    0.017252   -0.036129
   17.000000    0.846595    0.880776    0.833793    0.019094    0.032831   -0.027624
   17.500000    0.669867    0.692921    0.704253    0.010460    0.017152   -0.022587
   18.000000    0.674785    0.612610    0.676009    0.006796    0.020272   -0.023111
   18.500000    0.586114    0.629662    0.595518   -0.003717    0.044979   -0.002020
   19.000000    0.581697    0.529559    0.576305    0.012617    0.028192   -0.064496
   19.500000    0.493805    0.482144    0.451241    0.015426    0.026082    0.009449
   20.000000    0.442142    0.468985    0.431584    0.004116   -0.009220    0.013923
   20.500000    0.491552    0.516796    0.474063    0.016897    0.008702    0.009233
   21.000000    0.382541    0.367646    0.388210    0.000846    0.010012   -0.010319
   21.500000    0.364500    0.362723    0.361807    0.002551   -0.000175    0.001173
   22.000000    0.383377    0.400098    0.420188    0.036993   -0.053709   -0.027842
   22.500000    0.419267    0.467501    0.409101    0.000161   -0.035228   -0.028158
   23.000000    0.272449    0.263887    0.279166    0.005792   -0.008005   -0.005292
   23.500000    0.245329    0.243254    0.242585   -0.005832   -0.011835    0.006455
   24.000000    0.212131    0.213201    0.217663   -0.000560    0.004579   -0.001891
```

Every transition under 30 eV was moved up by the 0.473 eV that brings the gap to HSE06's, with its dipole kept, and ε₁ was found again. That takes the mean static permittivity from 4.69 to 4.39, with principal values from 4.21 to 4.59.

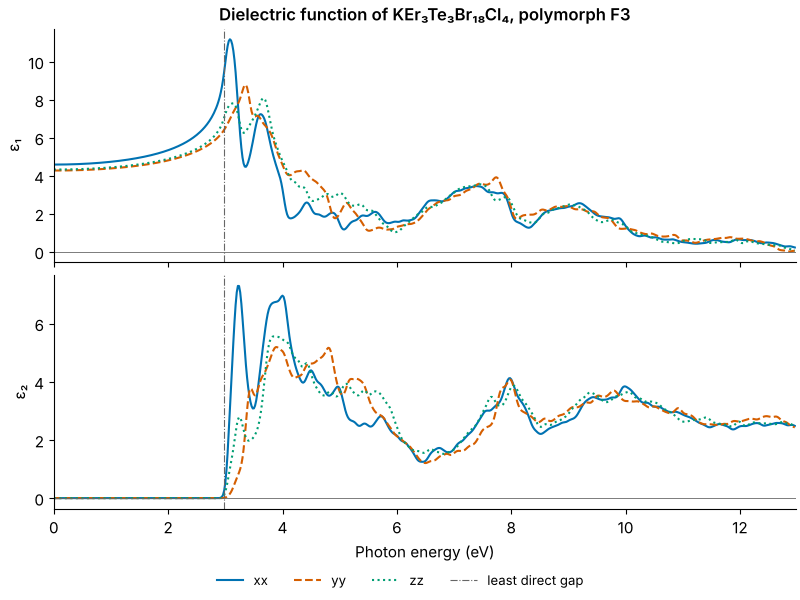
Ordering F3-361 (P1). The real (top) and imaginary (bottom) diagonal parts of the dielectric tensor from independent transitions in r²SCAN+rVV10, moved up by 0.47 eV to HSE06's gap, smoothed by 0.05 eV.

The table gives the tensor that results, in the axes above, each value as a mean over 0.02 eV. The complex index is n + ik = √ε, the absorption coefficient is α = 4πk/λ, and the reflectance face on is |(√ε − 1)/(√ε + 1)|². In the table n, k and α are those of the mean of the tensor's diagonal, and R is the mean over its three principal polarisations.

| Energy (eV) | ε₁ xx | ε₁ yy | ε₁ zz | ε₁ xy | ε₁ xz | ε₁ yz | ε₂ xx | ε₂ yy | ε₂ zz | ε₂ xy | ε₂ xz | ε₂ yz | n | k | α (1/µm) | R (%) |
| --- | --- | --- | --- | --- | --- | --- | --- | --- | --- | --- | --- | --- | --- | --- | --- | --- |
| 0.0 | 4.58 | 4.27 | 4.32 | -0.04 | -0.03 | -0.07 | 0.00 | 0.00 | 0.00 | 0.00 | 0.00 | 0.00 | 2.096 | 0.000 | 0.00 | 12.5 |
| 0.5 | 4.62 | 4.30 | 4.35 | -0.04 | -0.03 | -0.07 | 0.00 | 0.00 | 0.00 | 0.00 | 0.00 | 0.00 | 2.103 | 0.000 | 0.00 | 12.6 |
| 1.0 | 4.73 | 4.38 | 4.43 | -0.04 | -0.03 | -0.07 | 0.00 | 0.00 | 0.00 | 0.00 | 0.00 | 0.00 | 2.125 | 0.000 | 0.00 | 13.0 |
| 1.5 | 4.95 | 4.53 | 4.60 | -0.05 | -0.03 | -0.08 | 0.00 | 0.00 | 0.00 | 0.00 | 0.00 | 0.00 | 2.166 | 0.000 | 0.00 | 13.6 |
| 2.0 | 5.34 | 4.80 | 4.88 | -0.05 | -0.03 | -0.09 | 0.00 | 0.00 | 0.00 | 0.00 | 0.00 | 0.00 | 2.238 | 0.000 | 0.00 | 14.6 |
| 2.1 | 5.45 | 4.88 | 4.96 | -0.05 | -0.03 | -0.10 | 0.00 | 0.00 | 0.00 | 0.00 | 0.00 | 0.00 | 2.257 | 0.000 | 0.00 | 14.9 |
| 2.2 | 5.58 | 4.96 | 5.05 | -0.05 | -0.03 | -0.10 | 0.00 | 0.00 | 0.00 | 0.00 | 0.00 | 0.00 | 2.280 | 0.000 | 0.00 | 15.2 |
| 2.3 | 5.74 | 5.05 | 5.15 | -0.06 | -0.03 | -0.11 | 0.00 | 0.00 | 0.00 | 0.00 | 0.00 | 0.00 | 2.305 | 0.000 | 0.00 | 15.6 |
| 2.4 | 5.92 | 5.16 | 5.27 | -0.06 | -0.03 | -0.11 | 0.00 | 0.00 | 0.00 | 0.00 | 0.00 | 0.00 | 2.334 | 0.000 | 0.00 | 16.0 |
| 2.5 | 6.14 | 5.28 | 5.41 | -0.06 | -0.03 | -0.12 | 0.00 | 0.00 | 0.00 | 0.00 | 0.00 | 0.00 | 2.369 | 0.000 | 0.00 | 16.5 |
| 2.6 | 6.41 | 5.43 | 5.57 | -0.06 | -0.02 | -0.12 | 0.00 | 0.00 | 0.00 | 0.00 | 0.00 | 0.00 | 2.409 | 0.000 | 0.00 | 17.1 |
| 2.7 | 6.77 | 5.60 | 5.78 | -0.07 | -0.02 | -0.13 | 0.00 | 0.00 | 0.00 | 0.00 | 0.00 | 0.00 | 2.460 | 0.000 | 0.00 | 17.8 |
| 2.8 | 7.26 | 5.82 | 6.05 | -0.07 | -0.01 | -0.13 | 0.00 | 0.00 | 0.00 | 0.00 | 0.00 | 0.00 | 2.525 | 0.000 | 0.00 | 18.6 |
| 2.9 | 8.02 | 6.09 | 6.43 | -0.07 | 0.00 | -0.14 | 0.00 | 0.00 | 0.00 | 0.00 | 0.00 | 0.00 | 2.617 | 0.000 | 0.00 | 19.9 |
| 3.0 | 9.61 | 6.48 | 7.14 | -0.08 | -0.03 | -0.13 | 0.00 | 0.00 | 0.00 | 0.00 | 0.00 | 0.00 | 2.783 | 0.000 | 0.00 | 22.0 |
| 3.1 | 10.41 | 7.05 | 7.39 | -0.08 | 0.55 | -0.18 | 5.32 | 0.16 | 1.33 | 0.03 | -0.46 | 0.00 | 2.904 | 0.391 | 12.29 | 24.5 |
| 3.2 | 8.20 | 7.59 | 7.78 | 0.17 | 0.41 | -0.24 | 7.61 | 0.68 | 2.70 | -0.10 | 1.07 | 0.37 | 2.874 | 0.637 | 20.68 | 26.1 |
| 3.3 | 4.58 | 8.33 | 6.04 | 0.17 | -0.57 | -0.64 | 6.51 | 1.05 | 2.49 | 0.27 | 0.45 | 0.46 | 2.595 | 0.645 | 21.58 | 24.2 |
| 3.4 | 4.73 | 8.93 | 6.66 | -0.08 | -0.59 | -0.90 | 3.70 | 4.13 | 1.86 | 0.58 | -0.13 | -0.64 | 2.672 | 0.605 | 20.84 | 22.8 |
| 3.5 | 6.10 | 7.01 | 7.11 | -0.56 | -0.02 | -0.09 | 2.86 | 3.05 | 2.09 | 0.48 | -0.08 | -0.47 | 2.645 | 0.505 | 17.90 | 22.0 |
| 3.6 | 7.52 | 7.29 | 7.83 | -1.31 | 0.09 | -0.34 | 4.40 | 3.96 | 2.43 | 0.04 | 0.41 | -0.41 | 2.820 | 0.638 | 23.28 | 25.0 |
| 3.7 | 7.29 | 6.89 | 8.57 | -0.94 | -0.75 | -0.39 | 5.72 | 4.08 | 4.47 | -0.89 | 0.52 | 0.37 | 2.876 | 0.827 | 31.03 | 26.8 |
| 3.8 | 5.46 | 6.33 | 6.39 | -0.21 | -0.24 | -1.01 | 6.72 | 4.65 | 5.61 | -1.20 | -0.01 | -0.87 | 2.679 | 1.056 | 40.67 | 26.7 |
| 3.9 | 4.39 | 5.32 | 5.62 | 0.56 | -0.90 | -0.40 | 6.67 | 5.14 | 5.25 | -0.10 | -0.77 | -0.77 | 2.525 | 1.126 | 44.51 | 26.3 |
| 4.0 | 4.00 | 4.70 | 4.69 | -0.17 | 0.01 | 0.32 | 7.13 | 5.38 | 5.56 | -0.26 | 0.02 | -1.62 | 2.445 | 1.232 | 49.94 | 27.0 |
| 4.1 | 1.92 | 4.11 | 4.15 | -0.27 | -0.06 | 0.68 | 5.37 | 4.28 | 5.67 | -0.56 | -0.22 | -1.02 | 2.182 | 1.171 | 48.64 | 24.7 |
| 4.2 | 1.77 | 4.15 | 3.70 | 0.30 | -0.04 | 0.61 | 4.83 | 3.97 | 4.48 | -0.47 | -0.16 | -0.02 | 2.083 | 1.063 | 45.25 | 22.4 |
| 4.3 | 2.07 | 4.05 | 3.22 | 0.31 | 0.05 | 0.78 | 4.30 | 4.16 | 4.83 | -0.45 | -0.09 | -0.42 | 2.065 | 1.073 | 46.76 | 22.3 |
| 4.4 | 2.70 | 4.32 | 3.77 | 0.42 | -0.25 | 0.65 | 4.11 | 4.60 | 4.90 | -0.31 | 0.08 | 0.34 | 2.166 | 1.048 | 46.72 | 22.3 |
| 4.5 | 2.45 | 3.88 | 2.56 | 0.35 | -0.23 | 0.23 | 4.65 | 4.51 | 4.35 | 0.14 | -0.24 | -0.28 | 2.044 | 1.101 | 50.23 | 22.2 |
| 4.6 | 2.05 | 3.94 | 2.66 | 0.19 | -0.07 | 0.90 | 3.84 | 4.66 | 3.75 | 0.03 | 0.06 | -0.27 | 1.985 | 1.028 | 47.92 | 20.8 |
| 4.7 | 1.81 | 3.39 | 2.91 | 0.73 | -0.20 | 0.61 | 3.84 | 4.99 | 3.60 | 0.06 | -0.09 | 0.70 | 1.955 | 1.060 | 50.49 | 20.9 |
| 4.8 | 2.02 | 3.09 | 3.20 | 0.22 | -0.05 | 0.26 | 3.31 | 5.40 | 3.66 | 0.18 | -0.11 | 0.74 | 1.967 | 1.048 | 51.00 | 20.3 |
| 4.9 | 2.01 | 1.64 | 2.77 | -0.06 | -0.17 | -0.29 | 3.77 | 4.35 | 3.53 | 0.23 | -0.23 | 0.46 | 1.813 | 1.071 | 53.20 | 20.1 |
| 5.0 | 1.24 | 2.00 | 3.21 | -0.09 | -0.07 | -0.47 | 4.05 | 3.65 | 3.73 | -0.07 | -0.29 | 0.28 | 1.806 | 1.055 | 53.46 | 20.3 |
| 5.1 | 1.03 | 2.73 | 2.83 | 0.11 | 0.12 | -0.38 | 2.76 | 3.43 | 4.12 | 0.17 | -0.40 | -0.04 | 1.772 | 0.970 | 50.14 | 18.2 |
| 5.2 | 1.53 | 1.95 | 2.31 | 0.01 | 0.18 | 0.33 | 2.63 | 4.13 | 3.67 | 0.02 | -0.39 | -0.37 | 1.719 | 1.011 | 53.29 | 18.2 |
| 5.3 | 1.42 | 1.82 | 2.34 | -0.07 | -0.02 | 0.28 | 2.48 | 4.24 | 3.37 | 0.06 | -0.06 | -0.09 | 1.688 | 0.996 | 53.52 | 17.8 |
| 5.4 | 2.00 | 1.55 | 2.73 | -0.04 | -0.03 | 0.14 | 2.53 | 3.91 | 3.70 | -0.04 | -0.16 | 0.29 | 1.742 | 0.970 | 53.09 | 17.7 |
| 5.5 | 1.82 | 0.88 | 1.96 | 0.03 | 0.05 | 0.05 | 2.48 | 3.36 | 3.32 | -0.11 | -0.17 | 0.20 | 1.579 | 0.968 | 53.94 | 17.0 |
| 5.6 | 2.14 | 1.06 | 2.10 | 0.22 | -0.05 | -0.30 | 2.32 | 2.85 | 3.53 | -0.05 | -0.30 | 0.28 | 1.606 | 0.902 | 51.21 | 15.8 |
| 5.7 | 1.97 | 1.18 | 1.59 | 0.05 | 0.24 | -0.32 | 2.76 | 2.81 | 3.68 | 0.14 | -0.41 | 0.04 | 1.588 | 0.970 | 56.04 | 17.0 |
| 5.8 | 1.49 | 1.06 | 1.35 | -0.12 | 0.31 | -0.10 | 2.55 | 2.65 | 3.17 | 0.21 | 0.05 | 0.12 | 1.479 | 0.942 | 55.40 | 15.9 |
| 5.9 | 1.44 | 1.16 | 0.95 | -0.20 | 0.17 | -0.32 | 2.31 | 2.62 | 3.28 | 0.03 | 0.01 | -0.29 | 1.444 | 0.949 | 56.75 | 16.0 |
| 6.0 | 1.66 | 1.38 | 1.03 | -0.10 | 0.22 | 0.15 | 2.33 | 2.12 | 2.49 | 0.10 | -0.08 | -0.08 | 1.422 | 0.813 | 49.46 | 13.1 |
| 6.1 | 1.82 | 1.30 | 1.26 | -0.19 | 0.17 | -0.01 | 1.85 | 1.92 | 1.80 | 0.09 | -0.08 | -0.10 | 1.382 | 0.671 | 41.50 | 10.0 |
| 6.2 | 1.60 | 1.47 | 1.49 | -0.15 | 0.17 | 0.11 | 1.74 | 1.95 | 1.77 | 0.04 | -0.18 | -0.03 | 1.395 | 0.653 | 41.02 | 9.6 |
| 6.3 | 1.67 | 1.55 | 1.87 | -0.04 | 0.15 | -0.23 | 1.51 | 1.58 | 1.65 | -0.08 | -0.02 | 0.08 | 1.416 | 0.558 | 35.62 | 8.0 |
| 6.4 | 2.20 | 1.78 | 2.08 | -0.03 | 0.09 | -0.14 | 1.16 | 1.28 | 1.66 | 0.01 | -0.09 | -0.12 | 1.493 | 0.458 | 29.74 | 7.1 |
| 6.5 | 2.50 | 2.12 | 2.31 | -0.23 | 0.22 | -0.09 | 1.08 | 1.13 | 1.42 | -0.04 | -0.01 | -0.21 | 1.568 | 0.386 | 25.41 | 7.0 |
| 6.6 | 2.65 | 2.32 | 2.28 | -0.10 | 0.32 | -0.10 | 1.65 | 1.37 | 1.83 | -0.15 | -0.07 | -0.01 | 1.631 | 0.495 | 33.13 | 9.1 |
| 6.7 | 2.71 | 2.63 | 2.51 | -0.12 | 0.14 | -0.07 | 1.71 | 1.31 | 1.55 | -0.26 | 0.16 | -0.20 | 1.680 | 0.453 | 30.75 | 9.0 |
| 6.8 | 2.58 | 2.51 | 2.56 | 0.18 | 0.03 | -0.05 | 1.72 | 1.39 | 1.51 | -0.20 | -0.01 | -0.17 | 1.662 | 0.463 | 31.93 | 9.0 |
| 6.9 | 2.85 | 2.53 | 2.87 | 0.06 | 0.22 | -0.12 | 1.65 | 1.68 | 1.59 | -0.21 | -0.04 | -0.20 | 1.725 | 0.476 | 33.26 | 9.8 |
| 7.0 | 3.25 | 3.02 | 3.07 | 0.14 | 0.21 | -0.15 | 1.67 | 1.57 | 1.59 | -0.02 | 0.11 | -0.16 | 1.819 | 0.442 | 31.38 | 10.6 |
| 7.1 | 3.13 | 2.94 | 3.34 | 0.05 | 0.20 | -0.12 | 2.02 | 1.61 | 1.87 | -0.08 | 0.17 | -0.22 | 1.840 | 0.498 | 35.81 | 11.4 |
| 7.2 | 3.44 | 3.26 | 3.50 | 0.00 | 0.15 | -0.12 | 2.13 | 1.62 | 2.11 | 0.02 | 0.13 | -0.35 | 1.913 | 0.510 | 37.25 | 12.5 |
| 7.3 | 3.43 | 3.27 | 3.46 | -0.15 | 0.15 | 0.07 | 2.31 | 1.83 | 2.34 | -0.01 | 0.29 | -0.48 | 1.924 | 0.561 | 41.53 | 13.3 |
| 7.4 | 3.49 | 3.56 | 3.54 | -0.07 | -0.02 | 0.14 | 2.71 | 1.95 | 2.49 | -0.07 | 0.40 | -0.45 | 1.974 | 0.603 | 45.25 | 14.4 |
| 7.5 | 3.53 | 3.51 | 3.48 | 0.13 | -0.16 | 0.39 | 2.90 | 2.42 | 2.92 | -0.10 | 0.10 | -0.35 | 1.995 | 0.689 | 52.35 | 15.7 |
| 7.6 | 3.03 | 3.47 | 3.47 | 0.08 | -0.22 | 0.43 | 2.93 | 2.48 | 3.29 | -0.06 | 0.18 | -0.02 | 1.966 | 0.737 | 56.75 | 15.9 |
| 7.7 | 3.25 | 3.83 | 2.58 | 0.01 | -0.30 | 0.28 | 3.19 | 2.64 | 3.40 | 0.03 | 0.02 | -0.01 | 1.959 | 0.786 | 61.32 | 16.7 |
| 7.8 | 3.04 | 3.80 | 2.80 | 0.08 | -0.10 | 0.07 | 3.24 | 3.93 | 3.18 | 0.14 | -0.12 | 0.15 | 1.992 | 0.866 | 68.50 | 17.8 |
| 7.9 | 3.06 | 3.05 | 3.03 | -0.55 | -0.10 | 0.15 | 3.87 | 3.64 | 3.24 | -0.12 | -0.05 | -0.03 | 1.969 | 0.910 | 72.86 | 18.4 |
| 8.0 | 1.95 | 2.15 | 2.62 | 0.00 | 0.00 | -0.15 | 4.40 | 4.59 | 3.98 | -1.03 | -0.13 | 0.08 | 1.886 | 1.146 | 92.96 | 21.6 |
| 8.1 | 1.56 | 1.60 | 1.90 | 0.55 | 0.01 | 0.07 | 3.54 | 3.26 | 3.72 | -0.09 | 0.12 | -0.25 | 1.670 | 1.050 | 86.23 | 19.1 |
| 8.2 | 1.47 | 1.99 | 1.80 | 0.36 | -0.46 | 0.01 | 3.30 | 3.02 | 3.31 | 0.46 | -0.03 | -0.30 | 1.645 | 0.977 | 81.16 | 17.4 |
| 8.3 | 1.22 | 1.98 | 1.50 | -0.07 | -0.25 | 0.45 | 2.92 | 2.83 | 3.13 | 0.14 | -0.25 | 0.01 | 1.567 | 0.944 | 79.43 | 16.6 |
| 8.4 | 1.55 | 1.90 | 1.44 | -0.10 | -0.17 | 0.16 | 2.35 | 2.70 | 2.87 | -0.04 | -0.15 | -0.10 | 1.538 | 0.858 | 73.01 | 14.4 |
| 8.5 | 1.79 | 2.17 | 1.72 | 0.03 | -0.09 | 0.28 | 2.05 | 2.53 | 2.26 | 0.00 | -0.31 | 0.01 | 1.558 | 0.732 | 63.09 | 12.0 |
| 8.6 | 2.07 | 2.07 | 1.98 | -0.14 | 0.13 | 0.08 | 2.26 | 2.98 | 2.67 | -0.07 | -0.22 | 0.00 | 1.639 | 0.804 | 70.11 | 13.9 |
| 8.7 | 2.10 | 2.28 | 2.16 | -0.03 | -0.02 | 0.19 | 2.40 | 2.67 | 2.52 | -0.08 | -0.12 | -0.19 | 1.662 | 0.761 | 67.08 | 13.3 |
| 8.8 | 2.17 | 2.42 | 2.16 | 0.03 | 0.02 | 0.35 | 2.46 | 2.75 | 2.69 | -0.13 | 0.05 | 0.06 | 1.691 | 0.779 | 69.48 | 13.9 |
| 8.9 | 2.31 | 2.36 | 2.44 | -0.02 | -0.09 | 0.17 | 2.63 | 2.77 | 2.63 | 0.11 | -0.17 | 0.11 | 1.725 | 0.777 | 70.06 | 14.1 |
| 9.0 | 2.48 | 2.38 | 2.54 | -0.14 | -0.02 | 0.12 | 2.85 | 3.07 | 2.82 | -0.16 | 0.07 | 0.02 | 1.772 | 0.822 | 74.98 | 15.2 |
| 9.1 | 2.36 | 2.14 | 2.38 | 0.17 | -0.01 | 0.13 | 2.69 | 3.11 | 3.16 | -0.16 | -0.25 | 0.08 | 1.741 | 0.858 | 79.10 | 15.6 |
| 9.2 | 2.57 | 2.26 | 2.36 | 0.10 | -0.04 | 0.14 | 3.02 | 3.23 | 3.64 | -0.10 | -0.15 | 0.02 | 1.800 | 0.916 | 85.44 | 17.1 |
| 9.3 | 2.38 | 2.18 | 2.27 | 0.13 | 0.12 | 0.27 | 3.38 | 3.41 | 3.52 | -0.08 | -0.28 | 0.12 | 1.789 | 0.961 | 90.58 | 17.8 |
| 9.4 | 2.27 | 2.16 | 1.89 | 0.22 | 0.18 | 0.28 | 3.45 | 3.15 | 3.66 | -0.02 | -0.06 | 0.06 | 1.749 | 0.977 | 93.11 | 17.9 |
| 9.5 | 1.98 | 2.03 | 1.63 | -0.08 | 0.16 | 0.13 | 3.47 | 3.76 | 3.61 | 0.25 | 0.13 | 0.13 | 1.726 | 1.047 | 100.84 | 19.1 |
| 9.6 | 1.90 | 1.82 | 1.43 | 0.04 | 0.01 | 0.11 | 3.34 | 3.42 | 3.22 | -0.04 | -0.13 | 0.05 | 1.653 | 1.007 | 98.02 | 17.9 |
| 9.7 | 1.94 | 1.81 | 1.60 | 0.21 | -0.02 | 0.12 | 3.36 | 3.53 | 3.33 | 0.00 | -0.12 | 0.04 | 1.678 | 1.015 | 99.82 | 18.2 |
| 9.8 | 1.67 | 1.50 | 1.69 | -0.11 | 0.03 | 0.03 | 3.49 | 3.80 | 3.64 | 0.08 | -0.38 | 0.22 | 1.675 | 1.088 | 108.08 | 19.6 |
| 9.9 | 1.94 | 1.19 | 1.54 | -0.14 | 0.08 | 0.19 | 3.62 | 3.49 | 3.44 | -0.01 | -0.19 | 0.16 | 1.644 | 1.069 | 107.28 | 19.3 |
| 10.0 | 1.22 | 1.25 | 1.31 | 0.03 | 0.27 | 0.13 | 3.94 | 3.25 | 3.59 | -0.17 | -0.08 | 0.21 | 1.592 | 1.129 | 114.47 | 20.3 |
| 10.1 | 0.94 | 1.12 | 0.92 | 0.19 | 0.18 | 0.07 | 3.72 | 3.25 | 3.76 | -0.14 | -0.04 | 0.23 | 1.534 | 1.166 | 119.39 | 21.1 |
| 10.2 | 0.87 | 1.14 | 1.03 | 0.00 | 0.18 | -0.06 | 3.49 | 3.38 | 3.48 | 0.02 | -0.03 | 0.08 | 1.518 | 1.136 | 117.48 | 20.5 |
| 10.3 | 0.90 | 1.06 | 0.85 | 0.16 | 0.09 | -0.02 | 3.24 | 3.19 | 3.48 | 0.06 | -0.04 | 0.19 | 1.478 | 1.117 | 116.59 | 20.0 |
| 10.4 | 0.76 | 0.89 | 0.91 | 0.08 | 0.14 | -0.09 | 3.42 | 3.10 | 3.38 | -0.07 | -0.05 | 0.07 | 1.459 | 1.129 | 119.05 | 20.3 |
| 10.5 | 0.80 | 0.91 | 0.70 | 0.03 | 0.19 | -0.03 | 3.12 | 3.17 | 3.32 | -0.15 | 0.06 | 0.09 | 1.433 | 1.119 | 119.04 | 20.1 |
| 10.6 | 0.72 | 0.84 | 0.50 | 0.02 | 0.11 | -0.06 | 3.27 | 3.07 | 3.28 | 0.08 | 0.13 | 0.12 | 1.408 | 1.139 | 122.40 | 20.7 |
| 10.7 | 0.70 | 0.79 | 0.52 | -0.01 | 0.08 | -0.02 | 3.01 | 2.90 | 3.09 | -0.02 | -0.04 | 0.21 | 1.368 | 1.096 | 118.88 | 19.6 |
| 10.8 | 0.67 | 0.92 | 0.42 | -0.04 | 0.13 | -0.20 | 2.72 | 2.83 | 2.95 | -0.03 | -0.09 | 0.04 | 1.338 | 1.059 | 115.90 | 18.9 |
| 10.9 | 0.55 | 0.98 | 0.38 | 0.00 | 0.28 | -0.11 | 2.91 | 3.18 | 2.84 | -0.15 | 0.06 | 0.00 | 1.357 | 1.097 | 121.19 | 20.0 |
| 11.0 | 0.49 | 0.55 | 0.54 | 0.11 | 0.16 | -0.16 | 2.83 | 2.76 | 2.62 | 0.01 | -0.04 | -0.01 | 1.286 | 1.062 | 118.42 | 19.1 |
| 11.1 | 0.47 | 0.58 | 0.69 | 0.06 | 0.15 | -0.10 | 2.84 | 2.83 | 2.67 | -0.02 | 0.05 | 0.01 | 1.307 | 1.063 | 119.62 | 19.0 |
| 11.2 | 0.41 | 0.42 | 0.74 | 0.09 | 0.09 | -0.06 | 2.69 | 2.86 | 2.75 | -0.02 | 0.05 | -0.06 | 1.292 | 1.070 | 121.49 | 19.3 |
| 11.3 | 0.41 | 0.56 | 0.69 | 0.05 | 0.08 | -0.17 | 2.50 | 2.59 | 2.73 | 0.07 | 0.12 | 0.03 | 1.269 | 1.028 | 117.72 | 18.3 |
| 11.4 | 0.41 | 0.71 | 0.63 | 0.01 | 0.15 | -0.02 | 2.44 | 2.52 | 2.83 | -0.06 | 0.06 | -0.06 | 1.274 | 1.019 | 117.70 | 18.0 |
| 11.5 | 0.63 | 0.65 | 0.37 | 0.15 | 0.07 | -0.09 | 2.42 | 2.57 | 2.59 | -0.01 | 0.08 | -0.04 | 1.252 | 1.008 | 117.49 | 17.8 |
| 11.6 | 0.62 | 0.69 | 0.45 | 0.11 | 0.11 | -0.05 | 2.54 | 2.59 | 2.57 | 0.11 | -0.04 | -0.04 | 1.268 | 1.011 | 118.87 | 17.8 |
| 11.7 | 0.44 | 0.76 | 0.44 | -0.01 | 0.10 | 0.06 | 2.42 | 2.64 | 2.45 | 0.01 | 0.06 | -0.12 | 1.246 | 1.005 | 119.12 | 17.7 |
| 11.8 | 0.43 | 0.81 | 0.50 | 0.09 | 0.02 | 0.08 | 2.48 | 2.48 | 2.51 | 0.09 | 0.14 | -0.08 | 1.252 | 0.994 | 118.92 | 17.4 |
| 11.9 | 0.65 | 0.68 | 0.75 | 0.19 | 0.09 | 0.06 | 2.36 | 2.75 | 2.45 | 0.01 | 0.11 | -0.01 | 1.285 | 0.981 | 118.26 | 16.9 |
| 12.0 | 0.63 | 0.69 | 0.44 | 0.02 | 0.04 | 0.00 | 2.49 | 2.61 | 2.65 | 0.09 | -0.10 | -0.04 | 1.271 | 1.016 | 123.53 | 17.9 |
| 12.1 | 0.60 | 0.69 | 0.55 | -0.05 | 0.06 | 0.00 | 2.43 | 2.68 | 2.30 | 0.00 | 0.06 | -0.03 | 1.257 | 0.983 | 120.54 | 17.0 |
| 12.2 | 0.56 | 0.54 | 0.59 | -0.02 | 0.08 | 0.03 | 2.52 | 2.70 | 2.61 | -0.04 | 0.02 | -0.08 | 1.271 | 1.026 | 126.85 | 18.1 |
| 12.3 | 0.52 | 0.55 | 0.47 | 0.04 | 0.11 | 0.11 | 2.52 | 2.57 | 2.58 | -0.01 | 0.08 | 0.06 | 1.249 | 1.023 | 127.56 | 18.2 |
| 12.4 | 0.37 | 0.50 | 0.43 | -0.02 | 0.06 | -0.03 | 2.34 | 2.76 | 2.53 | 0.03 | 0.02 | -0.03 | 1.228 | 1.036 | 130.22 | 18.7 |
| 12.5 | 0.46 | 0.33 | 0.37 | 0.06 | 0.13 | 0.02 | 2.56 | 2.83 | 2.46 | 0.13 | 0.11 | 0.02 | 1.231 | 1.063 | 134.63 | 19.4 |
| 12.6 | 0.48 | 0.37 | 0.34 | -0.02 | 0.07 | 0.09 | 2.56 | 2.79 | 2.49 | 0.07 | 0.06 | -0.11 | 1.233 | 1.061 | 135.45 | 19.3 |
| 12.7 | 0.35 | -0.01 | 0.33 | 0.08 | 0.00 | 0.05 | 2.51 | 2.68 | 2.65 | -0.07 | 0.08 | 0.00 | 1.194 | 1.096 | 141.12 | 20.6 |
| 12.8 | 0.22 | 0.12 | 0.15 | 0.14 | 0.06 | 0.01 | 2.47 | 2.71 | 2.54 | 0.09 | 0.00 | -0.04 | 1.170 | 1.099 | 142.64 | 20.9 |
| 12.9 | 0.37 | 0.07 | 0.12 | 0.06 | 0.12 | 0.10 | 2.59 | 2.43 | 2.64 | 0.06 | 0.20 | -0.06 | 1.172 | 1.089 | 142.41 | 20.7 |
| 13.0 | 0.27 | 0.11 | 0.15 | 0.00 | -0.08 | 0.11 | 2.53 | 2.54 | 2.43 | 0.15 | 0.09 | 0.03 | 1.158 | 1.079 | 142.18 | 20.5 |
| 13.5 | -0.05 | -0.18 | -0.02 | 0.07 | 0.00 | -0.02 | 2.28 | 2.27 | 2.29 | 0.01 | 0.03 | 0.01 | 1.048 | 1.088 | 148.81 | 22.1 |
| 14.0 | -0.39 | -0.37 | -0.35 | -0.06 | 0.00 | 0.01 | 2.29 | 1.98 | 2.05 | 0.07 | 0.02 | -0.02 | 0.941 | 1.120 | 158.93 | 25.0 |
| 14.5 | -0.54 | -0.41 | -0.47 | 0.00 | 0.01 | -0.02 | 1.68 | 1.65 | 1.78 | 0.06 | 0.03 | -0.06 | 0.803 | 1.059 | 155.65 | 26.6 |
| 15.0 | -0.48 | -0.35 | -0.46 | -0.03 | -0.04 | 0.03 | 1.34 | 1.40 | 1.38 | 0.06 | -0.01 | 0.03 | 0.709 | 0.967 | 147.05 | 26.5 |
| 15.5 | -0.35 | -0.31 | -0.33 | -0.06 | 0.02 | 0.02 | 1.24 | 1.28 | 1.20 | -0.01 | -0.02 | 0.05 | 0.691 | 0.898 | 141.12 | 24.7 |
| 16.0 | -0.23 | -0.17 | -0.27 | 0.03 | -0.06 | 0.00 | 1.06 | 1.17 | 1.08 | -0.03 | 0.01 | 0.03 | 0.672 | 0.821 | 133.19 | 22.6 |
| 16.5 | -0.14 | -0.16 | -0.19 | -0.01 | 0.00 | -0.02 | 0.92 | 0.96 | 0.92 | 0.00 | 0.01 | 0.01 | 0.627 | 0.746 | 124.75 | 21.7 |
| 17.0 | -0.05 | -0.11 | -0.11 | -0.02 | -0.01 | -0.02 | 0.81 | 0.91 | 0.83 | -0.03 | -0.02 | 0.03 | 0.619 | 0.688 | 118.54 | 20.0 |
| 17.5 | -0.04 | -0.06 | -0.03 | 0.02 | 0.00 | 0.00 | 0.85 | 0.88 | 0.82 | 0.01 | -0.02 | 0.02 | 0.635 | 0.669 | 118.61 | 18.6 |
| 18.0 | -0.03 | -0.05 | -0.06 | 0.00 | 0.00 | -0.01 | 0.71 | 0.73 | 0.71 | -0.01 | -0.02 | 0.01 | 0.582 | 0.618 | 112.75 | 19.3 |
| 18.5 | 0.03 | 0.06 | 0.03 | 0.00 | 0.01 | 0.01 | 0.65 | 0.66 | 0.67 | -0.01 | -0.04 | 0.03 | 0.593 | 0.557 | 104.39 | 16.7 |
| 19.0 | 0.11 | 0.06 | 0.08 | 0.01 | 0.03 | -0.04 | 0.65 | 0.62 | 0.62 | 0.01 | 0.00 | 0.04 | 0.599 | 0.526 | 101.30 | 15.5 |
| 19.5 | 0.09 | 0.07 | 0.08 | -0.01 | 0.02 | -0.02 | 0.57 | 0.54 | 0.55 | 0.00 | 0.01 | 0.04 | 0.563 | 0.488 | 96.54 | 16.0 |
| 20.0 | 0.13 | 0.15 | 0.17 | -0.01 | 0.00 | -0.05 | 0.50 | 0.48 | 0.46 | 0.01 | 0.01 | 0.00 | 0.571 | 0.419 | 84.86 | 13.6 |
| 20.5 | 0.19 | 0.19 | 0.19 | 0.01 | -0.01 | -0.02 | 0.49 | 0.51 | 0.44 | -0.03 | 0.01 | 0.00 | 0.592 | 0.402 | 83.60 | 12.2 |
| 21.0 | 0.20 | 0.18 | 0.21 | -0.01 | -0.01 | -0.02 | 0.48 | 0.52 | 0.47 | 0.01 | -0.02 | -0.02 | 0.604 | 0.408 | 86.84 | 11.8 |
| 21.5 | 0.23 | 0.24 | 0.23 | 0.00 | 0.01 | -0.02 | 0.42 | 0.42 | 0.41 | -0.01 | -0.01 | -0.01 | 0.595 | 0.350 | 76.25 | 10.8 |
| 22.0 | 0.29 | 0.26 | 0.26 | 0.02 | 0.00 | -0.01 | 0.38 | 0.38 | 0.38 | 0.01 | -0.01 | -0.01 | 0.608 | 0.315 | 70.28 | 9.5 |
| 22.5 | 0.26 | 0.25 | 0.21 | -0.02 | 0.00 | 0.02 | 0.38 | 0.37 | 0.36 | 0.00 | -0.01 | -0.01 | 0.583 | 0.319 | 72.70 | 10.6 |
| 23.0 | 0.23 | 0.26 | 0.27 | -0.01 | 0.00 | 0.02 | 0.36 | 0.35 | 0.37 | 0.01 | -0.01 | -0.02 | 0.588 | 0.306 | 71.40 | 10.1 |
| 23.5 | 0.29 | 0.29 | 0.30 | -0.01 | 0.01 | 0.01 | 0.27 | 0.25 | 0.27 | 0.00 | 0.01 | 0.01 | 0.585 | 0.227 | 53.96 | 8.7 |
| 24.0 | 0.32 | 0.32 | 0.33 | 0.00 | 0.00 | 0.00 | 0.22 | 0.24 | 0.25 | 0.00 | 0.00 | -0.01 | 0.602 | 0.197 | 47.89 | 7.6 |
| 24.5 | 0.34 | 0.36 | 0.34 | 0.01 | 0.01 | 0.00 | 0.21 | 0.22 | 0.21 | 0.00 | 0.00 | 0.01 | 0.614 | 0.174 | 43.09 | 6.8 |

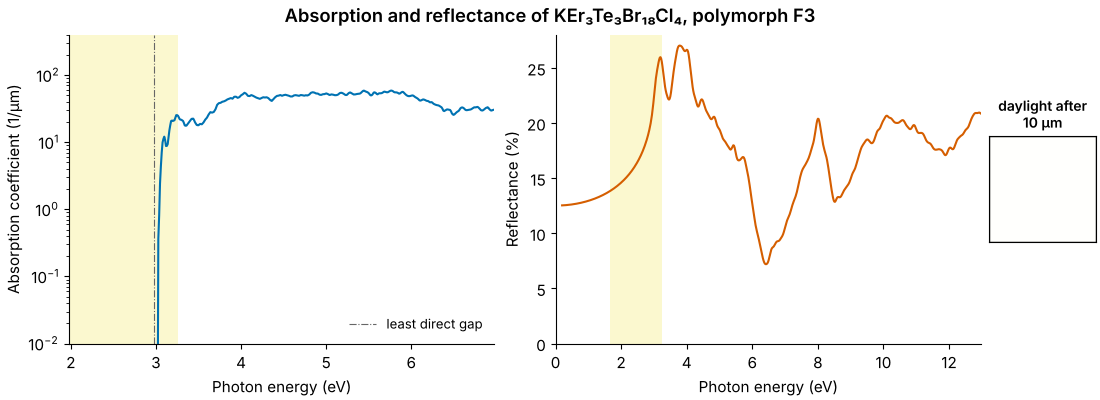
Ordering F3-361 (P1). The absorption coefficient of the mean permittivity (left), and the reflectance face on as a mean over polarisations, smoothed by 0.05 eV (middle), moved up by 0.47 eV to HSE06's gap. Yellow marks the visible range. The square is the colour of daylight after 10 µm of the crystal, with no loss to reflection.

Daylight that has passed 10 µm of the crystal has the CIELAB coordinates L* 100, a* -1, b* 1, which is colourless. With no shift it has L* 99, a* -27, b* 100, which is yellow. Daylight and the eye are the CIE's standards, D65 and the observer of 1931. Excitons, which are left out, absorb below the gap, and so could colour it.

These are the most prominent peaks of the mean ε₂ between bands below 13 eV, after smoothing by 0.1 eV. The shares are those of the transitions within 0.25 eV of each, by the shells on which they start and end.

| Energy (eV) | ε₂ | Largest shares |
| --- | --- | --- |
| 3.92 | 5.74 | Br p → Te p 39% and Br p → Br p 38% |
| 7.98 | 3.77 | Br p → Er d 39%, Br p → Br p 13% and Br p → Te p 8% |
| 9.98 | 3.57 | Br p → Br d 15%, Br p → Br p 14% and Br p → Er d 12% |

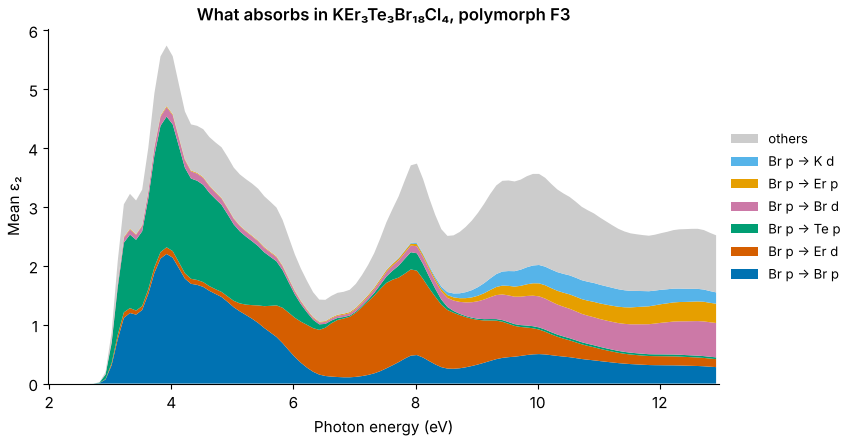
Ordering F3-361 (P1). The mean ε₂, moved up by 0.47 eV to HSE06's gap, smoothed by 0.1 eV and split by the shells on which its transitions start and end. The shares are those at the coarser mesh's points, by the states' weights in the atoms' spheres.

#### Energy loss and films

A fast electron loses energy in proportion to −Im(1/ε), which peaks at a plasmon, where ε₁ passes through zero. A peak at which ε₁ stays far from zero comes from transitions between bands, and the main plasmon can lie above the range shown. Local fields, which are left out, move such peaks, and transitions above 30 eV count here only by their static part. The curve is highest near the end of its range, and isn't reliable there, since local fields can damp such a rise strongly and the calculated bands are running out.

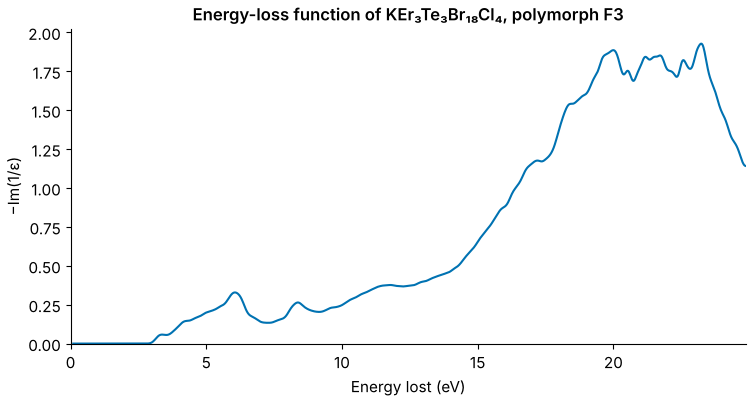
Ordering F3-361 (P1). The loss function of the mean permittivity, as fast electrons would see it at small angles, moved up by 0.47 eV to HSE06's gap, smoothed by 0.1 eV.

| Peak (eV) | −Im(1/ε) | ε₁ there | ε₂ there |
| --- | --- | --- | --- |
| 6.06 | 0.33 | 1.31 | 2.04 |
| 20.00 | 1.89 | 0.15 | 0.48 |
| 23.24 | 1.93 | 0.23 | 0.31 |

A free-standing film of thickness d passes the share |(1 − r²) e^(iδ) / (1 − r² e^(2iδ))|² of the light, with r = (√ε − 1)/(√ε + 1) and δ = 2π √ε d/λ. The table gives it in %, for the mean permittivity.

| Wavelength (nm) | 50 nm | 200 nm | 1000 nm |
| --- | --- | --- | --- |
| 193 | 20.8 | 0.2 | 0.0 |
| 248 | 6.1 | 0.0 | 0.0 |
| 355 | 27.0 | 1.8 | 0.0 |
| 405 | 42.6 | 23.9 | 0.3 |
| 486 | 50.8 | 98.9 | 79.8 |
| 589 | 58.2 | 55.1 | 62.0 |
| 656 | 62.7 | 61.5 | 73.7 |
| 1064 | 80.5 | 81.0 | 99.8 |
| 1550 | 89.6 | 60.3 | 72.3 |
| 2500 | 95.7 | 66.6 | 68.1 |

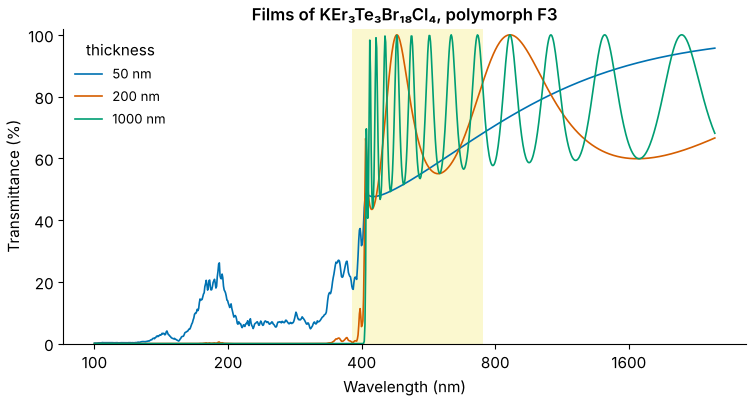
Ordering F3-361 (P1). The transmittance of free-standing films of fine grains, with their interference fringes, moved up by 0.47 eV to HSE06's gap. Yellow marks the visible range.

#### Refractive index

Under the gap the principal indices are the roots of the tensor's eigenvalues, and the birefringence is the greatest less the least. The lattice's part, which lowers the index in the infrared, is left out.

| Wavelength (nm) | Least | Middle | Greatest | Mean | Birefringence |
| --- | --- | --- | --- | --- | --- |
| 486 | 2.298 | 2.357 | 2.505 | 2.387 | 0.207 |
| 589 | 2.193 | 2.242 | 2.338 | 2.258 | 0.145 |
| 656 | 2.159 | 2.206 | 2.288 | 2.218 | 0.129 |
| 1064 | 2.088 | 2.129 | 2.190 | 2.136 | 0.101 |
| 1550 | 2.069 | 2.108 | 2.164 | 2.114 | 0.095 |
| 2500 | 2.059 | 2.097 | 2.151 | 2.102 | 0.092 |
| 5000 | 2.054 | 2.092 | 2.145 | 2.097 | 0.090 |

The Abbe number is (n₅₈₉ − 1)/(n₄₈₆ − n₆₅₆) = 1.2576/0.16909 = 7. Infrared phonons and excitons, which are missing, would both lower it.

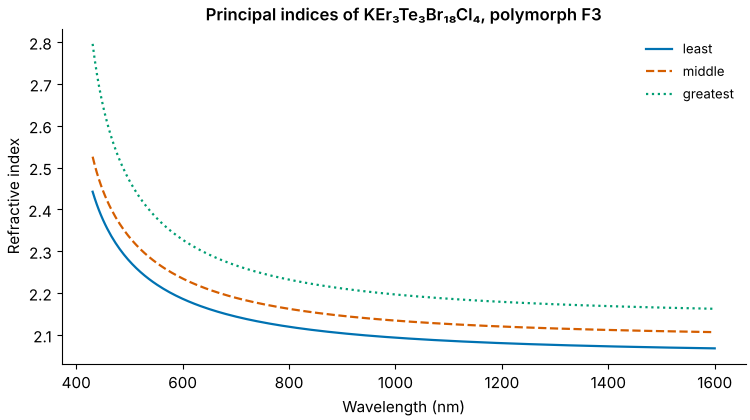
Ordering F3-361 (P1). The three principal refractive indices where the crystal doesn't absorb by direct transitions, moved up by 0.47 eV to HSE06's gap. The lattice's part is left out.

Up to 2.23 eV the mean permittivity fits Sellmeier's form n² = 2.6090 + 1.7830 λ²/(λ² − 0.09866), with λ in µm, and misses by 5.9e-04 as a root mean square. From it come the group index, n − λ dn/dλ, and the dispersion of the group velocity, λ³/(2πc²) d²n/dλ². The lattice's part, which turns the dispersion negative in the infrared, is left out.

| Wavelength (nm) | Index | Group index | Dispersion (fs²/mm) |
| --- | --- | --- | --- |
| 589 | 2.258 | 2.697 | 2010 |
| 656 | 2.219 | 2.529 | 1459 |
| 1064 | 2.136 | 2.223 | 550 |
| 1550 | 2.114 | 2.152 | 326 |
| 2500 | 2.103 | 2.116 | 187 |

#### Excitons

The gap is indirect, so this is the exciton between the two band edges, and not the one that light makes directly. The band structure's run gave the edges' curvatures along x, y and z, as inverse masses in units of the free electron's: 1.627, 0.262, 0.273 for holes and 0.724, 0.472, 0.294 for electrons. Their means are 0.721 and 0.497, so the reduced mass is μ = 1/(0.721 + 0.497) = 0.821. With the electronic permittivity ε = 4.39, the hydrogen model binds an exciton by 13.606 eV × μ/ε² = 580 meV, at a radius of 0.529 Å × ε/μ = 2.8 Å. That radius is under 8 Å, the least at which the model is trusted here, so the number only says that the exciton is tightly bound.

#### As a solar absorber

A film of thickness d with a mirror behind it absorbs the share 1 − exp(−2αd) of each energy in the standard spectrum AM1.5G (ASTM G173, 1000 W/m²), which gives its short-circuit current J. Its dark current is taken as the emission of a perfect absorber with its gap of 2.9676 eV, without spin–orbit coupling, at 300 K: J₀ = 2πq (kT)³ (x² + 2x + 2) exp(−x)/(h³c²) = 5.14e-44 mA/cm², with q the electron's charge and x the gap over kT. So a weak edge lowers the current, and isn't allowed to raise the open-circuit voltage, V = kT ln(J/J₀ + 1)/q. The efficiency is the greatest power on the diode's curve, J × V × the fill factor, over the sunlight's. All the sunlight above the gap would give 2.0 mA/cm² and 5.0%, which is Shockley and Queisser's limit. Defects, reflection and transport are left out.

| Thickness (nm) | J (mA/cm²) | Share of the light above the gap (%) | V (V) | Fill factor | Efficiency (%) |
| --- | --- | --- | --- | --- | --- |
| 50 | 1.31 | 64 | 2.584 | 0.944 | 3.2 |
| 100 | 1.53 | 75 | 2.588 | 0.944 | 3.7 |
| 200 | 1.62 | 79 | 2.589 | 0.944 | 4.0 |
| 500 | 1.67 | 82 | 2.590 | 0.945 | 4.1 |
| 1000 | 1.70 | 83 | 2.591 | 0.945 | 4.2 |
| 2000 | 1.72 | 84 | 2.591 | 0.945 | 4.2 |
| 5000 | 1.74 | 85 | 2.591 | 0.945 | 4.3 |

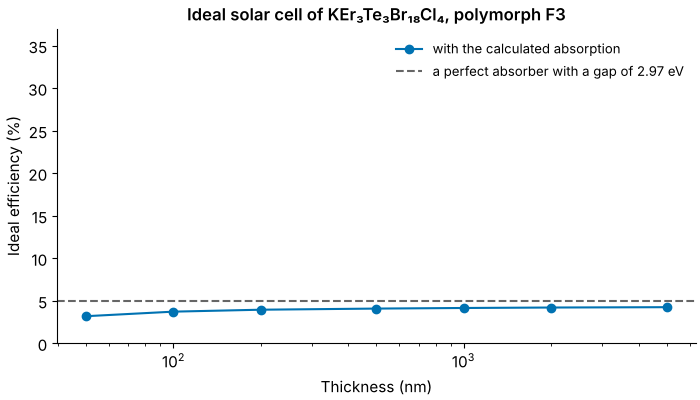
Ordering F3-361 (P1). An ideal solar cell's efficiency against the film's thickness, with two passes of the light and a perfect absorber's dark current.

#### Error bars

Each value was found again from the coarser mesh's spectrum, and with the gap raised by its own error bar. Its error bar is the root of the sum of the two changes' squares. That covers the sampling of the Brillouin zone alone, and not along a₂ and a₃, where both meshes have the same count. The last column has each value with r²SCAN+rVV10's own gap, and so shows how much it hangs on the functional. Neither covers excitons, local fields or the lattice's motion.

|  | Finer mesh | Coarser mesh | Gap raised by its error bar | ± | With no shift |
| --- | --- | --- | --- | --- | --- |
| Mean electronic permittivity after the shift | 4.391 | 4.397 | 4.383 | 0.010 | 4.690 |
| Least principal permittivity | 4.214 | 4.200 | 4.206 | 0.016 | 4.483 |
| Greatest principal permittivity | 4.591 | 4.636 | 4.581 | 0.047 | 4.926 |
| Mean index at 589 nm | 2.2576 | 2.2631 | 2.2537 | 0.0068 | 2.4265 |
| Birefringence at 589 nm without local fields | 0.1445 | 0.1718 | 0.1432 | 0.0273 | 0.2151 |
| Abbe number | 7.4 | 7.1 | 7.6 | 0.4 | – |
| Energy at which absorption first reaches 1 per µm (eV) | 3.040 | 2.985 | 3.052 | 0.056 | 2.569 |
| Absorption 0.5 eV above the least direct gap (1/µm) | 18.18 | 18.10 | 18.32 | 0.17 | 15.52 |
| Absorption 1 eV above the least direct gap (1/µm) | 46.82 | 46.33 | 47.35 | 0.72 | 40.64 |
| Ideal solar efficiency of a 500 nm film (%) | 4.09 | 4.76 | 3.92 | 0.69 | 10.90 |
| Ideal solar efficiency of a 2 µm film (%) | 4.22 | 4.85 | 4.02 | 0.66 | 11.05 |
| Solar limit of a perfect absorber with the same gap (%) | 5.01 | 5.01 | 4.83 | 0.18 | 12.67 |
| Reflectance at 589 nm (%) | 14.90 | 14.98 | 14.84 | 0.10 | 17.32 |

The error bar of HSE06's gaps is the 0.0144 eV between its two meshes, and covers the mesh alone.

### Means over the orderings

The weights are scaled to add to one: 0.675 and 0.325. The spread is the weighted standard deviation, and the error bar is the weighted mean of the orderings' own.

|  | F3-1 (P1) | F3-361 (P1) | Weighted mean | Spread |
| --- | --- | --- | --- | --- |
| Gap in r²SCAN+rVV10 (eV) | 2.35 | 2.49 | 2.40 | 0.07 |
| Least direct gap in r²SCAN+rVV10 (eV) | 2.40 | 2.50 | 2.43 | 0.05 |
| Gap in HSE06 (eV) | 2.86 | 2.97 | 2.89 ± 0.01 | 0.05 |
| Least direct gap after the shift (eV) | 2.90 | 2.98 | 2.93 ± 0.01 | 0.03 |
| Change of the gap by spin–orbit coupling (eV) | -0.21 | -0.24 | -0.22 | 0.02 |
| Gap in HSE06 with r²SCAN's spin–orbit change (eV) | 2.65 | 2.72 | 2.68 ± 0.01 | 0.03 |
| Mean electronic permittivity after the shift | 4.49 | 4.39 | 4.46 ± 0.01 | 0.05 |
| Most that the missing bands could add to it, by the sum rule | 0.01 | 0.01 | 0.01 | 0.00 |
| Least principal permittivity | 4.26 | 4.21 | 4.25 ± 0.02 | 0.02 |
| Greatest principal permittivity | 4.64 | 4.59 | 4.62 ± 0.05 | 0.02 |
| Mean permittivity with no shift | 4.82 | 4.69 | 4.78 | 0.06 |
| Mean index at 589 nm | 2.282 | 2.258 | 2.274 ± 0.007 | 0.012 |
| Birefringence at 589 nm without local fields | 0.124 | 0.145 | 0.131 ± 0.019 | 0.009 |
| Abbe number | 8 | 7 | 8 ± 1 | 0 |
| Energy at which absorption first reaches 1 per µm (eV) | 3.02 | 3.04 | 3.03 ± 0.04 | 0.01 |
| Absorption 0.5 eV above the least direct gap (1/µm) | 19.4 | 18.2 | 19.0 ± 2.8 | 0.6 |
| Absorption 1 eV above the least direct gap (1/µm) | 53.4 | 46.8 | 51.3 ± 1.8 | 3.1 |
| Exciton's radius in the hydrogen model (Å) | 3.0 | 2.8 | 2.9 | 0.1 |
| Ideal solar efficiency of a 500 nm film (%) | 4.4 | 4.1 | 4.3 ± 0.4 | 0.2 |
| Ideal solar efficiency of a 2 µm film (%) | 5.0 | 4.2 | 4.8 ± 0.5 | 0.4 |
| Solar limit of a perfect absorber with the same gap (%) | 6.3 | 5.0 | 5.9 ± 0.2 | 0.6 |
| Reflectance at 589 nm (%) | 15.3 | 14.9 | 15.1 ± 0.1 | 0.2 |

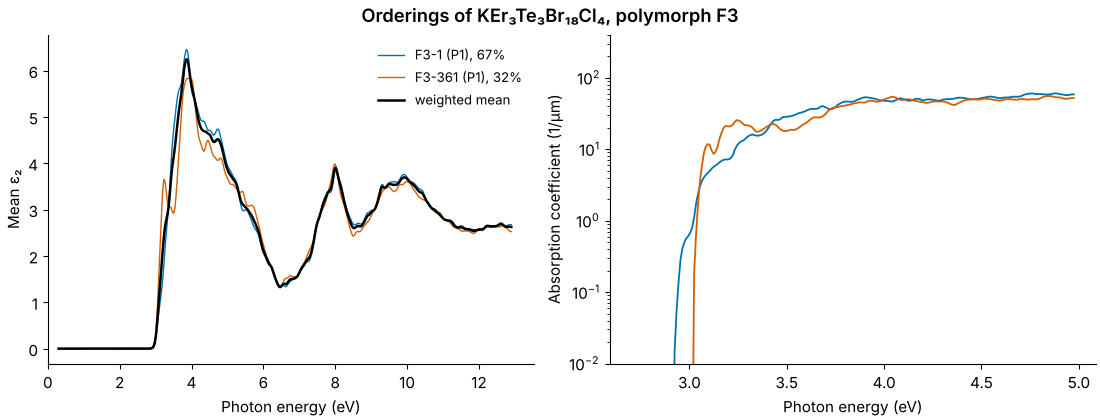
The mean ε₂ of each ordering, with the weight that it stands for at 300 K, and their weighted mean, smoothed by 0.05 eV (left), and each one's absorption near its edge (right). Any shift is each ordering's own.

### Limits

The shift rests on HSE06. Another hybrid can give another gap, which the error bars don't cover.

The exciton's radius is too small for the hydrogen model, so its binding is only a rough size.

Local fields differ between the axes, so they can change the birefringence by far more than its error bar here. A self-consistent response to a field includes them, and this spectrum doesn't.

```

mean index at 589 nm: 2.286, not 2.282 (0.2% more)
that is more than the sum rule allowed for, which gave no true bound
local fields are still left out, and the other values, tables and pictures keep the first bands
wall time: 511 s on 16 CPU cores (AMD EPYC)
```

Further known sources of error: the limited number of empty bands.

## Carrier masses of KEr3Te3Br18Cl4 (F3)

The bands are VASP's, in r²SCAN, with a Hubbard U where the polymorph has one.

The values are those of one ordering, F3-1, which stands for 67% of the polymorph at 300 K. The other orderings are left out, and so is the scattering by disorder.

### The bands

The cell, in Å, is the one relaxed in r²SCAN+rVV10, with 29 atoms. Tensors below are in its Cartesian frame, directions in square brackets are the nearest short multiples of its vectors, within 8°, and k-points are fractions of its reciprocal vectors.

```
    8.5979     0.0179     0.0459
    0.9944     9.8872     0.0242
    0.3550     0.8929    11.6909
```

The density was found in r²SCAN without spin–orbit coupling, in VASP, with plane waves to 500 eV on a 3×3×3 mesh. rVV10, which serves the forces, is left out.

VASP printed these iterations, with the energy, its change and the residuals:

```
       N       E                     dE             d eps       ncg     rms          rms(c)
DAV:   1    -0.486834007827E+03   -0.48683E+03   -0.45746E+00  6420   0.104E+01    0.475E+00
DAV:   2    -0.486742286716E+03    0.91721E-01   -0.60911E-01  6177   0.360E+00    0.692E+00
DAV:   3    -0.486769314163E+03   -0.27027E-01   -0.51251E-02  6627   0.114E+00    0.800E+00
DAV:   4    -0.486729752862E+03    0.39561E-01   -0.10145E-01  6240   0.161E+00    0.103E+00
DAV:   5    -0.486737742108E+03   -0.79892E-02   -0.84438E-02  5862   0.766E-01    0.127E+00
DAV:   6    -0.486736133823E+03    0.16083E-02   -0.36077E-03  6672   0.333E-01    0.109E+00
DAV:   7    -0.486734674510E+03    0.14593E-02   -0.28606E-03  5709   0.166E-01    0.649E-01
DAV:   8    -0.486734626854E+03    0.47656E-04   -0.69158E-03  5862   0.247E-01    0.288E-01
DAV:   9    -0.486734565874E+03    0.60980E-04   -0.19015E-03  6078   0.162E-01    0.240E-01
DAV:  10    -0.486734549101E+03    0.16773E-04   -0.13973E-04  3144   0.601E-02    0.231E-01
DAV:  11    -0.486734428032E+03    0.12107E-03   -0.39424E-05  2478   0.684E-02    0.142E-01
DAV:  12    -0.486734356317E+03    0.71715E-04   -0.91648E-04  5907   0.981E-02    0.271E-02
DAV:  13    -0.486734373302E+03   -0.16985E-04   -0.20032E-04  3522   0.654E-02    0.288E-02
DAV:  14    -0.486734374899E+03   -0.15966E-05   -0.20200E-05  2460   0.456E-02
   1 F= -.48673437E+03 E0= -.48673437E+03  d E =-.192156E-19
```

Transport needs the bands' slopes within a few kT of each edge, which a uniform mesh smooths over where a valley is narrow. So the levels were found on a 6×4×4 mesh, and its spacing was then halved, up to three times, wherever a band bends sharply near an edge. That gave 136 distinct k-points, 52 of them on the uniform mesh. 23 valence and 9 conduction bands come within 1.2 eV of the edges, and BoltzTraP2 fitted each by a Fourier series that reaches 95 Å in real space. The density, the levels and the fit took 1463 s on 60 CPUs (Intel Xeon).

These are the levels in eV that VASP returned at those k-points, beginning with the nearest to either edge. V1 is the highest valence level and C1 the lowest conduction level.

| k | V3 | V2 | V1 | C1 | C2 | C3 |
| --- | --- | --- | --- | --- | --- | --- |
| (0.5, 0, 0.5) | −0.4658 | −0.3184 | −0.2397 | 2.3202 | 2.3553 | 2.5149 |
| (0.5, 0.5, 0.375) | −0.4404 | −0.3587 | −0.2846 | 2.1295 | 2.3440 | 2.4294 |
| (0.5, 0.5, 0.25) | −0.4761 | −0.3779 | −0.2859 | 2.1296 | 2.3483 | 2.4776 |
| (0.5, 0.5, 0.5) | −0.4302 | −0.3440 | −0.2837 | 2.1296 | 2.3382 | 2.4062 |
| (0.5, 0.5, 0.125) | −0.5085 | −0.3897 | −0.2845 | 2.1302 | 2.3488 | 2.5025 |
| (0.5, 0.5, 0) | −0.5177 | −0.3949 | −0.2831 | 2.1305 | 2.3486 | 2.5090 |
| (0.5, 0.125, 0.5) | −0.4612 | −0.3226 | −0.2446 | 2.2976 | 2.3569 | 2.4964 |
| (0.5, 0, 0.375) | −0.4923 | −0.3262 | −0.2479 | 2.3205 | 2.3947 | 2.5156 |
| (0.417, 0.5, −0.375) | −0.4483 | −0.3751 | −0.2965 | 2.1392 | 2.3585 | 2.4327 |
| (0.417, 0.5, −0.25) | −0.4775 | −0.3990 | −0.2959 | 2.1394 | 2.3624 | 2.4903 |
| (0.417, 0.5, 0.5) | −0.4395 | −0.3561 | −0.2981 | 2.1395 | 2.3500 | 2.4109 |
| (0.417, 0.5, 0.375) | −0.4470 | −0.3687 | −0.3021 | 2.1396 | 2.3556 | 2.4374 |
| (0.417, 0.5, 0.25) | −0.4778 | −0.3863 | −0.3059 | 2.1398 | 2.3618 | 2.4958 |
| (0.417, 0.5, −0.125) | −0.5041 | −0.4092 | −0.2957 | 2.1401 | 2.3630 | 2.5258 |
| (0.417, 0.5, 0.125) | −0.5021 | −0.4011 | −0.3030 | 2.1403 | 2.3634 | 2.5297 |
| (0.417, 0.5, 0) | −0.5097 | −0.4107 | −0.2978 | 2.1406 | 2.3633 | 2.5360 |
| (0.417, 0, 0.5) | −0.4750 | −0.3375 | −0.2525 | 2.3279 | 2.3587 | 2.5313 |
| (0.417, −0.125, 0.5) | −0.4691 | −0.3391 | −0.2545 | 2.3257 | 2.3604 | 2.5073 |
| (0.5, 0.25, 0.5) | −0.4495 | −0.3325 | −0.2580 | 2.2338 | 2.3608 | 2.4463 |
| (0.5, 0.125, −0.375) | −0.4821 | −0.3276 | −0.2581 | 2.2958 | 2.3908 | 2.4991 |
| (0.5, 0.25, 0.25) | −0.5276 | −0.3644 | −0.2591 | 2.2358 | 2.4182 | 2.4990 |
| (0.5, 0, 0.25) | −0.5475 | −0.3476 | −0.2608 | 2.3202 | 2.4742 | 2.5240 |
| (0.417, 0.375, −0.375) | −0.4530 | −0.3709 | −0.2985 | 2.1538 | 2.3728 | 2.4320 |
| (0.417, 0.375, −0.25) | −0.4798 | −0.3946 | −0.3021 | 2.1538 | 2.3804 | 2.4924 |
| (0.417, 0.375, 0.5) | −0.4456 | −0.3593 | −0.2914 | 2.1548 | 2.3601 | 2.4169 |
| (0.417, 0.375, −0.125) | −0.5078 | −0.4077 | −0.2996 | 2.1548 | 2.3819 | 2.5351 |
| (0.417, 0.375, 0.375) | −0.4621 | −0.3697 | −0.2920 | 2.1557 | 2.3719 | 2.4432 |
| (0.417, 0.375, 0) | −0.5195 | −0.4103 | −0.2955 | 2.1559 | 2.3829 | 2.5432 |
| (0.417, 0.375, 0.25) | −0.5011 | −0.3850 | −0.2948 | 2.1562 | 2.3815 | 2.5014 |
| (0.417, 0.375, 0.125) | −0.5197 | −0.4009 | −0.2943 | 2.1564 | 2.3835 | 2.5340 |
| (0.5, 0, 0) | −0.5718 | −0.3823 | −0.2699 | 2.3196 | 2.5001 | 2.5559 |
| (0.417, 0, 0.375) | −0.5033 | −0.3369 | −0.2704 | 2.3314 | 2.3947 | 2.5332 |
| (0.5, 0.375, 0.375) | −0.4539 | −0.3571 | −0.2705 | 2.1620 | 2.3623 | 2.4353 |
| (0.5, 0.375, −0.25) | −0.4793 | −0.3691 | −0.2917 | 2.1604 | 2.3682 | 2.4841 |
| (0.5, 0.375, −0.375) | −0.4459 | −0.3486 | −0.2857 | 2.1605 | 2.3603 | 2.4301 |
| (0.5, 0.375, −0.125) | −0.5132 | −0.3849 | −0.2885 | 2.1613 | 2.3693 | 2.5136 |
| (0.5, 0.375, 0.25) | −0.4982 | −0.3743 | −0.2716 | 2.1625 | 2.3693 | 2.4842 |
| (0.5, 0.375, 0.5) | −0.4363 | −0.3413 | −0.2749 | 2.1614 | 2.3506 | 2.4121 |
| (0.333, 0.5, −0.375) | −0.4661 | −0.4058 | −0.3291 | 2.1618 | 2.3993 | 2.4451 |
| (0.333, 0.5, 0.5) | −0.4619 | −0.3867 | −0.3299 | 2.1619 | 2.3808 | 2.4308 |
| (0.333, 0.5, −0.25) | −0.4804 | −0.4358 | −0.3282 | 2.1621 | 2.4082 | 2.5100 |
| (0.333, 0.5, 0.375) | −0.4639 | −0.4012 | −0.3359 | 2.1621 | 2.3962 | 2.4497 |
| (0.5, 0.375, 0) | −0.5290 | −0.3921 | −0.2806 | 2.1623 | 2.3695 | 2.5176 |
| (0.333, 0.5, 0.25) | −0.4809 | −0.4178 | −0.3436 | 2.1624 | 2.4093 | 2.5128 |
| (0.333, 0.5, −0.125) | −0.4989 | −0.4438 | −0.3293 | 2.1627 | 2.4105 | 2.5655 |
| (0.5, 0.375, 0.125) | −0.5276 | −0.3870 | −0.2746 | 2.1627 | 2.3699 | 2.5091 |
| (0.333, 0.5, 0.125) | −0.4931 | −0.4325 | −0.3411 | 2.1629 | 2.4121 | 2.5713 |
| (0.333, 0.5, 0) | −0.5003 | −0.4428 | −0.3339 | 2.1631 | 2.4120 | 2.5836 |
| (0.333, 0.375, −0.375) | −0.4711 | −0.4122 | −0.3293 | 2.1640 | 2.4044 | 2.4506 |
| (0.333, 0.375, −0.25) | −0.4821 | −0.4407 | −0.3325 | 2.1643 | 2.4220 | 2.5103 |
| (0.333, 0.375, 0.5) | −0.4693 | −0.3988 | −0.3238 | 2.1648 | 2.3823 | 2.4426 |
| (0.5, 0.25, 0) | −0.5538 | −0.3872 | −0.2751 | 2.2343 | 2.4213 | 2.5352 |
| (0.333, 0.375, −0.125) | −0.4986 | −0.4510 | −0.3312 | 2.1652 | 2.4264 | 2.5748 |
| (0.333, 0.375, 0.375) | −0.4828 | −0.4051 | −0.3310 | 2.1658 | 2.4064 | 2.4589 |
| (0.333, 0.375, 0) | −0.5027 | −0.4496 | −0.3308 | 2.1661 | 2.4290 | 2.5948 |
| (0.333, 0.375, 0.25) | −0.5021 | −0.4185 | −0.3375 | 2.1664 | 2.4258 | 2.5210 |
| (0.333, 0.375, 0.125) | −0.5029 | −0.4372 | −0.3342 | 2.1665 | 2.4296 | 2.5781 |
| (0.417, −0.125, 0.375) | −0.4914 | −0.3361 | −0.2771 | 2.3264 | 2.3919 | 2.5116 |
| (0.417, −0.375, −0.375) | −0.4597 | −0.3735 | −0.2783 | 2.1886 | 2.3765 | 2.4394 |
| (0.417, −0.375, −0.25) | −0.4985 | −0.3944 | −0.2785 | 2.1890 | 2.3838 | 2.4998 |
| (0.333, 0, −0.25) | −0.5675 | −0.4282 | −0.2820 | 2.3468 | 2.4947 | 2.5828 |
| (0.333, 0, 0.5) | −0.4972 | −0.3831 | −0.2831 | 2.3339 | 2.3762 | 2.5681 |
| (0.417, −0.375, −0.125) | −0.5229 | −0.4054 | −0.2839 | 2.1895 | 2.3841 | 2.5376 |
| (0.5, 0.25, −0.25) | −0.5038 | −0.3556 | −0.2852 | 2.2316 | 2.4165 | 2.4971 |
| (0.333, −0.25, −0.25) | −0.5233 | −0.4317 | −0.2866 | 2.3106 | 2.4682 | 2.5343 |
| (0.417, −0.375, 0.5) | −0.4450 | −0.3505 | −0.2866 | 2.1882 | 2.3598 | 2.4194 |
| (0.25, 0.375, −0.375) | −0.4962 | −0.4548 | −0.3563 | 2.1827 | 2.4217 | 2.5061 |
| (0.25, 0.375, 0.5) | −0.4980 | −0.4423 | −0.3523 | 2.1831 | 2.3944 | 2.5012 |
| (0.25, 0.375, −0.25) | −0.4994 | −0.4797 | −0.3615 | 2.1832 | 2.4732 | 2.5369 |
| (0.417, −0.375, 0) | −0.5217 | −0.4078 | −0.2936 | 2.1894 | 2.3840 | 2.5502 |
| (0.25, 0.375, −0.125) | −0.5135 | −0.4790 | −0.3626 | 2.1839 | 2.4917 | 2.5973 |
| (0.25, 0.375, 0.375) | −0.5050 | −0.4444 | −0.3658 | 2.1840 | 2.4320 | 2.5040 |
| (0.25, 0.375, 0) | −0.5116 | −0.4730 | −0.3659 | 2.1844 | 2.4984 | 2.6222 |
| (0.25, 0.375, 0.25) | −0.5027 | −0.4542 | −0.3767 | 2.1846 | 2.4915 | 2.5299 |
| (0.25, 0.375, 0.125) | −0.5024 | −0.4665 | −0.3727 | 2.1847 | 2.4998 | 2.5951 |
| (0.333, −0.25, 0.5) | −0.4763 | −0.3767 | −0.2969 | 2.3086 | 2.3745 | 2.4936 |
| (0.25, 0.5, 0.375) | −0.4869 | −0.4408 | −0.3632 | 2.1874 | 2.4284 | 2.4899 |
| (0.25, 0.5, 0.5) | −0.4884 | −0.4242 | −0.3567 | 2.1874 | 2.3960 | 2.4874 |
| (0.25, 0.5, 0.25) | −0.4970 | −0.4524 | −0.3736 | 2.1875 | 2.4793 | 2.5184 |
| (0.25, 0.5, −0.375) | −0.4924 | −0.4341 | −0.3606 | 2.1875 | 2.4255 | 2.4925 |
| (0.417, −0.375, 0.375) | −0.4527 | −0.3549 | −0.3013 | 2.1877 | 2.3704 | 2.4388 |
| (0.25, 0.5, 0.125) | −0.5092 | −0.4559 | −0.3750 | 2.1878 | 2.4848 | 2.5854 |
| (0.25, 0.5, −0.25) | −0.5015 | −0.4592 | −0.3621 | 2.1878 | 2.4667 | 2.5316 |
| (0.417, −0.375, 0.25) | −0.4812 | −0.3762 | −0.3095 | 2.1878 | 2.3817 | 2.5005 |
| (0.25, 0.5, 0) | −0.5195 | −0.4588 | −0.3697 | 2.1880 | 2.4836 | 2.6111 |
| (0.25, 0.5, −0.125) | −0.5176 | −0.4624 | −0.3643 | 2.1880 | 2.4786 | 2.5904 |
| (0.417, −0.375, 0.125) | −0.5079 | −0.3966 | −0.3048 | 2.1886 | 2.3839 | 2.5459 |
| (0.333, 0, 0) | −0.5869 | −0.4513 | −0.3030 | 2.3503 | 2.5471 | 2.6547 |
| (0.333, −0.375, −0.25) | −0.4968 | −0.4326 | −0.3077 | 2.2224 | 2.4338 | 2.5156 |
| (0.333, −0.375, −0.375) | −0.4714 | −0.4063 | −0.3082 | 2.2218 | 2.4141 | 2.4569 |
| (0.333, 0.25, 0.5) | −0.4838 | −0.3979 | −0.3094 | 2.2201 | 2.3780 | 2.4872 |
| (0.333, −0.25, 0) | −0.5458 | −0.4484 | −0.3114 | 2.3111 | 2.4749 | 2.6302 |
| (0.333, −0.375, −0.125) | −0.5180 | −0.4402 | −0.3144 | 2.2231 | 2.4346 | 2.5738 |
| (0.333, −0.375, 0.5) | −0.4655 | −0.3767 | −0.3182 | 2.2217 | 2.3807 | 2.4517 |
| (0.333, 0.25, −0.25) | −0.5085 | −0.4366 | −0.3188 | 2.2200 | 2.4622 | 2.5193 |
| (0.167, 0.5, 0) | −0.5567 | −0.4705 | −0.3838 | 2.2114 | 2.5414 | 2.6199 |
| (0.167, 0.5, 0.25) | −0.5335 | −0.4776 | −0.3820 | 2.2114 | 2.5115 | 2.5436 |
| (0.333, 0.25, 0) | −0.5293 | −0.4490 | −0.3219 | 2.2234 | 2.4771 | 2.6113 |
| (0.167, 0, −0.25) | −0.5772 | −0.5187 | −0.3220 | 2.3512 | 2.5198 | 2.6998 |
| (0.167, 0.5, 0.5) | −0.5105 | −0.4571 | −0.3693 | 2.2120 | 2.3990 | 2.5383 |
| (0.167, 0.5, −0.25) | −0.5381 | −0.4707 | −0.3801 | 2.2121 | 2.4921 | 2.5673 |
| (0.333, 0, 0.25) | −0.5502 | −0.3992 | −0.3239 | 2.3503 | 2.4930 | 2.5777 |
| (0.333, −0.375, 0) | −0.5169 | −0.4416 | −0.3258 | 2.2232 | 2.4348 | 2.5956 |
| (0.333, 0.25, 0.25) | −0.5339 | −0.4130 | −0.3302 | 2.2240 | 2.4686 | 2.5323 |
| (0.333, −0.375, 0.375) | −0.4688 | −0.3836 | −0.3335 | 2.2216 | 2.4030 | 2.4601 |
| (0.333, −0.375, 0.25) | −0.4855 | −0.4097 | −0.3422 | 2.2219 | 2.4306 | 2.5113 |
| (0.167, 0, 0) | −0.6152 | −0.5208 | −0.3329 | 2.3580 | 2.6474 | 2.7075 |
| (0.333, −0.375, 0.125) | −0.5036 | −0.4317 | −0.3376 | 2.2227 | 2.4346 | 2.5806 |
| (0.333, −0.25, 0.25) | −0.5106 | −0.4011 | −0.3343 | 2.3096 | 2.4631 | 2.5218 |
| (0, 0, 0) | −0.6265 | −0.5346 | −0.3344 | 2.3513 | 2.6614 | 2.7657 |
| (0.167, −0.25, −0.25) | −0.5330 | −0.4925 | −0.3384 | 2.3326 | 2.5221 | 2.6345 |
| (0, 0.5, 0) | −0.6040 | −0.4854 | −0.3822 | 2.2359 | 2.5623 | 2.6162 |
| (0, 0.5, 0.25) | −0.5829 | −0.4908 | −0.3820 | 2.2373 | 2.5023 | 2.5714 |
| (0.167, −0.25, 0) | −0.5821 | −0.5056 | −0.3486 | 2.3335 | 2.6201 | 2.6472 |
| (0, 0.5, 0.5) | −0.5203 | −0.4858 | −0.3739 | 2.2386 | 2.3984 | 2.5527 |
| (0.167, 0, 0.5) | −0.5413 | −0.4363 | −0.3511 | 2.3229 | 2.4056 | 2.6966 |
| (0.083, 0, −0.375) | −0.5408 | −0.4823 | −0.3534 | 2.3316 | 2.4370 | 2.7462 |
| (0, 0, 0.25) | −0.5509 | −0.5354 | −0.3538 | 2.3443 | 2.5242 | 2.7617 |
| (0.167, 0.25, 0.5) | −0.5326 | −0.4680 | −0.3648 | 2.2441 | 2.3937 | 2.6167 |
| (0.167, 0.25, −0.25) | −0.5536 | −0.5162 | −0.3574 | 2.2477 | 2.5037 | 2.6312 |
| (0, 0.25, 0) | −0.6084 | −0.5079 | −0.3581 | 2.2969 | 2.6312 | 2.6937 |
| (0.083, 0.125, −0.375) | −0.5418 | −0.5015 | −0.3582 | 2.3063 | 2.4300 | 2.7264 |
| (0.167, 0.25, 0.25) | −0.5183 | −0.4821 | −0.3929 | 2.2503 | 2.5260 | 2.6197 |
| (0.167, 0.25, 0) | −0.5589 | −0.4957 | −0.3641 | 2.2506 | 2.6072 | 2.6539 |
| (0.167, −0.25, 0.5) | −0.5235 | −0.4074 | −0.3657 | 2.3259 | 2.3902 | 2.6464 |
| (0, 0.25, −0.25) | −0.5850 | −0.5293 | −0.3658 | 2.2945 | 2.5063 | 2.7006 |
| (0.167, −0.25, 0.25) | −0.5607 | −0.4828 | −0.3664 | 2.3319 | 2.5034 | 2.6458 |
| (0, 0.25, 0.25) | −0.5499 | −0.4958 | −0.3714 | 2.2962 | 2.5258 | 2.6734 |
| (0, 0.125, −0.375) | −0.5511 | −0.4767 | −0.3716 | 2.3198 | 2.4317 | 2.7457 |
| (0.167, 0, 0.25) | −0.5728 | −0.4739 | −0.3736 | 2.3529 | 2.5205 | 2.6928 |
| (0, 0, 0.375) | −0.5445 | −0.4636 | −0.3754 | 2.3294 | 2.4378 | 2.7575 |
| (0.083, 0.125, 0.5) | −0.5432 | −0.4463 | −0.3791 | 2.2989 | 2.4001 | 2.7200 |
| (0.083, 0, 0.5) | −0.5424 | −0.4271 | −0.3805 | 2.3172 | 2.4090 | 2.7470 |
| (0, 0.25, 0.5) | −0.5375 | −0.4439 | −0.3843 | 2.2883 | 2.3963 | 2.6754 |
| (0, 0.125, 0.5) | −0.5429 | −0.4222 | −0.3944 | 2.3102 | 2.4039 | 2.7355 |
| (0, 0, 0.5) | −0.5418 | −0.4106 | −0.4027 | 2.3149 | 2.4098 | 2.7557 |

BoltzTraP2 returned −0.2398 eV for the valence band's top and 2.1296 eV for the conduction band's bottom. Their difference is a gap of 2.369 eV, against 2.358 eV in the run that relaxed the cell, which had rVV10 and other settings. The gap is left as it is, with no hybrid's correction.

A series can swing between its points, so 40 further k-points beside the edges were calculated and kept out of the fit:

| k | V1 calculated | V1 fitted | C1 calculated | C1 fitted |
| --- | --- | --- | --- | --- |
| (0.326, −0.493, 0.232) | −0.3473 | −0.3473 | 2.1665 | 2.1665 |
| (0.352, 0.461, 0.237) | −0.3330 | −0.3330 | 2.1516 | 2.1517 |
| (0.286, 0.476, 0.298) | −0.3606 | −0.3604 | 2.1713 | 2.1712 |
| (0.371, 0.398, 0.338) | −0.3163 | −0.3162 | 2.1536 | 2.1537 |
| (0.326, −0.493, 0.482) | −0.3329 | −0.3330 | 2.1660 | 2.1660 |
| (0.352, 0.461, 0.487) | −0.3221 | −0.3224 | 2.1509 | 2.1509 |
| (0.286, 0.476, −0.452) | −0.3474 | −0.3473 | 2.1708 | 2.1708 |
| (0.371, 0.398, −0.412) | −0.3142 | −0.3140 | 2.1521 | 2.1520 |
| (0.493, 0.007, −0.018) | −0.2700 | −0.2699 | 2.3195 | 2.3196 |
| (−0.481, −0.039, −0.013) | −0.2707 | −0.2708 | 2.3166 | 2.3168 |
| (0.453, −0.024, 0.048) | −0.2746 | −0.2754 | 2.3247 | 2.3253 |
| (−0.462, −0.102, 0.088) | −0.2749 | −0.2746 | 2.2986 | 2.2998 |
| (0.493, 0.007, 0.232) | −0.2627 | −0.2630 | 2.3203 | 2.3205 |
| (−0.481, −0.039, 0.237) | −0.2634 | −0.2631 | 2.3159 | 2.3162 |
| (0.453, −0.024, 0.298) | −0.2689 | −0.2693 | 2.3256 | 2.3265 |
| (−0.462, −0.102, 0.338) | −0.2600 | −0.2594 | 2.2976 | 2.2969 |
| (0.493, 0.007, 0.482) | −0.2401 | −0.2401 | 2.3201 | 2.3202 |
| (−0.481, −0.039, 0.487) | −0.2412 | −0.2412 | 2.3169 | 2.3168 |
| (0.453, −0.024, −0.452) | −0.2426 | −0.2423 | 2.3242 | 2.3245 |
| (−0.462, −0.102, −0.412) | −0.2507 | −0.2505 | 2.3011 | 2.3012 |
| (0.493, 0.257, 0.232) | −0.2615 | −0.2617 | 2.2292 | 2.2291 |
| (−0.481, 0.211, 0.237) | −0.2557 | −0.2557 | 2.2655 | 2.2657 |
| (0.453, 0.226, 0.298) | −0.2671 | −0.2669 | 2.2392 | 2.2393 |
| (−0.462, 0.148, 0.338) | −0.2468 | −0.2459 | 2.3021 | 2.3024 |
| (0.493, 0.257, 0.482) | −0.2582 | −0.2582 | 2.2274 | 2.2274 |
| (−0.481, 0.211, 0.487) | −0.2518 | −0.2515 | 2.2638 | 2.2640 |
| (0.453, 0.226, −0.452) | −0.2649 | −0.2651 | 2.2360 | 2.2354 |
| (−0.462, 0.148, −0.412) | −0.2596 | −0.2600 | 2.3000 | 2.3004 |
| (0.493, −0.493, −0.018) | −0.2831 | −0.2831 | 2.1308 | 2.1308 |
| (−0.481, 0.461, −0.013) | −0.2840 | −0.2840 | 2.1357 | 2.1357 |
| (0.453, 0.476, 0.048) | −0.2885 | −0.2884 | 2.1332 | 2.1332 |
| (−0.462, 0.398, 0.088) | −0.2790 | −0.2790 | 2.1613 | 2.1614 |
| (0.493, −0.493, 0.232) | −0.2871 | −0.2871 | 2.1299 | 2.1299 |
| (−0.481, 0.461, 0.237) | −0.2813 | −0.2813 | 2.1351 | 2.1351 |
| (0.453, 0.476, 0.298) | −0.2914 | −0.2913 | 2.1325 | 2.1325 |
| (−0.462, 0.398, 0.338) | −0.2735 | −0.2736 | 2.1606 | 2.1607 |
| (0.493, −0.493, 0.482) | −0.2839 | −0.2839 | 2.1299 | 2.1299 |
| (−0.481, 0.461, 0.487) | −0.2829 | −0.2829 | 2.1348 | 2.1348 |
| (0.453, 0.476, −0.452) | −0.2888 | −0.2887 | 2.1321 | 2.1321 |
| (−0.462, 0.398, −0.412) | −0.2875 | −0.2873 | 2.1597 | 2.1598 |

Over all the bands, weighted by how near each level is to its edge, the root mean square miss is 0.6 meV. The series doesn't overshoot the calculated edges.

### Valleys and band edges

A valley is a minimum of a band's distance from the gap. Minima with a barrier of under 15 meV between them count as one valley, which is placed at a point of symmetry if it holds one, and its depth is that of its lowest point. These lie within 0.3 eV of their edge. Copies are those that symmetry makes, less any that are joined in that way, and more copies or bands hold more carriers at the same energy.

| Carriers | k | Depth (eV) | Copies | Bands |
| --- | --- | --- | --- | --- |
| holes | (0.5, 0, 0.5) | 0.000 | 1 | 1 |
| holes | (0.5, 0, 0.5) | 0.079 | 1 | 1 |
| holes | (0.5, 0.5, 0.5) | 0.190 | 1 | 1 |
| electrons | (0.5, 0.5, 0.5) | 0.000 | 1 | 1 |
| electrons | (0.5, 0.5, 0.5) | 0.209 | 1 | 1 |
| electrons | (0.5, 0.5, 0.5) | 0.277 | 1 | 1 |

The highest valence band is 0.16 eV wide among the calculated points, and the lowest conduction band 0.23 eV.

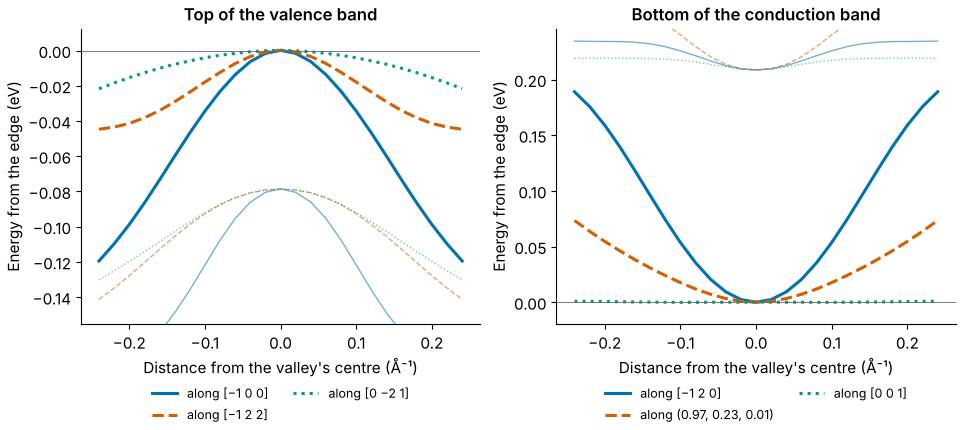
The interpolated bands of KEr3Te3Br18Cl4 (F3) near each edge, in r²SCAN, along the three principal axes of that side's conductivity. Thick lines are the band at the edge, and thin ones any of the next three that come into view. The two panels have their own scales.

The band at the holes' edge, in eV from that edge, through k = (0.5, 0, 0.5):

| Distance (Å⁻¹) | Along [−1 0 0] | Along [−1 2 2] | Along [0 −2 1] |
| --- | --- | --- | --- |
| −0.24 | −0.1195 | −0.0447 | −0.0217 |
| −0.22 | −0.1098 | −0.0435 | −0.0184 |
| −0.20 | −0.0988 | −0.0414 | −0.0154 |
| −0.18 | −0.0866 | −0.0382 | −0.0126 |
| −0.16 | −0.0735 | −0.0341 | −0.0101 |
| −0.14 | −0.0600 | −0.0291 | −0.0078 |
| −0.12 | −0.0468 | −0.0236 | −0.0059 |
| −0.10 | −0.0344 | −0.0179 | −0.0041 |
| −0.08 | −0.0232 | −0.0124 | −0.0027 |
| −0.06 | −0.0137 | −0.0074 | −0.0016 |
| −0.04 | −0.0063 | −0.0034 | −0.0007 |
| −0.02 | −0.0016 | −0.0008 | −0.0001 |
| 0.00 | 0.0001 | 0.0001 | 0.0001 |
| 0.02 | −0.0016 | −0.0008 | −0.0001 |
| 0.04 | −0.0063 | −0.0034 | −0.0007 |
| 0.06 | −0.0137 | −0.0074 | −0.0016 |
| 0.08 | −0.0232 | −0.0124 | −0.0027 |
| 0.10 | −0.0344 | −0.0179 | −0.0041 |
| 0.12 | −0.0468 | −0.0236 | −0.0059 |
| 0.14 | −0.0600 | −0.0291 | −0.0078 |
| 0.16 | −0.0735 | −0.0341 | −0.0101 |
| 0.18 | −0.0866 | −0.0382 | −0.0126 |
| 0.20 | −0.0988 | −0.0414 | −0.0154 |
| 0.22 | −0.1098 | −0.0435 | −0.0184 |
| 0.24 | −0.1195 | −0.0447 | −0.0217 |

Its rise is its mean move away from the gap at ±0.04 Å⁻¹, and a parabola has m/mₑ = 3.81 eV Å² × k² over that rise. These masses are the fitted series' at this one point, and the next section's average over all the warm carriers.

| Along | Rise (meV) | Mass (mₑ) |
| --- | --- | --- |
| [−1 0 0] | 6.40 | 0.95 |
| [−1 2 2] | 3.50 | 1.7 |
| [0 −2 1] | 0.80 | 7.6 |

The band at the electrons' edge, in eV from that edge, through k = (0.5, 0.5, 0.5):

| Distance (Å⁻¹) | Along [−1 2 0] | Along (0.97, 0.23, 0.01) | Along [0 0 1] |
| --- | --- | --- | --- |
| −0.24 | 0.1890 | 0.0734 | 0.0009 |
| −0.22 | 0.1757 | 0.0637 | 0.0008 |
| −0.20 | 0.1590 | 0.0546 | 0.0006 |
| −0.18 | 0.1395 | 0.0461 | 0.0004 |
| −0.16 | 0.1181 | 0.0382 | 0.0002 |
| −0.14 | 0.0960 | 0.0308 | 0.0001 |
| −0.12 | 0.0741 | 0.0240 | 0.0000 |
| −0.10 | 0.0536 | 0.0176 | −0.0001 |
| −0.08 | 0.0355 | 0.0119 | −0.0001 |
| −0.06 | 0.0205 | 0.0071 | 0.0000 |
| −0.04 | 0.0093 | 0.0033 | 0.0000 |
| −0.02 | 0.0024 | 0.0009 | 0.0000 |
| 0.00 | 0.0000 | 0.0000 | 0.0000 |
| 0.02 | 0.0024 | 0.0009 | 0.0000 |
| 0.04 | 0.0093 | 0.0033 | 0.0000 |
| 0.06 | 0.0205 | 0.0071 | 0.0000 |
| 0.08 | 0.0355 | 0.0119 | −0.0001 |
| 0.10 | 0.0536 | 0.0176 | −0.0001 |
| 0.12 | 0.0741 | 0.0240 | 0.0000 |
| 0.14 | 0.0960 | 0.0308 | 0.0001 |
| 0.16 | 0.1181 | 0.0382 | 0.0002 |
| 0.18 | 0.1395 | 0.0461 | 0.0004 |
| 0.20 | 0.1590 | 0.0546 | 0.0006 |
| 0.22 | 0.1757 | 0.0637 | 0.0008 |
| 0.24 | 0.1890 | 0.0734 | 0.0009 |

Its rises and masses are found in the same way.

| Along | Rise (meV) | Mass (mₑ) |
| --- | --- | --- |
| [−1 2 0] | 9.30 | 0.66 |
| (0.97, 0.23, 0.01) | 3.30 | 1.8 |
| [0 0 1] | 0.00 | flat |

### Effective masses

The mass that counts for conduction averages over every valley and band that the carriers occupy. With one time τ between collisions, σ = ne²τ/m, so the calculated σ/τ and n give the tensor 1/m without any knowledge of τ.

For holes at 300 K, BoltzTraP2 returned these densities and conductivities, with σ/τ in 10¹⁶ S/(m s):

| Fermi level into the band (eV) | Holes per cm³ | xx | xy | xz | yy | yz | zz |
| --- | --- | --- | --- | --- | --- | --- | --- |
| −0.250 | 1.13×10¹⁶ | 0.0198 | 0.0004 | 0.0019 | 0.0030 | 0.0012 | 0.0037 |
| −0.230 | 2.45×10¹⁶ | 0.0429 | 0.0009 | 0.0041 | 0.0065 | 0.0025 | 0.0079 |
| −0.210 | 5.30×10¹⁶ | 0.0929 | 0.0021 | 0.0090 | 0.0140 | 0.0054 | 0.0172 |
| −0.190 | 1.15×10¹⁷ | 0.2014 | 0.0045 | 0.0194 | 0.0303 | 0.0117 | 0.0373 |
| −0.170 | 2.49×10¹⁷ | 0.4364 | 0.0097 | 0.0421 | 0.0657 | 0.0254 | 0.0809 |
| −0.150 | 5.40×10¹⁷ | 0.9453 | 0.0209 | 0.0911 | 0.1423 | 0.0551 | 0.1751 |
| −0.130 | 1.17×10¹⁸ | 2.0462 | 0.0453 | 0.1970 | 0.3079 | 0.1191 | 0.3789 |
| −0.110 | 2.53×10¹⁸ | 4.4218 | 0.0979 | 0.4249 | 0.6647 | 0.2567 | 0.8178 |
| −0.090 | 5.45×10¹⁸ | 9.5214 | 0.2110 | 0.9110 | 1.4285 | 0.5502 | 1.7570 |
| −0.070 | 1.17×10¹⁹ | 20.3486 | 0.4520 | 1.9293 | 3.0405 | 1.1639 | 3.7370 |
| −0.050 | 2.48×10¹⁹ | 42.8205 | 0.9550 | 3.9844 | 6.3443 | 2.3985 | 7.7880 |
| −0.030 | 5.13×10¹⁹ | 87.4266 | 1.9647 | 7.8415 | 12.7379 | 4.6974 | 15.6127 |

Between those rows, the 1.0×10¹⁷ holes per cm³ of a net doping of 10¹⁷ have this σ/τ, in the same unit:

```
    0.175172     0.003876     0.016893
    0.003876     0.026371     0.010210
    0.016893     0.010210     0.032453
```

Dividing by ne²/mₑ = 0.2818, also in that unit, gives 1/m in 1/mₑ:

```
    0.62163     0.01375     0.05995
    0.01375     0.09358     0.03623
    0.05995     0.03623     0.11517
```

Its principal masses are 1.6 along [1 0 0], 7.4 along [−1 2 2] and 15 along [0 2 −1]. The conductivity mass of grains side by side is their harmonic mean, 3.61 mₑ. The Fermi level lies 0.194 eV from the edge, inside the gap, where one parabolic band of free electrons would hold 1.40×10¹⁶ per cm³. The density-of-states mass is therefore (1.00×10¹⁷/1.40×10¹⁶)^(2/3) = 3.70 mₑ.

With four different tenths of the k-points left out of the fit, though never the two at the edges, the conductivity mass is 3.609, 3.622, 3.618 and 3.595. Its largest change, 0.018 mₑ, is taken as the error from the sampling.

For electrons at 300 K, BoltzTraP2 returned these densities and conductivities, with σ/τ in 10¹⁶ S/(m s):

| Fermi level into the band (eV) | Electrons per cm³ | xx | xy | xz | yy | yz | zz |
| --- | --- | --- | --- | --- | --- | --- | --- |
| −0.239 | 1.21×10¹⁶ | 0.0126 | −0.0069 | 0.0001 | 0.0395 | 0.0000 | 0.0000 |
| −0.219 | 2.61×10¹⁶ | 0.0273 | −0.0149 | 0.0001 | 0.0856 | 0.0001 | 0.0001 |
| −0.199 | 5.66×10¹⁶ | 0.0591 | −0.0322 | 0.0002 | 0.1854 | 0.0002 | 0.0001 |
| −0.179 | 1.23×10¹⁷ | 0.1282 | −0.0699 | 0.0005 | 0.4018 | 0.0004 | 0.0003 |
| −0.159 | 2.66×10¹⁷ | 0.2777 | −0.1514 | 0.0012 | 0.8705 | 0.0010 | 0.0006 |
| −0.139 | 5.76×10¹⁷ | 0.6010 | −0.3276 | 0.0025 | 1.8847 | 0.0021 | 0.0014 |
| −0.119 | 1.25×10¹⁸ | 1.2989 | −0.7078 | 0.0054 | 4.0746 | 0.0045 | 0.0031 |
| −0.099 | 2.69×10¹⁸ | 2.7969 | −1.5236 | 0.0117 | 8.7825 | 0.0097 | 0.0068 |
| −0.079 | 5.76×10¹⁸ | 5.9774 | −3.2532 | 0.0250 | 18.8085 | 0.0209 | 0.0146 |
| −0.059 | 1.22×10¹⁹ | 12.5770 | −6.8318 | 0.0525 | 39.7469 | 0.0442 | 0.0312 |
| −0.039 | 2.53×10¹⁹ | 25.6615 | −13.8809 | 0.1070 | 81.8113 | 0.0912 | 0.0657 |
| −0.019 | 5.01×10¹⁹ | 49.5290 | −26.5523 | 0.2056 | 160.5480 | 0.1801 | 0.1356 |
| +0.001 | 9.32×10¹⁹ | 87.6583 | −46.1248 | 0.3617 | 292.3250 | 0.3329 | 0.2726 |

Between those rows, the 1.0×10¹⁷ electrons per cm³ of a net doping of 10¹⁷ have this σ/τ, in the same unit:

```
    0.1044    -0.0569     0.0004
   -0.0569     0.3274     0.0004
    0.0004     0.0004     0.0002
```

Dividing by ne²/mₑ = 0.2818, also in that unit, gives 1/m in 1/mₑ:

```
    0.371    -0.202     0.002
   -0.202     1.162     0.001
    0.002     0.001     0.001
```

Its principal masses are 0.83 along [−1 2 0], 3.1 along (0.97, 0.23, 0.01) and over 30 along [0 0 1]. The conductivity mass of grains side by side is their harmonic mean, 1.96 mₑ. The Fermi level lies 0.185 eV from the edge, inside the gap, where one parabolic band of free electrons would hold 1.98×10¹⁶ per cm³. The density-of-states mass is therefore (1.00×10¹⁷/1.98×10¹⁶)^(2/3) = 2.94 mₑ.

With four different tenths of the k-points left out of the fit, though never the two at the edges, the conductivity mass is 1.957, 1.955, 1.956 and 1.956. Its largest change, 0.0019 mₑ, is taken as the error from the sampling. BoltzTraP2's four fits and sums, for both carriers, took 16 s on 4 CPUs (Intel Xeon @ 2.80GHz).

Hotter carriers reach further from the edge, where a band is no longer a parabola and other valleys begin:

| Carriers | T (K) | Lightest | Middle | Heaviest | Conductivity mass | Density-of-states mass |
| --- | --- | --- | --- | --- | --- | --- |
| holes | 300 | 1.59 | 7.36 | 15.3 | 3.61 | 3.70 |
| holes | 600 | 2.65 | 11.7 | 23.7 | 5.95 | 3.85 |
| holes | 900 | 3.93 | 13.7 | over 30 | 8.37 | 3.82 |
| electrons | 300 | 0.826 | 3.11 | over 30 | 1.96 | 2.94 |
| electrons | 600 | 1.19 | 4.57 | over 30 | 2.78 | 2.66 |
| electrons | 900 | 1.72 | 5.92 | 19.4 | 3.75 | 2.55 |

### The undoped crystal

A band holds carriers as N = 2(m kT/2πħ²)^(3/2) levels at its edge would, with m the density-of-states mass above. Heat then excites nᵢ = √(N_c N_v) exp(−E_g/2kT) of each kind. The gap is 2.369 eV, as these bands have it, with no hybrid's correction, which may make nᵢ too high, and is kept at its value for atoms at rest.

| T (K) | N_c (per cm³) | N_v (per cm³) | E_g/2kT | nᵢ (per cm³) | Fermi level above the valence top (eV) |
| --- | --- | --- | --- | --- | --- |
| 300 | 1.26×10²⁰ | 1.79×10²⁰ | 45.83 | 1.89 | 1.189 |
| 600 | 3.08×10²⁰ | 5.36×10²⁰ | 22.91 | 4.55×10¹⁰ | 1.199 |
| 900 | 5.32×10²⁰ | 9.74×10²⁰ | 15.28 | 1.67×10¹⁴ | 1.208 |

### Limits

A mass's error bar is its largest change when a tenth of the k-points is left out of the fit. That covers the sampling alone, and not the functional or the model. Along (0.97, 0.23, 0.01) and [0 0 1] the electrons' mass is over 3, so their motion that way would be by hopping, and band transport's values along it aren't to be believed. Spin–orbit coupling is left out of F3-1, though heavy elements make up much of a band edge in the run that relaxed the cell, so that side's mass is uncertain. The 4f electrons are held in the core, so their levels and moments, which may trap or scatter carriers, are left out. No Boltzmann mobility is given for holes. The holes' conductivity mass is over 3 electron masses, so they would go only about an atomic spacing between collisions, and band transport doesn't describe them. No Boltzmann mobility is given for electrons. It would need the static permittivity and the elastic constants of this cell from DFT. Whether the crystal can be doped is a question for its defects.
